# Simulated properties of Cs15Na3Nb2V2AsPO24, polymorph F2 (part 6 of 8)

The nominal charges in Cs15Na3Nb2V2AsPO24 are Cs +1, Na +1, Nb +5, V +5, As +5, P +5 and O -2. A structure search gave the polymorphs and their orderings their names. “The learned potential” is the interatomic potential of that search. Our DFT code, like VASP, is a plane-wave DFT code. These logs supplement a report on the compound, whose other calculations supply the inputs that aren't derived here.

## Molecular dynamics of Cs15Na3Nb2V2AsPO24, polymorph F2

Classical molecular dynamics in a learned interatomic potential, by velocity Verlet with stochastic rescaling of the velocities and of the cell, which sample the constant-temperature, constant-pressure ensemble. It asks whether the structure survives heat, where it melts, and how its atoms move. The nuclei are classical, which overstates the heat capacity and the expansion of light or stiffly bound atoms near room temperature, and understates their motion. The potential has no explicit electrons. The runs last tens of picoseconds in small boxes, so surviving them shows that nothing happens quickly, and says nothing of slow decomposition.

Polymorph F2 has several orderings. Those run were F2-1 (44%) and F2-16 (30%), with the shares that they stand for at 300 K, by which the averages are weighted. No run is long enough for the orderings to come to equilibrium, so each keeps the one that it began with unless atoms are seen to move.

### Ordering F2-1

#### The box

Relaxed again in the learned potential, the cell has 48 atoms, with a = 8.444, b = 8.722 and c = 14.236 Å, α = 89.3°, β = 74.3° and γ = 88.4°. Its volume is 21.023 Å³ per atom, the same as in r²SCAN+rVV10. This is the smallest cell with its shortest edges, and all directions below refer to it.

| Atom | Element | x | y | z |
| --- | --- | --- | --- | --- |
| 1 | O | 0.6144 | 0.4811 | 0.3131 |
| 2 | O | 0.9589 | 0.5172 | 0.6825 |
| 3 | O | 0.3694 | 0.4216 | 0.1074 |
| 4 | O | 0.8714 | 0.7077 | 0.3169 |
| 5 | O | 0.2066 | 0.5563 | 0.7755 |
| 6 | O | 0.7016 | 0.4650 | 0.0033 |
| 7 | O | 0.1990 | 0.2922 | 0.6766 |
| 8 | O | 0.1071 | 0.8326 | 0.9596 |
| 9 | O | 0.8115 | 0.4444 | 0.4590 |
| 10 | O | 0.2764 | 0.5591 | 0.5710 |
| 11 | O | 0.1262 | 0.1445 | 0.9072 |
| 12 | O | 0.9725 | 0.3855 | 0.2409 |
| 13 | O | 0.2290 | 0.1503 | 0.3482 |
| 14 | O | 0.6862 | 0.9728 | 0.5496 |
| 15 | O | 0.8184 | 0.0133 | 0.9875 |
| 16 | O | 0.5128 | 0.0273 | 0.3288 |
| 17 | O | 0.8709 | 0.9729 | 0.6997 |
| 18 | O | 0.0317 | 0.0632 | 0.1050 |
| 19 | O | 0.5663 | 0.1739 | 0.7260 |
| 20 | O | 0.4581 | 0.4295 | 0.9017 |
| 21 | O | 0.2671 | 0.8597 | 0.3439 |
| 22 | O | 0.5354 | 0.8302 | 0.7534 |
| 23 | O | 0.4697 | 0.6961 | 0.0022 |
| 24 | O | 0.3768 | 0.0196 | 0.1917 |
| 25 | Na | 0.1924 | 0.2195 | 0.1829 |
| 26 | Na | 0.3231 | 0.2971 | 0.8066 |
| 27 | Na | 0.3432 | 0.6896 | 0.8688 |
| 28 | P | 0.3460 | 0.0137 | 0.3044 |
| 29 | V | 0.0201 | 0.0127 | 0.9905 |
| 30 | V | 0.5000 | 0.5006 | 0.0045 |
| 31 | As | 0.1599 | 0.4846 | 0.6763 |
| 32 | Nb | 0.6618 | 0.9857 | 0.6828 |
| 33 | Nb | 0.8204 | 0.5027 | 0.3317 |
| 34 | Cs | 0.9959 | 0.2242 | 0.5404 |
| 35 | Cs | 0.8342 | 0.7275 | 0.8608 |
| 36 | Cs | 0.1728 | 0.7655 | 0.1575 |
| 37 | Cs | 0.9908 | 0.7440 | 0.5128 |
| 38 | Cs | 0.8350 | 0.2606 | 0.8318 |
| 39 | Cs | 0.2743 | 0.4873 | 0.3284 |
| 40 | Cs | 0.6143 | 0.5147 | 0.6715 |
| 41 | Cs | 0.0599 | 0.4392 | 0.0174 |
| 42 | Cs | 0.5068 | 0.7667 | 0.4592 |
| 43 | Cs | 0.6686 | 0.2370 | 0.1590 |
| 44 | Cs | 0.4872 | 0.2481 | 0.4948 |
| 45 | Cs | 0.6596 | 0.7745 | 0.1558 |
| 46 | Cs | 0.8771 | 0.0385 | 0.3319 |
| 47 | Cs | 0.2056 | 0.9524 | 0.7252 |
| 48 | Cs | 0.4548 | 0.0409 | 0.9699 |

It was repeated 2×2×2 times, which gives 384 atoms and a box 16.3 Å wide at its narrowest. The time step was 2 fs, set by the lightest atom.

#### Heating until it flows

Three independent runs began at 100 K and were heated at 20 K/ps at zero pressure, with the cell free to change size and shape. The first run's table has every element. Each row is a mean over 2 ps. An element's order is the projection of its 20 strongest Bragg amplitudes on those of the crystal at rest, Re Σ F(hkl) F₀(hkl)* / Σ |F₀(hkl)|². Vibration lowers it gently, and melting takes it to 0. Its move is the mean squared shift, in Å², of its atoms' mean positions since two rows before. The order counts as lost from where its mean over the atoms stays under 0.25, which sliding layers or turning groups can bring about too. The box flows from where every element's move stays over 1.5 Å².

| T (K) | Enthalpy (meV/atom) | V (Å³/atom) | O order | Na order | P order | V order | As order | Nb order | Cs order | Mean order | O move | Na move | P move | V move | As move | Nb move | Cs move |
| --- | --- | --- | --- | --- | --- | --- | --- | --- | --- | --- | --- | --- | --- | --- | --- | --- | --- |
| 120 | 0.0 | 21.191 | 0.98 | 0.99 | 1.00 | 1.00 | 1.00 | 1.00 | 0.98 | 0.98 | 0.00 | 0.00 | 0.00 | 0.00 | 0.00 | 0.00 | 0.00 |
| 160 | 8.2 | 21.288 | 0.97 | 0.99 | 1.00 | 1.00 | 1.00 | 0.99 | 0.97 | 0.98 | 0.00 | 0.00 | 0.00 | 0.00 | 0.00 | 0.00 | 0.00 |
| 200 | 20.4 | 21.356 | 0.96 | 0.98 | 1.00 | 1.00 | 1.00 | 0.99 | 0.96 | 0.96 | 0.00 | 0.00 | 0.00 | 0.00 | 0.00 | 0.00 | 0.00 |
| 240 | 30.8 | 21.387 | 0.95 | 0.98 | 0.99 | 0.99 | 0.99 | 0.99 | 0.95 | 0.96 | 0.01 | 0.00 | 0.00 | 0.00 | 0.00 | 0.00 | 0.00 |
| 280 | 42.4 | 21.413 | 0.94 | 0.97 | 0.99 | 0.99 | 0.99 | 0.99 | 0.94 | 0.95 | 0.01 | 0.01 | 0.00 | 0.00 | 0.00 | 0.00 | 0.00 |
| 320 | 52.3 | 21.569 | 0.92 | 0.96 | 0.99 | 0.99 | 0.99 | 0.99 | 0.93 | 0.94 | 0.02 | 0.01 | 0.01 | 0.00 | 0.01 | 0.00 | 0.01 |
| 360 | 63.8 | 21.568 | 0.92 | 0.96 | 0.99 | 0.99 | 0.99 | 0.99 | 0.92 | 0.93 | 0.01 | 0.01 | 0.00 | 0.00 | 0.00 | 0.00 | 0.01 |
| 400 | 74.3 | 21.701 | 0.91 | 0.95 | 0.99 | 0.99 | 0.99 | 0.98 | 0.91 | 0.92 | 0.02 | 0.01 | 0.01 | 0.00 | 0.01 | 0.00 | 0.01 |
| 440 | 80.9 | 21.729 | 0.91 | 0.95 | 0.99 | 0.99 | 0.99 | 0.98 | 0.91 | 0.92 | 0.02 | 0.01 | 0.00 | 0.00 | 0.00 | 0.00 | 0.01 |
| 480 | 98.6 | 21.938 | 0.87 | 0.94 | 0.98 | 0.98 | 0.99 | 0.98 | 0.88 | 0.89 | 0.02 | 0.01 | 0.01 | 0.00 | 0.01 | 0.00 | 0.01 |
| 520 | 104.3 | 21.912 | 0.88 | 0.93 | 0.98 | 0.98 | 0.98 | 0.98 | 0.88 | 0.89 | 0.03 | 0.01 | 0.02 | 0.00 | 0.01 | 0.00 | 0.01 |
| 560 | 115.1 | 22.059 | 0.87 | 0.92 | 0.98 | 0.98 | 0.99 | 0.98 | 0.86 | 0.88 | 0.03 | 0.02 | 0.02 | 0.01 | 0.01 | 0.00 | 0.01 |
| 600 | 131.1 | 22.074 | 0.83 | 0.91 | 0.97 | 0.98 | 0.98 | 0.98 | 0.84 | 0.86 | 0.05 | 0.02 | 0.03 | 0.00 | 0.01 | 0.00 | 0.02 |
| 640 | 136.6 | 22.246 | 0.84 | 0.92 | 0.98 | 0.98 | 0.98 | 0.98 | 0.84 | 0.86 | 0.05 | 0.02 | 0.02 | 0.00 | 0.01 | 0.01 | 0.02 |
| 680 | 148.0 | 22.155 | 0.83 | 0.91 | 0.98 | 0.98 | 0.98 | 0.98 | 0.85 | 0.86 | 0.05 | 0.02 | 0.01 | 0.01 | 0.02 | 0.01 | 0.02 |
| 720 | 161.0 | 22.280 | 0.80 | 0.90 | 0.97 | 0.98 | 0.98 | 0.97 | 0.83 | 0.84 | 0.05 | 0.01 | 0.03 | 0.01 | 0.01 | 0.01 | 0.02 |
| 760 | 172.8 | 22.426 | 0.79 | 0.89 | 0.97 | 0.97 | 0.98 | 0.97 | 0.82 | 0.83 | 0.15 | 0.02 | 0.02 | 0.01 | 0.01 | 0.01 | 0.02 |
| 800 | 186.4 | 22.624 | 0.78 | 0.88 | 0.97 | 0.97 | 0.97 | 0.97 | 0.81 | 0.82 | 0.32 | 0.03 | 0.03 | 0.01 | 0.01 | 0.01 | 0.02 |
| 840 | 191.7 | 22.720 | 0.76 | 0.88 | 0.96 | 0.97 | 0.98 | 0.97 | 0.81 | 0.81 | 0.24 | 0.03 | 0.03 | 0.01 | 0.02 | 0.01 | 0.03 |
| 880 | 213.4 | 22.891 | 0.74 | 0.85 | 0.96 | 0.97 | 0.97 | 0.96 | 0.79 | 0.79 | 0.52 | 0.05 | 0.02 | 0.01 | 0.02 | 0.01 | 0.04 |
| 920 | 230.2 | 23.156 | 0.71 | 0.84 | 0.95 | 0.97 | 0.97 | 0.95 | 0.76 | 0.76 | 0.85 | 0.03 | 0.05 | 0.02 | 0.01 | 0.01 | 0.04 |
| 960 | 227.9 | 23.027 | 0.71 | 0.83 | 0.95 | 0.97 | 0.97 | 0.95 | 0.76 | 0.76 | 0.85 | 0.08 | 0.05 | 0.02 | 0.03 | 0.02 | 0.06 |
| 1000 | 249.9 | 23.138 | 0.67 | 0.83 | 0.96 | 0.96 | 0.97 | 0.94 | 0.73 | 0.73 | 0.82 | 0.07 | 0.04 | 0.03 | 0.02 | 0.02 | 0.06 |
| 1040 | 265.6 | 23.251 | 0.64 | 0.83 | 0.95 | 0.96 | 0.97 | 0.94 | 0.73 | 0.72 | 0.57 | 0.07 | 0.04 | 0.02 | 0.04 | 0.02 | 0.06 |
| 1080 | 284.5 | 23.724 | 0.59 | 0.78 | 0.94 | 0.95 | 0.97 | 0.93 | 0.70 | 0.68 | 1.09 | 0.09 | 0.05 | 0.03 | 0.04 | 0.03 | 0.08 |
| 1120 | 289.9 | 23.854 | 0.61 | 0.78 | 0.94 | 0.94 | 0.96 | 0.92 | 0.66 | 0.68 | 1.35 | 0.12 | 0.06 | 0.04 | 0.04 | 0.03 | 0.09 |
| 1160 | 291.7 | 23.542 | 0.62 | 0.79 | 0.94 | 0.95 | 0.96 | 0.94 | 0.70 | 0.70 | 1.34 | 0.14 | 0.06 | 0.03 | 0.04 | 0.03 | 0.09 |
| 1200 | 318.0 | 23.727 | 0.60 | 0.78 | 0.95 | 0.95 | 0.96 | 0.93 | 0.67 | 0.67 | 1.31 | 0.13 | 0.08 | 0.06 | 0.07 | 0.03 | 0.13 |
| 1240 | 320.7 | 24.048 | 0.52 | 0.73 | 0.93 | 0.94 | 0.96 | 0.93 | 0.66 | 0.63 | 2.25 | 0.20 | 0.08 | 0.05 | 0.04 | 0.03 | 0.11 |
| 1280 | 341.3 | 24.319 | 0.50 | 0.66 | 0.93 | 0.93 | 0.95 | 0.92 | 0.62 | 0.60 | 2.62 | 0.36 | 0.15 | 0.07 | 0.09 | 0.05 | 0.19 |
| 1320 | 351.4 | 24.261 | 0.47 | 0.68 | 0.93 | 0.93 | 0.95 | 0.90 | 0.60 | 0.58 | 2.70 | 0.26 | 0.17 | 0.06 | 0.05 | 0.04 | 0.16 |
| 1360 | 368.9 | 24.711 | 0.43 | 0.57 | 0.91 | 0.92 | 0.93 | 0.89 | 0.54 | 0.53 | 3.37 | 0.95 | 0.27 | 0.10 | 0.11 | 0.15 | 0.37 |
| 1400 | 388.1 | 25.387 | 0.40 | 0.56 | 0.92 | 0.91 | 0.92 | 0.88 | 0.51 | 0.51 | 3.23 | 2.27 | 0.19 | 0.11 | 0.17 | 0.12 | 0.65 |
| 1440 | 405.0 | 25.724 | 0.37 | 0.53 | 0.93 | 0.89 | 0.93 | 0.89 | 0.46 | 0.48 | 3.47 | 1.67 | 0.20 | 0.15 | 0.18 | 0.20 | 0.95 |
| 1480 | 430.9 | 26.282 | 0.29 | 0.37 | 0.91 | 0.86 | 0.88 | 0.82 | 0.36 | 0.39 | 3.55 | 2.30 | 0.22 | 0.36 | 0.35 | 0.29 | 1.17 |
| 1520 | 446.7 | 26.522 | 0.23 | 0.27 | 0.86 | 0.82 | 0.90 | 0.81 | 0.31 | 0.33 | 3.80 | 4.83 | 0.62 | 0.32 | 0.31 | 0.27 | 2.74 |
| 1560 | 450.2 | 26.968 | 0.27 | 0.30 | 0.88 | 0.83 | 0.87 | 0.79 | 0.28 | 0.35 | 3.75 | 4.84 | 0.23 | 0.42 | 0.41 | 0.46 | 4.55 |
| 1600 | 474.8 | 27.028 | 0.25 | 0.24 | 0.90 | 0.83 | 0.89 | 0.81 | 0.28 | 0.33 | 3.80 | 7.72 | 0.49 | 0.48 | 0.48 | 0.33 | 5.00 |
| 1640 | 492.7 | 27.347 | 0.19 | 0.13 | 0.85 | 0.76 | 0.86 | 0.73 | 0.23 | 0.27 | 4.34 | 9.06 | 0.73 | 0.64 | 0.88 | 0.72 | 8.65 |
| 1680 | 506.6 | 27.787 | 0.19 | 0.16 | 0.83 | 0.77 | 0.86 | 0.74 | 0.18 | 0.26 | 4.26 | 8.35 | 0.55 | 0.78 | 0.43 | 0.55 | 9.14 |
| 1720 | 521.3 | 28.192 | 0.18 | 0.15 | 0.86 | 0.73 | 0.84 | 0.68 | 0.14 | 0.24 | 4.68 | 7.76 | 0.97 | 0.89 | 1.11 | 1.18 | 8.69 |
| 1760 | 540.9 | 28.963 | 0.16 | 0.12 | 0.82 | 0.69 | 0.82 | 0.66 | 0.14 | 0.22 | 4.22 | 14.39 | 1.37 | 1.80 | 1.24 | 1.50 | 13.19 |
| 1800 | 555.9 | 29.880 | 0.15 | 0.07 | 0.81 | 0.68 | 0.74 | 0.63 | 0.12 | 0.20 | 5.52 | 15.94 | 1.39 | 1.75 | 2.74 | 1.61 | 16.20 |
| 1840 | 559.2 | 30.007 | 0.12 | 0.04 | 0.70 | 0.52 | 0.67 | 0.48 | 0.09 | 0.16 | 6.53 | 18.89 | 2.58 | 3.88 | 2.60 | 3.11 | 13.93 |
| 1880 | 585.2 | 30.488 | 0.06 | 0.00 | 0.46 | 0.37 | 0.52 | 0.28 | 0.02 | 0.09 | 7.68 | 16.63 | 4.03 | 3.81 | 4.86 | 4.62 | 12.96 |
| 1920 | 606.1 | 30.728 | 0.05 | 0.01 | 0.50 | 0.44 | 0.40 | 0.23 | 0.01 | 0.08 | 6.90 | 14.89 | 3.12 | 3.01 | 2.38 | 4.50 | 15.07 |
| 1960 | 617.8 | 31.391 | 0.06 | 0.00 | 0.44 | 0.31 | 0.35 | 0.13 | -0.02 | 0.06 | 8.30 | 20.64 | 5.23 | 5.48 | 2.76 | 4.79 | 18.57 |
| 2000 | 624.3 | 31.849 | 0.04 | -0.01 | 0.31 | 0.12 | 0.25 | 0.12 | -0.01 | 0.04 | 8.31 | 14.03 | 4.90 | 5.38 | 5.60 | 3.91 | 21.06 |
| 2040 | 624.4 | 32.422 | 0.03 | 0.03 | 0.31 | 0.17 | 0.18 | 0.15 | 0.01 | 0.05 | 8.10 | 19.99 | 4.94 | 6.03 | 3.12 | 4.39 | 20.69 |
| 2080 | 662.9 | 32.190 | 0.00 | 0.04 | 0.21 | 0.04 | 0.17 | 0.05 | -0.01 | 0.01 | 11.13 | 35.29 | 8.99 | 8.45 | 5.07 | 7.71 | 24.85 |
| 2120 | 663.0 | 31.678 | 0.01 | 0.02 | 0.05 | 0.07 | 0.18 | 0.05 | 0.00 | 0.01 | 17.19 | 36.01 | 20.76 | 12.35 | 7.83 | 14.70 | 26.49 |
| 2160 | 671.4 | 32.841 | 0.00 | 0.00 | -0.04 | 0.10 | 0.13 | 0.01 | 0.01 | 0.01 | 18.54 | 33.10 | 21.33 | 13.70 | 14.19 | 13.97 | 32.76 |
| 2200 | 700.1 | 34.018 | -0.01 | 0.01 | 0.02 | 0.12 | 0.05 | 0.03 | 0.01 | 0.01 | 13.77 | 24.74 | 8.01 | 12.06 | 9.84 | 9.91 | 30.06 |
| 2240 | 685.8 | 32.905 | 0.00 | 0.01 | 0.06 | 0.06 | 0.07 | -0.02 | 0.01 | 0.01 | 17.33 | 29.22 | 11.03 | 17.81 | 9.40 | 14.95 | 34.37 |

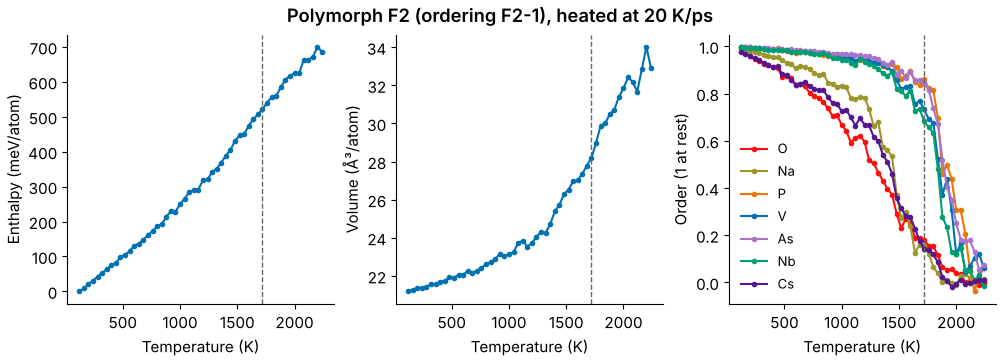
The enthalpy (from the first point), volume and each element's order as polymorph F2 (ordering F2-1) is heated at 20 K/ps in the learned potential. The dashed line, at 1720 K, is where the order's mean over the atoms falls under 0.25 for good.

Heated at 20 K/ps, the crystal lost its order at about 1720 K, and all its atoms flowed from about 1840 K. A perfect crystal with no surface superheats at this rate, so it would melt below where it flowed.

Another run, with the order's mean over the atoms, and the least move among the elements:

| T (K) | Enthalpy (meV/atom) | V (Å³/atom) | Mean order | Move |
| --- | --- | --- | --- | --- |
| 120 | 0.0 | 21.168 | 0.98 | 0.00 |
| 160 | 12.0 | 21.324 | 0.98 | 0.00 |
| 200 | 21.4 | 21.308 | 0.97 | 0.00 |
| 240 | 31.1 | 21.338 | 0.97 | 0.00 |
| 280 | 43.1 | 21.492 | 0.95 | 0.00 |
| 320 | 51.5 | 21.512 | 0.94 | 0.00 |
| 360 | 61.9 | 21.652 | 0.93 | 0.00 |
| 400 | 74.6 | 21.775 | 0.92 | 0.00 |
| 440 | 83.1 | 21.845 | 0.90 | 0.00 |
| 480 | 100.4 | 21.902 | 0.90 | 0.00 |
| 520 | 108.9 | 21.856 | 0.89 | 0.00 |
| 560 | 121.8 | 22.109 | 0.88 | 0.00 |
| 600 | 134.6 | 22.318 | 0.86 | 0.00 |
| 640 | 137.7 | 22.229 | 0.86 | 0.01 |
| 680 | 151.2 | 22.526 | 0.85 | 0.01 |
| 720 | 162.6 | 22.225 | 0.85 | 0.01 |
| 760 | 174.8 | 22.585 | 0.83 | 0.01 |
| 800 | 182.3 | 22.619 | 0.82 | 0.01 |
| 840 | 195.5 | 22.658 | 0.81 | 0.01 |
| 880 | 206.9 | 22.689 | 0.79 | 0.01 |
| 920 | 217.5 | 22.714 | 0.78 | 0.01 |
| 960 | 229.4 | 22.794 | 0.75 | 0.01 |
| 1000 | 248.3 | 23.275 | 0.72 | 0.02 |
| 1040 | 264.8 | 23.249 | 0.73 | 0.02 |
| 1080 | 258.9 | 23.154 | 0.74 | 0.02 |
| 1120 | 279.8 | 23.461 | 0.70 | 0.02 |
| 1160 | 292.6 | 23.520 | 0.68 | 0.04 |
| 1200 | 307.0 | 23.763 | 0.68 | 0.03 |
| 1240 | 318.2 | 23.845 | 0.65 | 0.04 |
| 1280 | 330.8 | 24.185 | 0.62 | 0.04 |
| 1320 | 343.5 | 24.294 | 0.64 | 0.05 |
| 1360 | 361.7 | 24.525 | 0.61 | 0.06 |
| 1400 | 388.9 | 24.844 | 0.55 | 0.05 |
| 1440 | 388.7 | 25.119 | 0.53 | 0.08 |
| 1480 | 413.3 | 25.483 | 0.46 | 0.08 |
| 1520 | 424.7 | 25.793 | 0.46 | 0.13 |
| 1560 | 428.0 | 25.848 | 0.46 | 0.12 |
| 1600 | 457.5 | 25.932 | 0.39 | 0.20 |
| 1640 | 463.8 | 26.595 | 0.36 | 0.23 |
| 1680 | 501.1 | 27.651 | 0.31 | 0.51 |
| 1720 | 519.7 | 27.952 | 0.31 | 0.33 |
| 1760 | 516.3 | 28.674 | 0.27 | 0.64 |
| 1800 | 548.6 | 29.285 | 0.23 | 0.75 |
| 1840 | 583.9 | 29.713 | 0.18 | 1.44 |
| 1880 | 587.8 | 29.438 | 0.16 | 1.53 |
| 1920 | 604.0 | 29.798 | 0.14 | 2.72 |
| 1960 | 617.6 | 30.285 | 0.07 | 6.12 |
| 2000 | 620.7 | 30.578 | 0.04 | 4.79 |
| 2040 | 625.2 | 31.016 | 0.04 | 3.25 |
| 2080 | 635.6 | 30.685 | 0.03 | 4.43 |
| 2120 | 667.0 | 30.456 | 0.01 | 6.87 |
| 2160 | 676.1 | 30.730 | 0.00 | 6.78 |
| 2200 | 692.5 | 31.809 | -0.01 | 6.48 |
| 2240 | 696.6 | 32.587 | 0.00 | 9.27 |

Another run, with the order's mean over the atoms, and the least move among the elements:

| T (K) | Enthalpy (meV/atom) | V (Å³/atom) | Mean order | Move |
| --- | --- | --- | --- | --- |
| 120 | 0.0 | 21.192 | 0.98 | 0.00 |
| 160 | 10.6 | 21.244 | 0.98 | 0.00 |
| 200 | 20.4 | 21.332 | 0.97 | 0.00 |
| 240 | 31.2 | 21.444 | 0.96 | 0.00 |
| 280 | 43.1 | 21.481 | 0.95 | 0.00 |
| 320 | 52.0 | 21.614 | 0.93 | 0.00 |
| 360 | 63.8 | 21.669 | 0.93 | 0.00 |
| 400 | 75.8 | 21.696 | 0.92 | 0.00 |
| 440 | 86.7 | 21.856 | 0.90 | 0.00 |
| 480 | 98.4 | 21.794 | 0.90 | 0.00 |
| 520 | 110.3 | 21.909 | 0.88 | 0.00 |
| 560 | 118.2 | 22.036 | 0.88 | 0.00 |
| 600 | 127.3 | 22.135 | 0.86 | 0.01 |
| 640 | 148.0 | 22.327 | 0.83 | 0.01 |
| 680 | 154.5 | 22.338 | 0.84 | 0.01 |
| 720 | 170.9 | 22.458 | 0.83 | 0.01 |
| 760 | 180.6 | 22.547 | 0.82 | 0.01 |
| 800 | 184.4 | 22.505 | 0.81 | 0.01 |
| 840 | 196.7 | 22.620 | 0.81 | 0.01 |
| 880 | 206.5 | 22.831 | 0.80 | 0.01 |
| 920 | 227.7 | 22.885 | 0.78 | 0.01 |
| 960 | 232.6 | 23.093 | 0.77 | 0.01 |
| 1000 | 247.2 | 23.341 | 0.75 | 0.01 |
| 1040 | 262.6 | 23.476 | 0.72 | 0.02 |
| 1080 | 283.0 | 23.582 | 0.70 | 0.02 |
| 1120 | 295.8 | 23.912 | 0.66 | 0.03 |
| 1160 | 293.8 | 23.922 | 0.70 | 0.03 |
| 1200 | 313.7 | 23.993 | 0.66 | 0.04 |
| 1240 | 321.5 | 24.244 | 0.62 | 0.04 |
| 1280 | 338.3 | 23.927 | 0.63 | 0.04 |
| 1320 | 358.6 | 24.453 | 0.60 | 0.05 |
| 1360 | 374.9 | 24.513 | 0.59 | 0.06 |
| 1400 | 370.9 | 24.298 | 0.59 | 0.04 |
| 1440 | 390.8 | 24.555 | 0.55 | 0.04 |
| 1480 | 409.8 | 24.991 | 0.51 | 0.08 |
| 1520 | 432.9 | 26.015 | 0.41 | 0.11 |
| 1560 | 460.3 | 26.359 | 0.35 | 0.29 |
| 1600 | 466.2 | 27.141 | 0.32 | 0.22 |
| 1640 | 496.2 | 27.998 | 0.28 | 0.52 |
| 1680 | 524.2 | 28.293 | 0.24 | 0.82 |
| 1720 | 518.6 | 28.528 | 0.19 | 1.38 |
| 1760 | 534.6 | 28.400 | 0.21 | 1.10 |
| 1800 | 549.3 | 28.703 | 0.21 | 0.92 |
| 1840 | 556.5 | 28.299 | 0.23 | 0.93 |
| 1880 | 566.1 | 28.457 | 0.16 | 1.41 |
| 1920 | 587.0 | 29.062 | 0.13 | 1.91 |
| 1960 | 607.9 | 29.592 | 0.13 | 3.14 |
| 2000 | 633.6 | 31.251 | 0.11 | 3.17 |
| 2040 | 653.7 | 31.836 | 0.05 | 6.20 |
| 2080 | 670.7 | 32.934 | 0.04 | 7.77 |
| 2120 | 692.4 | 32.662 | 0.02 | 7.28 |
| 2160 | 692.7 | 32.444 | 0.00 | 12.26 |
| 2200 | 671.1 | 31.928 | 0.00 | 7.24 |
| 2240 | 681.8 | 32.039 | -0.01 | 9.33 |
| 2280 | 712.2 | 32.025 | -0.01 | 8.03 |

Read in the same way, the runs give:

| Run | Order lost (K) | Flows (K) |
| --- | --- | --- |
| 1 | 1720 | 1840 |
| 2 | 1800 | 1880 |
| 3 | 1680 | 1920 |

Over 3 independent heating runs the order was lost at 1733 ± 35 K. That error is the runs' scatter, and leaves out the potential's own. It is the standard error of the mean, or half the step between rows if that is larger.

#### The crystal beside its own melt

A second copy of the box was melted, and cooled to 1440 K. That melt and the crystal were each followed there for 8 ps at zero pressure. The enthalpy is from the crystal at rest. Errors are from five blocks, and are doubled, since blocks so short are correlated.

|  | Enthalpy (meV/atom) | V (Å³/atom) |
| --- | --- | --- |
| Crystal | 432.5 ± 7.3 | 25.031 ± 0.202 |
| Melt | 497.4 ± 4.3 | 28.901 ± 0.196 |

So the heat of melting at that temperature is 497.4 − 432.5 = 65 ± 8 meV per atom, and the volume changes by 28.901/25.031 − 1 = 15%. A melt that is thick at that temperature may not have had time to settle, which those errors leave out.

A surface takes away the barrier to melting, so such a melt was stacked on a slab of the crystal 34.8 Å thick, cut across the a axis where that leaves the least dipole. That gave 1152 atoms, 55.6 Å long, with two interfaces of 568 Å². Copies settled for 4 ps at each temperature and then ran for 40 ps at zero pressure. Melting takes up heat and freezing gives it out, so the enthalpy shows which side grows. The table has it in meV per atom, from the mean of each run's first three values.

| Time (ps) | 1160 K | 1310 K | 1460 K | 1600 K | 1750 K | 1890 K |
| --- | --- | --- | --- | --- | --- | --- |
| 1 | 5.2 | 4.6 | 2.1 | 3.3 | -2.7 | 0.2 |
| 3 | -0.9 | -2.3 | -2.3 | -2.7 | 0.0 | -6.2 |
| 5 | -4.3 | -2.3 | 0.2 | -0.6 | 2.7 | 6.0 |
| 7 | -7.9 | -1.2 | -2.9 | -0.7 | -17.0 | 15.1 |
| 9 | -12.1 | -6.6 | 9.5 | -3.6 | -14.3 | -0.8 |
| 11 | -8.9 | -2.1 | 4.2 | 8.3 | -0.8 | -7.0 |
| 13 | -12.9 | 2.2 | 5.5 | -0.5 | -0.8 | -10.2 |
| 15 | -13.3 | 2.2 | 4.0 | 10.1 | -8.2 | 1.5 |
| 17 | -15.2 | 2.4 | -3.1 | 9.8 | 7.9 | 15.1 |
| 19 | -17.9 | -3.1 | -1.4 | 4.0 | -0.4 | 6.8 |
| 21 | -10.1 | -0.8 | -5.5 | 1.3 | -0.1 | 20.9 |
| 23 | -10.8 | 3.8 | -11.2 | 9.2 | -0.1 | 13.4 |
| 25 | -8.8 | -2.0 | -10.2 | 10.0 | -4.6 | 10.3 |
| 27 | -10.0 | 6.2 | -2.1 | 11.2 | -1.9 | -6.1 |
| 29 | -9.2 | -2.1 | -7.4 | 6.8 | -11.9 | 7.9 |
| 31 | -5.2 | -2.1 | -1.8 | 16.2 | -6.0 | 11.4 |
| 33 | -8.9 | -4.5 | -14.5 | 7.4 | -2.4 | 4.5 |
| 35 | -9.6 | 7.2 | -4.1 | 10.9 | -11.0 | 12.3 |
| 37 | -10.6 | -3.3 | -2.3 | 19.2 | 7.0 | 8.8 |
| 39 | 2.2 | 0.0 | -0.3 | 25.8 | 6.3 | 5.0 |

The mean of the last three values, over the heat of melting of 65 meV per atom, is the run's rise, which is about the share of the box that melted between those times. It misses what melted sooner, so it can be small in a hot run whose slab has gone. Its error is from the scatter between successive values, taken 1.6 times since they are correlated. The table also gives the share of each element's atoms in the slab that ended within 1.5 Å of where they began, and the share of the melt's atoms within 0.7 Å of the crystal's lattice, carried on beyond its faces, at the start and at the end. A run melts if its rise is over 6% and over twice its error. If instead no element kept 30% of its places, its slab counts as gone, by melting while it settled, provided that a colder run melted. Otherwise it has only left its places, as sliding would do too. It grows if half the melt ends on the lattice, or if the enthalpy fell by 6% and the share on the lattice rose by 10 points, since a cold melt also gives out heat by relaxing.

| T (K) | Rise (%) | O kept (%) | Na kept (%) | P kept (%) | V kept (%) | As kept (%) | Nb kept (%) | Cs kept (%) | Melt on the lattice (%) | Verdict |
| --- | --- | --- | --- | --- | --- | --- | --- | --- | --- | --- |
| 1160 | -9 ± 6 | 22 | 38 | 81 | 97 | 100 | 88 | 40 | 4 to 5 | steady |
| 1310 | 2 ± 8 | 13 | 4 | 75 | 81 | 81 | 75 | 10 | 4 to 2 | steady |
| 1460 | -3 ± 9 | 15 | 0 | 62 | 72 | 81 | 69 | 3 | 3 to 3 | steady |
| 1600 | 29 ± 9 | 3 | 0 | 6 | 0 | 0 | 0 | 0 | 1 to 3 | melts |
| 1750 | 1 ± 13 | 1 | 0 | 0 | 0 | 6 | 0 | 0 | 3 to 1 | slab gone |
| 1890 | 13 ± 14 | 1 | 0 | 0 | 0 | 6 | 0 | 0 | 2 to 3 | slab gone |

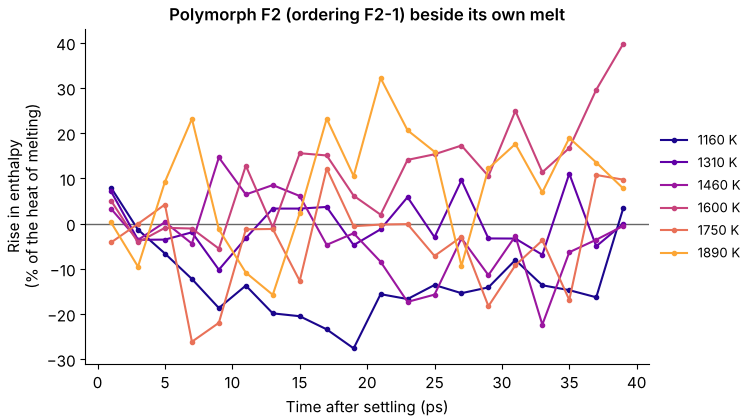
The enthalpy of a box of polymorph F2 (ordering F2-1) and its melt against time, at 6 temperatures, from each run's start and as a share of the heat of melting. A rising line is melting, and a falling one is growth or a relaxing melt. A level line is a slab that neither melts nor grows, or one that has already gone. At 1750 and 1890 K the slab had gone, but any rise from the run's start to its end is too small or too uncertain to show by itself that it melted.

Beside its own melt it melted from 1600 K, and at 1460 K did not clearly melt in 40 ps. It was never seen to grow, so the melting point may be well below 1600 K, and below runs in which the slab stood. A complex crystal grows far more slowly than it melts, and a slab this thin can melt a little below the bulk. This is melting to a liquid of the same composition, and a real sample may first split into other compounds, which takes longer than any of these runs.

#### Runs at fixed temperatures

Independent runs began from the crystal at rest. Each settled for 10 ps and was measured for 20 ps at zero pressure, and then ran for 20 ps in its mean cell with a weak thermostat, so that the vibrations are undisturbed. The temperatures were chosen from the runs above. The enthalpy is measured from the crystal at rest, and errors are from five blocks.

| T set (K) | T found (K) | Enthalpy (meV/atom) | V (Å³/atom) | a (Å) | b (Å) | c (Å) | α (°) | β (°) | γ (°) |
| --- | --- | --- | --- | --- | --- | --- | --- | --- | --- |
| 300 | 298 | 78.9 ± 0.6 | 21.535 ± 0.020 | 8.529 ± 0.013 | 8.728 ± 0.009 | 14.443 ± 0.037 | 89.40 ± 0.07 | 74.08 ± 0.09 | 88.87 ± 0.03 |
| 600 | 601 | 161.3 ± 1.1 | 22.145 ± 0.019 | 8.571 ± 0.015 | 8.803 ± 0.024 | 14.685 ± 0.047 | 89.23 ± 0.10 | 73.68 ± 0.08 | 88.65 ± 0.10 |
| 900 | 907 | 250.7 ± 2.9 | 22.966 ± 0.035 | 8.760 ± 0.011 | 8.961 ± 0.024 | 14.603 ± 0.040 | 89.26 ± 0.11 | 74.15 ± 0.12 | 88.72 ± 0.08 |
| 1175 | 1194 | 348.3 ± 3.9 | 24.146 ± 0.127 | 8.978 ± 0.021 | 9.213 ± 0.049 | 14.688 ± 0.064 | 89.68 ± 0.52 | 72.66 ± 0.34 | 89.23 ± 0.23 |
| 1475 | 1463 | 467.4 ± 3.6 | 26.737 ± 0.076 | 9.616 ± 0.041 | 9.463 ± 0.054 | 14.961 ± 0.113 | 89.84 ± 0.53 | 70.65 ± 0.11 | 88.54 ± 0.28 |

A run that is still changing shows a drift. These are successive tenths of each measured stretch, as the enthalpy in meV per atom and V in Å³ per atom.

| Tenth | 300 K | 600 K | 900 K | 1175 K | 1475 K |
| --- | --- | --- | --- | --- | --- |
| 1 | 79.9, 21.430 | 160.4, 22.101 | 255.2, 22.942 | 331.0, 23.704 | 456.1, 26.623 |
| 2 | 80.3, 21.572 | 166.8, 22.197 | 242.9, 22.878 | 341.0, 23.918 | 469.8, 26.577 |
| 3 | 79.1, 21.484 | 160.4, 22.109 | 240.6, 22.935 | 342.1, 24.060 | 454.1, 26.725 |
| 4 | 79.1, 21.573 | 157.4, 22.073 | 240.6, 22.794 | 342.9, 23.973 | 477.6, 27.086 |
| 5 | 78.6, 21.491 | 158.2, 22.044 | 254.3, 23.065 | 344.5, 24.063 | 463.7, 26.523 |
| 6 | 77.6, 21.566 | 160.5, 22.283 | 257.7, 22.893 | 359.3, 24.244 | 450.7, 26.628 |
| 7 | 75.0, 21.579 | 160.0, 22.130 | 248.9, 23.056 | 358.6, 24.117 | 466.5, 26.503 |
| 8 | 79.2, 21.642 | 160.4, 22.110 | 254.3, 23.000 | 349.5, 24.205 | 484.2, 26.834 |
| 9 | 79.4, 21.567 | 167.2, 22.255 | 254.1, 23.071 | 351.3, 24.632 | 476.1, 27.281 |
| 10 | 81.0, 21.443 | 161.8, 22.145 | 258.6, 23.030 | 362.6, 24.538 | 475.2, 26.589 |

Straight lines were put through the runs at 300, 600 and 900 K. They take the two coldest runs, and further ones for as long as the framework stands, no element diffuses and the relaxed frame stays within 3 meV per atom of the coldest's (below). A line's slope is Σ (T − T̄) y / Σ (T − T̄)², where T is the temperature found and Σ (T − T̄)² = 185442 K². With y = ln V, the volume's expansion is 19.604/185442 = 106 ± 8 × 10⁻⁶/K. The same for a, b and c gives 44 ± 16, 43 ± 9 and 18 ± 21 × 10⁻⁶/K. With y the enthalpy in meV, the heat capacity is 52314/185442 = 0.2821 meV/K per atom, or 3.27 ± 0.07 k. The errors are from the blocks' errors, or from the points' scatter about the line where that is larger. These are means over that range with classical nuclei, and a classical harmonic crystal has exactly 3 k.

#### Whether it survives

The last frame of each run was relaxed at 0 K, cell and all. A crystal that only vibrated returns to its starting energy, one that gathered defects ends above it, and an end below it is a lower structure or distortion that this box can hold. The framework counts as standing if the order's mean over the atoms is over 0.2 and some element's is over 0.3.

| T (K) | O order | Na order | P order | V order | As order | Nb order | Cs order | Mean order | Relaxed energy (meV/atom) | Relaxed V (Å³/atom) | Atoms off their sites |
| --- | --- | --- | --- | --- | --- | --- | --- | --- | --- | --- | --- |
| 300 | 0.92 | 0.96 | 0.99 | 0.99 | 0.99 | 0.99 | 0.93 | 0.93 | 0.0 | 21.024 | 0 |
| 600 | 0.85 | 0.92 | 0.98 | 0.98 | 0.99 | 0.98 | 0.86 | 0.87 | 0.0 | 21.024 | 0 |
| 900 | 0.72 | 0.86 | 0.96 | 0.96 | 0.97 | 0.96 | 0.77 | 0.78 | 0.0 | 21.024 | 0 |
| 1175 | 0.52 | 0.65 | 0.93 | 0.94 | 0.95 | 0.91 | 0.61 | 0.61 | 10.0 | 21.250 | 18 O, 2 Na, 5 Cs |
| 1475 | 0.21 | 0.06 | 0.84 | 0.83 | 0.87 | 0.79 | 0.27 | 0.30 | 34.1 | 22.158 | 158 O, 24 Na, 1 P, 4 V, 2 As, 1 Nb, 73 Cs |

The framework stood for 50 ps at 300, 600, 900, 1175 and 1475 K. Relaxed at 0 K, the last frame from 300, 600 and 900 K returned to the starting structure. That from 1475 K ended 34.1 meV per atom above the starting structure, with 263 atoms more than 0.7 Å from any starting site of their element, and 1175 K gave a higher state too. O changed place at 900, 1175 and 1475 K without travelling far, whether by hops, by groups that turn or by a part that slid. Na diffused through the standing framework at 1475 K, with D = 4.1 × 10⁻⁵ cm²/s at 1475 K. Most Na atoms were at some time over 1 Å from their first site at 1175 K, though no D was resolved. Wide swings, groups that turn or tilt, and a few hops can each do that. Most P atoms were at some time over 1 Å from their first site at 1475 K, though no D was resolved. Wide swings, groups that turn or tilt, and a few hops can each do that. Most V atoms were at some time over 1 Å from their first site at 1475 K, though no D was resolved. Wide swings, groups that turn or tilt, and a few hops can each do that. Most As atoms were at some time over 1 Å from their first site at 1475 K, though no D was resolved. Wide swings, groups that turn or tilt, and a few hops can each do that. Most Nb atoms were at some time over 1 Å from their first site at 1475 K, though no D was resolved. Wide swings, groups that turn or tilt, and a few hops can each do that. Cs diffused through the standing framework at 1475 K, with D = 2.4 × 10⁻⁵ cm²/s at 1475 K.

#### Thermal motion

The atoms' paths were followed over the last 40 ps of each run.

The mean squared displacement of O, in Å²:

| Time (ps) | 300 K | 600 K | 900 K | 1175 K | 1475 K |
| --- | --- | --- | --- | --- | --- |
| 0.05 | 0.055 | 0.112 | 0.169 | 0.222 | 0.279 |
| 0.10 | 0.116 | 0.240 | 0.370 | 0.503 | 0.641 |
| 0.15 | 0.169 | 0.363 | 0.583 | 0.829 | 1.085 |
| 0.25 | 0.170 | 0.395 | 0.700 | 1.147 | 1.658 |
| 0.45 | 0.202 | 0.463 | 0.857 | 1.592 | 2.566 |
| 0.75 | 0.195 | 0.458 | 0.929 | 2.025 | 3.559 |
| 1.35 | 0.190 | 0.438 | 1.004 | 2.576 | 4.890 |
| 2.30 | 0.192 | 0.457 | 1.168 | 3.304 | 6.082 |
| 4.00 | 0.188 | 0.457 | 1.373 | 4.219 | 7.058 |
| 6.00 | 0.191 | 0.460 | 1.579 | 4.923 | 7.458 |
| 8.00 | 0.197 | 0.457 | 1.811 | 5.379 | 7.600 |
| 10.00 | 0.198 | 0.460 | 1.976 | 5.803 | 7.714 |
| 12.00 | 0.192 | 0.465 | 2.084 | 6.032 | 7.649 |
| 14.00 | 0.196 | 0.460 | 2.232 | 6.239 | 7.740 |
| 16.00 | 0.193 | 0.449 | 2.334 | 6.346 | 7.700 |

The mean squared displacement of Na, in Å²:

| Time (ps) | 300 K | 600 K | 900 K | 1175 K | 1475 K |
| --- | --- | --- | --- | --- | --- |
| 0.05 | 0.060 | 0.125 | 0.187 | 0.251 | 0.328 |
| 0.10 | 0.102 | 0.233 | 0.385 | 0.572 | 0.814 |
| 0.15 | 0.077 | 0.201 | 0.386 | 0.677 | 1.116 |
| 0.25 | 0.118 | 0.266 | 0.455 | 0.811 | 1.468 |
| 0.45 | 0.135 | 0.317 | 0.589 | 1.122 | 2.253 |
| 0.75 | 0.129 | 0.303 | 0.602 | 1.313 | 3.232 |
| 1.35 | 0.121 | 0.274 | 0.550 | 1.351 | 4.842 |
| 2.30 | 0.121 | 0.284 | 0.571 | 1.402 | 7.375 |
| 4.00 | 0.118 | 0.277 | 0.563 | 1.468 | 11.757 |
| 6.00 | 0.126 | 0.272 | 0.547 | 1.604 | 16.890 |
| 8.00 | 0.128 | 0.280 | 0.517 | 1.658 | 21.566 |
| 10.00 | 0.121 | 0.262 | 0.559 | 1.843 | 26.395 |
| 12.00 | 0.124 | 0.275 | 0.566 | 1.930 | 31.083 |
| 14.00 | 0.116 | 0.281 | 0.505 | 2.013 | 36.566 |
| 16.00 | 0.126 | 0.272 | 0.539 | 2.106 | 40.967 |

The mean squared displacement of P, in Å²:

| Time (ps) | 300 K | 600 K | 900 K | 1175 K | 1475 K |
| --- | --- | --- | --- | --- | --- |
| 0.05 | 0.018 | 0.038 | 0.058 | 0.076 | 0.098 |
| 0.10 | 0.046 | 0.099 | 0.155 | 0.207 | 0.271 |
| 0.15 | 0.063 | 0.141 | 0.225 | 0.310 | 0.419 |
| 0.25 | 0.070 | 0.166 | 0.273 | 0.402 | 0.592 |
| 0.45 | 0.090 | 0.224 | 0.363 | 0.556 | 0.896 |
| 0.75 | 0.090 | 0.229 | 0.376 | 0.622 | 1.142 |
| 1.35 | 0.087 | 0.200 | 0.348 | 0.585 | 1.351 |
| 2.30 | 0.089 | 0.212 | 0.366 | 0.618 | 1.398 |
| 4.00 | 0.083 | 0.209 | 0.356 | 0.601 | 1.494 |
| 6.00 | 0.080 | 0.204 | 0.359 | 0.608 | 1.615 |
| 8.00 | 0.085 | 0.175 | 0.375 | 0.557 | 1.529 |
| 10.00 | 0.091 | 0.216 | 0.361 | 0.693 | 1.577 |
| 12.00 | 0.084 | 0.220 | 0.379 | 0.709 | 1.680 |
| 14.00 | 0.098 | 0.208 | 0.422 | 0.609 | 1.606 |
| 16.00 | 0.082 | 0.180 | 0.323 | 0.555 | 1.553 |

The mean squared displacement of V, in Å²:

| Time (ps) | 300 K | 600 K | 900 K | 1175 K | 1475 K |
| --- | --- | --- | --- | --- | --- |
| 0.05 | 0.017 | 0.035 | 0.053 | 0.069 | 0.091 |
| 0.10 | 0.042 | 0.086 | 0.133 | 0.179 | 0.238 |
| 0.15 | 0.058 | 0.125 | 0.203 | 0.282 | 0.390 |
| 0.25 | 0.055 | 0.131 | 0.238 | 0.367 | 0.576 |
| 0.45 | 0.064 | 0.152 | 0.277 | 0.461 | 0.852 |
| 0.75 | 0.060 | 0.149 | 0.278 | 0.491 | 1.079 |
| 1.35 | 0.056 | 0.131 | 0.240 | 0.463 | 1.299 |
| 2.30 | 0.056 | 0.141 | 0.254 | 0.465 | 1.431 |
| 4.00 | 0.058 | 0.135 | 0.251 | 0.445 | 1.427 |
| 6.00 | 0.060 | 0.128 | 0.249 | 0.474 | 1.513 |
| 8.00 | 0.061 | 0.132 | 0.259 | 0.464 | 1.526 |
| 10.00 | 0.058 | 0.129 | 0.231 | 0.482 | 1.498 |
| 12.00 | 0.062 | 0.135 | 0.252 | 0.486 | 1.481 |
| 14.00 | 0.054 | 0.135 | 0.238 | 0.508 | 1.579 |
| 16.00 | 0.056 | 0.131 | 0.256 | 0.479 | 1.538 |

The mean squared displacement of As, in Å²:

| Time (ps) | 300 K | 600 K | 900 K | 1175 K | 1475 K |
| --- | --- | --- | --- | --- | --- |
| 0.05 | 0.014 | 0.029 | 0.043 | 0.059 | 0.076 |
| 0.10 | 0.040 | 0.081 | 0.123 | 0.168 | 0.218 |
| 0.15 | 0.062 | 0.127 | 0.199 | 0.276 | 0.373 |
| 0.25 | 0.080 | 0.164 | 0.268 | 0.397 | 0.604 |
| 0.45 | 0.096 | 0.198 | 0.322 | 0.525 | 0.912 |
| 0.75 | 0.085 | 0.183 | 0.305 | 0.546 | 1.153 |
| 1.35 | 0.077 | 0.159 | 0.279 | 0.524 | 1.355 |
| 2.30 | 0.079 | 0.166 | 0.290 | 0.530 | 1.466 |
| 4.00 | 0.078 | 0.168 | 0.279 | 0.517 | 1.588 |
| 6.00 | 0.081 | 0.167 | 0.270 | 0.558 | 1.613 |
| 8.00 | 0.083 | 0.185 | 0.272 | 0.513 | 1.753 |
| 10.00 | 0.083 | 0.180 | 0.272 | 0.601 | 1.678 |
| 12.00 | 0.087 | 0.189 | 0.255 | 0.524 | 1.646 |
| 14.00 | 0.081 | 0.156 | 0.279 | 0.543 | 1.716 |
| 16.00 | 0.075 | 0.157 | 0.278 | 0.527 | 1.753 |

The mean squared displacement of Nb, in Å²:

| Time (ps) | 300 K | 600 K | 900 K | 1175 K | 1475 K |
| --- | --- | --- | --- | --- | --- |
| 0.05 | 0.013 | 0.026 | 0.040 | 0.053 | 0.071 |
| 0.10 | 0.035 | 0.072 | 0.113 | 0.150 | 0.199 |
| 0.15 | 0.056 | 0.117 | 0.189 | 0.255 | 0.348 |
| 0.25 | 0.064 | 0.144 | 0.251 | 0.374 | 0.561 |
| 0.45 | 0.072 | 0.162 | 0.280 | 0.464 | 0.827 |
| 0.75 | 0.064 | 0.145 | 0.258 | 0.489 | 1.053 |
| 1.35 | 0.058 | 0.131 | 0.239 | 0.471 | 1.253 |
| 2.30 | 0.060 | 0.136 | 0.244 | 0.459 | 1.357 |
| 4.00 | 0.059 | 0.137 | 0.240 | 0.460 | 1.419 |
| 6.00 | 0.059 | 0.129 | 0.245 | 0.462 | 1.490 |
| 8.00 | 0.063 | 0.145 | 0.244 | 0.465 | 1.530 |
| 10.00 | 0.060 | 0.143 | 0.246 | 0.497 | 1.531 |
| 12.00 | 0.056 | 0.137 | 0.250 | 0.481 | 1.617 |
| 14.00 | 0.056 | 0.131 | 0.239 | 0.490 | 1.567 |
| 16.00 | 0.060 | 0.128 | 0.233 | 0.455 | 1.421 |

The mean squared displacement of Cs, in Å²:

| Time (ps) | 300 K | 600 K | 900 K | 1175 K | 1475 K |
| --- | --- | --- | --- | --- | --- |
| 0.05 | 0.013 | 0.028 | 0.042 | 0.055 | 0.072 |
| 0.10 | 0.048 | 0.099 | 0.149 | 0.197 | 0.252 |
| 0.15 | 0.091 | 0.189 | 0.288 | 0.383 | 0.494 |
| 0.25 | 0.159 | 0.339 | 0.536 | 0.737 | 1.000 |
| 0.45 | 0.162 | 0.373 | 0.666 | 1.065 | 1.744 |
| 0.75 | 0.127 | 0.304 | 0.592 | 1.151 | 2.471 |
| 1.35 | 0.130 | 0.296 | 0.543 | 1.091 | 3.497 |
| 2.30 | 0.131 | 0.300 | 0.556 | 1.141 | 4.946 |
| 4.00 | 0.130 | 0.301 | 0.553 | 1.179 | 7.454 |
| 6.00 | 0.132 | 0.297 | 0.559 | 1.272 | 10.527 |
| 8.00 | 0.135 | 0.299 | 0.539 | 1.314 | 13.467 |
| 10.00 | 0.133 | 0.297 | 0.547 | 1.452 | 16.197 |
| 12.00 | 0.131 | 0.300 | 0.546 | 1.475 | 19.273 |
| 14.00 | 0.127 | 0.292 | 0.549 | 1.648 | 21.985 |
| 16.00 | 0.130 | 0.303 | 0.532 | 1.781 | 25.049 |

U is the variance of an atom's position along one direction, for the atoms that kept to one site, with their mean position over each picosecond within 1 Å of it, and B = 8π²U is the thermal factor that diffraction would measure. Their errors are from the scatter among copies of one site, and from how far the run was off its temperature, and are doubled, since the copies don't move independently. The counts and the furthest move compare an atom's mean position in the last picosecond with that in the first, so they leave out vibration and fast turning. D is a sixth of the slope of the mean squared displacement, between a tenth and four tenths of the run. It is resolved if it's over three times its error, from resampling the atoms, and ten atoms went beyond 2 Å, or if it's over twice its error and five went beyond 6 Å. The element then diffuses if two went beyond 6 Å, and otherwise D is an upper limit. Short of that, it changes place if any atom went beyond 2 Å, and strays if over a quarter of its atoms didn't keep to one site. Otherwise it vibrates, off its site if half its atoms ended over 0.5 Å from any.

| T (K) | Element | Atoms | Kept one site | Median from a site (Å) | U (Å²) | B (Å²) | Over 2 Å | Over 6 Å | Furthest (Å) | D (cm²/s) | Verdict |
| --- | --- | --- | --- | --- | --- | --- | --- | --- | --- | --- | --- |
| 300 | O | 192 | 185 | 0.10 | 0.0293 ± 0.0005 | 2.31 ± 0.04 | 0 | 0 | 0.8 | not resolved | vibrates |
| 300 | Na | 24 | 24 | 0.06 | 0.0202 ± 0.0006 | 1.59 ± 0.05 | 0 | 0 | 0.3 | not resolved | vibrates |
| 300 | P | 8 | 8 | 0.09 | 0.0145 ± 0.0010 | 1.14 ± 0.08 | 0 | 0 | 0.2 | not resolved | vibrates |
| 300 | V | 16 | 16 | 0.04 | 0.0092 ± 0.0003 | 0.73 ± 0.02 | 0 | 0 | 0.1 | not resolved | vibrates |
| 300 | As | 8 | 8 | 0.11 | 0.0132 ± 0.0005 | 1.04 ± 0.04 | 0 | 0 | 0.1 | not resolved | vibrates |
| 300 | Nb | 16 | 16 | 0.05 | 0.0097 ± 0.0003 | 0.77 ± 0.02 | 0 | 0 | 0.1 | not resolved | vibrates |
| 300 | Cs | 120 | 120 | 0.08 | 0.0217 ± 0.0004 | 1.72 ± 0.03 | 0 | 0 | 0.4 | not resolved | vibrates |
| 600 | O | 192 | 173 | 0.13 | 0.0645 ± 0.0008 | 5.09 ± 0.07 | 6 | 0 | 2.5 | not resolved | changes place |
| 600 | Na | 24 | 24 | 0.14 | 0.0469 ± 0.0014 | 3.71 ± 0.11 | 0 | 0 | 0.2 | not resolved | vibrates |
| 600 | P | 8 | 8 | 0.18 | 0.0348 ± 0.0008 | 2.75 ± 0.06 | 0 | 0 | 0.3 | not resolved | vibrates |
| 600 | V | 16 | 16 | 0.07 | 0.0223 ± 0.0005 | 1.76 ± 0.04 | 0 | 0 | 0.1 | not resolved | vibrates |
| 600 | As | 8 | 8 | 0.12 | 0.0279 ± 0.0012 | 2.20 ± 0.10 | 0 | 0 | 0.2 | not resolved | vibrates |
| 600 | Nb | 16 | 16 | 0.08 | 0.0223 ± 0.0007 | 1.76 ± 0.05 | 0 | 0 | 0.2 | not resolved | vibrates |
| 600 | Cs | 120 | 120 | 0.12 | 0.0495 ± 0.0007 | 3.91 ± 0.05 | 0 | 0 | 0.4 | not resolved | vibrates |
| 900 | O | 192 | 99 | 0.26 | 0.1086 ± 0.0026 | 8.57 ± 0.20 | 67 | 0 | 3.5 | at most 1.33e-6 ± 1.65e-7 | changes place |
| 900 | Na | 24 | 24 | 0.25 | 0.0937 ± 0.0037 | 7.40 ± 0.29 | 0 | 0 | 0.6 | not resolved | vibrates |
| 900 | P | 8 | 8 | 0.19 | 0.0598 ± 0.0029 | 4.72 ± 0.23 | 0 | 0 | 0.5 | not resolved | vibrates |
| 900 | V | 16 | 16 | 0.16 | 0.0414 ± 0.0015 | 3.27 ± 0.12 | 0 | 0 | 0.4 | not resolved | vibrates |
| 900 | As | 8 | 8 | 0.10 | 0.0475 ± 0.0016 | 3.75 ± 0.12 | 0 | 0 | 0.2 | not resolved | vibrates |
| 900 | Nb | 16 | 16 | 0.17 | 0.0406 ± 0.0013 | 3.20 ± 0.10 | 0 | 0 | 0.3 | not resolved | vibrates |
| 900 | Cs | 120 | 120 | 0.22 | 0.0916 ± 0.0020 | 7.23 ± 0.16 | 0 | 0 | 0.7 | not resolved | vibrates |
| 1175 | O | 192 | 1 | 0.54 | none | none | 121 | 0 | 3.9 | at most 2.88e-6 ± 2.11e-7 | changes place |
| 1175 | Na | 24 | 6 | 0.57 | 0.1947 ± 0.0145 | 15.38 ± 1.14 | 2 | 1 | 6.8 | not resolved | changes place |
| 1175 | P | 8 | 7 | 0.42 | 0.1006 ± 0.0073 | 7.95 ± 0.58 | 0 | 0 | 0.6 | not resolved | vibrates |
| 1175 | V | 16 | 16 | 0.33 | 0.0782 ± 0.0038 | 6.17 ± 0.30 | 0 | 0 | 0.5 | not resolved | vibrates |
| 1175 | As | 8 | 8 | 0.26 | 0.0875 ± 0.0044 | 6.91 ± 0.35 | 0 | 0 | 0.5 | not resolved | vibrates |
| 1175 | Nb | 16 | 16 | 0.28 | 0.0784 ± 0.0046 | 6.19 ± 0.36 | 0 | 0 | 0.7 | not resolved | vibrates |
| 1175 | Cs | 120 | 65 | 0.40 | 0.1507 ± 0.0056 | 11.90 ± 0.44 | 8 | 0 | 4.8 | not resolved | changes place |
| 1475 | O | 192 | 0 | 1.20 | none | none | 133 | 0 | 4.8 | at most 7.56e-7 ± 1.43e-7 | changes place |
| 1475 | Na | 24 | 0 | 4.23 | none | none | 24 | 16 | 17.9 | 4.06e-5 ± 5.90e-6 | diffuses |
| 1475 | P | 8 | 0 | 0.99 | none | none | 0 | 0 | 1.8 | not resolved | strays |
| 1475 | V | 16 | 1 | 0.63 | none | none | 0 | 0 | 1.3 | not resolved | strays |
| 1475 | As | 8 | 0 | 0.71 | none | none | 1 | 0 | 2.1 | not resolved | changes place |
| 1475 | Nb | 16 | 2 | 0.60 | none | none | 0 | 0 | 1.4 | not resolved | strays |
| 1475 | Cs | 120 | 0 | 1.32 | none | none | 113 | 72 | 14.6 | 2.43e-5 ± 1.73e-6 | diffuses |

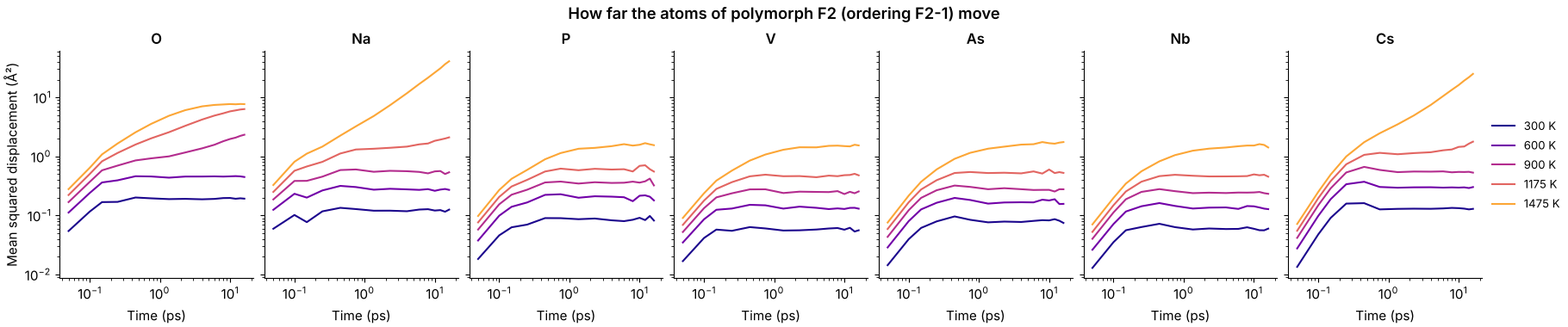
Each element's mean squared displacement against time in polymorph F2 (ordering F2-1), with no defects put in. A level line is bounded motion, such as vibration or a group's turning, and one that keeps rising is hopping, diffusion or the sliding of layers or chains.

#### Radial distributions

g(r) is the density of one element's atoms at a distance r from another's, over their mean density. It was gathered in the mean cell in steps of 0.05 Å, and is printed in steps of 0.1 Å from the first that isn't empty.

At 300 K:

| r (Å) | O–O | O–Na | O–P | O–V | O–As | O–Nb | O–Cs | Na–Na | Na–P | Na–V | Na–As | Na–Nb | Na–Cs | P–P | P–V | P–As | P–Nb | P–Cs | V–V | V–As | V–Nb | V–Cs | As–As | As–Nb | As–Cs | Nb–Nb | Nb–Cs | Cs–Cs |
| --- | --- | --- | --- | --- | --- | --- | --- | --- | --- | --- | --- | --- | --- | --- | --- | --- | --- | --- | --- | --- | --- | --- | --- | --- | --- | --- | --- | --- |
| 1.45 | 0 | 0 | 2.56 | 0 | 0 | 0 | 0 | 0 | 0 | 0 | 0 | 0 | 0 | 0 | 0 | 0 | 0 | 0 | 0 | 0 | 0 | 0 | 0 | 0 | 0 | 0 | 0 | 0 |
| 1.55 | 0 | 0 | 51.46 | 0 | 0 | 0 | 0 | 0 | 0 | 0 | 0 | 0 | 0 | 0 | 0 | 0 | 0 | 0 | 0 | 0 | 0 | 0 | 0 | 0 | 0 | 0 | 0 | 0 |
| 1.65 | 0 | 0 | 3.05 | 10.07 | 26.42 | 0 | 0 | 0 | 0 | 0 | 0 | 0 | 0 | 0 | 0 | 0 | 0 | 0 | 0 | 0 | 0 | 0 | 0 | 0 | 0 | 0 | 0 | 0 |
| 1.75 | 0 | 0 | 0 | 35.52 | 21.17 | 1.36 | 0 | 0 | 0 | 0 | 0 | 0 | 0 | 0 | 0 | 0 | 0 | 0 | 0 | 0 | 0 | 0 | 0 | 0 | 0 | 0 | 0 | 0 |
| 1.85 | 0 | 0 | 0 | 0.49 | 0.03 | 35.56 | 0 | 0 | 0 | 0 | 0 | 0 | 0 | 0 | 0 | 0 | 0 | 0 | 0 | 0 | 0 | 0 | 0 | 0 | 0 | 0 | 0 | 0 |
| 1.95 | 0 | 0 | 0 | 0 | 0 | 2.97 | 0 | 0 | 0 | 0 | 0 | 0 | 0 | 0 | 0 | 0 | 0 | 0 | 0 | 0 | 0 | 0 | 0 | 0 | 0 | 0 | 0 | 0 |
| 2.05 | 0 | 0.17 | 0 | 0 | 0 | 0 | 0 | 0 | 0 | 0 | 0 | 0 | 0 | 0 | 0 | 0 | 0 | 0 | 0 | 0 | 0 | 0 | 0 | 0 | 0 | 0 | 0 | 0 |
| 2.15 | 0 | 2.16 | 0 | 0 | 0 | 0 | 0 | 0 | 0 | 0 | 0 | 0 | 0 | 0 | 0 | 0 | 0 | 0 | 0 | 0 | 0 | 0 | 0 | 0 | 0 | 0 | 0 | 0 |
| 2.25 | 0 | 6.82 | 0 | 0 | 0 | 0 | 0 | 0 | 0 | 0 | 0 | 0 | 0 | 0 | 0 | 0 | 0 | 0 | 0 | 0 | 0 | 0 | 0 | 0 | 0 | 0 | 0 | 0 |
| 2.35 | 0.03 | 8.09 | 0 | 0 | 0 | 0 | 0 | 0 | 0 | 0 | 0 | 0 | 0 | 0 | 0 | 0 | 0 | 0 | 0 | 0 | 0 | 0 | 0 | 0 | 0 | 0 | 0 | 0 |
| 2.45 | 0.78 | 5.79 | 0 | 0 | 0 | 0 | 0 | 0 | 0 | 0 | 0 | 0 | 0 | 0 | 0 | 0 | 0 | 0 | 0 | 0 | 0 | 0 | 0 | 0 | 0 | 0 | 0 | 0 |
| 2.55 | 1.62 | 3.02 | 0 | 0 | 0 | 0 | 0.01 | 0 | 0 | 0 | 0 | 0 | 0 | 0 | 0 | 0 | 0 | 0 | 0 | 0 | 0 | 0 | 0 | 0 | 0 | 0 | 0 | 0 |
| 2.65 | 0.80 | 1.45 | 0 | 0 | 0 | 0 | 0.10 | 0 | 0 | 0 | 0 | 0 | 0 | 0 | 0 | 0 | 0 | 0 | 0 | 0 | 0 | 0 | 0 | 0 | 0 | 0 | 0 | 0 |
| 2.75 | 2.87 | 0.75 | 0 | 0 | 0 | 0 | 0.68 | 0 | 0.09 | 0 | 0 | 0 | 0 | 0 | 0 | 0 | 0 | 0 | 0 | 0 | 0 | 0 | 0 | 0 | 0 | 0 | 0 | 0 |
| 2.85 | 2.85 | 0.37 | 0 | 0 | 0 | 0 | 1.95 | 0 | 1.67 | 0.21 | 2.00 | 0 | 0 | 0 | 0 | 0 | 0 | 0 | 0 | 0 | 0 | 0 | 0 | 0 | 0 | 0 | 0 | 0 |
| 2.95 | 1.79 | 0.20 | 0 | 0 | 0 | 0 | 3.38 | 0 | 4.79 | 2.35 | 5.49 | 0 | 0.02 | 0 | 0 | 0 | 0 | 0 | 0 | 0 | 0 | 0 | 0 | 0 | 0 | 0 | 0 | 0 |
| 3.05 | 1.67 | 0.10 | 0 | 0 | 0 | 0 | 4.06 | 0 | 5.18 | 4.49 | 9.49 | 0 | 0.13 | 0 | 0 | 0 | 0 | 0 | 0 | 0 | 0 | 0 | 0 | 0 | 0 | 0 | 0 | 0 |
| 3.15 | 0.67 | 0.10 | 0 | 0 | 0 | 0 | 3.84 | 0.05 | 4.08 | 4.12 | 6.85 | 0 | 0.68 | 0 | 0 | 0 | 0 | 0.03 | 0 | 0 | 0 | 0 | 0 | 0 | 0 | 0 | 0 | 0 |
| 3.25 | 0.30 | 0.08 | 0 | 0 | 0 | 0 | 3.18 | 0.39 | 3.11 | 2.22 | 2.99 | 0 | 1.92 | 0 | 0 | 0 | 0 | 0.15 | 0 | 0 | 0 | 0 | 0 | 0 | 0.04 | 0 | 0.01 | 0 |
| 3.35 | 0.49 | 0.07 | 0 | 0 | 0 | 0 | 2.40 | 1.26 | 1.83 | 0.89 | 1.29 | 0 | 3.22 | 0 | 0 | 0 | 0 | 0.82 | 0 | 0 | 0 | 0.09 | 0 | 0 | 0.30 | 0 | 0.12 | 0 |
| 3.45 | 0.63 | 0.05 | 0 | 0 | 0 | 0 | 1.78 | 1.65 | 1.50 | 0.55 | 0.75 | 0 | 4.19 | 0 | 0 | 0 | 0 | 3.01 | 0 | 0 | 0 | 0.64 | 0 | 0 | 1.29 | 0 | 0.50 | 0.04 |
| 3.55 | 0.62 | 0.06 | 0 | 0 | 0 | 0 | 1.30 | 3.19 | 1.74 | 0.70 | 0.11 | 0.08 | 3.50 | 0 | 0 | 0 | 0 | 5.19 | 0 | 0 | 0 | 2.62 | 0 | 0 | 2.99 | 0 | 1.31 | 0.24 |
| 3.65 | 0.59 | 0.10 | 0 | 0 | 0 | 0 | 1.03 | 3.09 | 1.54 | 1.91 | 0.56 | 0.36 | 2.32 | 0 | 0 | 0 | 0 | 5.64 | 0 | 0 | 0 | 5.70 | 0 | 0 | 4.17 | 0 | 2.31 | 0.89 |
| 3.75 | 0.56 | 0.12 | 0 | 0 | 0 | 0 | 0.85 | 2.09 | 0.64 | 4.57 | 1.80 | 0.90 | 1.56 | 0 | 0 | 0 | 0 | 4.06 | 0 | 0 | 0 | 7.28 | 0 | 0 | 4.79 | 0 | 4.03 | 1.83 |
| 3.85 | 0.65 | 0.24 | 0 | 0 | 0 | 0 | 0.69 | 1.36 | 0.42 | 8.59 | 4.47 | 2.59 | 1.21 | 0 | 0 | 0 | 0 | 2.92 | 0 | 0 | 0 | 5.57 | 0 | 0 | 4.45 | 0 | 5.59 | 2.94 |
| 3.95 | 0.78 | 0.48 | 0 | 0 | 0 | 0 | 0.64 | 0.47 | 0.04 | 11.09 | 5.41 | 4.78 | 1.29 | 0 | 0 | 0 | 0 | 2.48 | 0 | 0 | 0 | 3.51 | 0 | 0 | 3.41 | 0 | 5.68 | 3.29 |
| 4.05 | 0.83 | 0.77 | 0 | 0 | 0.01 | 0 | 0.61 | 0.34 | 0 | 9.15 | 3.06 | 6.79 | 1.38 | 0 | 0 | 0 | 0 | 2.32 | 0 | 0 | 0 | 1.70 | 0 | 0 | 2.27 | 0 | 4.59 | 3.45 |
| 4.15 | 0.81 | 0.96 | 0.02 | 0.01 | 0.06 | 0 | 0.54 | 0.05 | 0 | 4.93 | 1.52 | 5.36 | 1.45 | 0 | 0 | 0 | 0 | 2.22 | 0 | 0 | 0 | 0.96 | 0 | 0 | 1.51 | 0 | 3.04 | 3.00 |
| 4.25 | 0.86 | 1.13 | 0.12 | 0.08 | 0.27 | 0.01 | 0.54 | 0 | 0 | 1.68 | 0.42 | 2.95 | 1.24 | 0 | 0 | 0 | 0 | 2.04 | 0 | 0 | 0 | 0.57 | 0 | 0 | 1.11 | 0 | 2.06 | 2.31 |
| 4.35 | 0.81 | 1.19 | 0.39 | 0.23 | 0.66 | 0.02 | 0.49 | 0.02 | 0 | 0.46 | 0.15 | 1.04 | 1.15 | 0 | 0 | 0 | 0 | 1.78 | 0 | 0 | 0 | 0.47 | 0 | 0 | 1.30 | 0 | 1.55 | 1.73 |
| 4.45 | 0.86 | 1.14 | 0.83 | 0.59 | 1.11 | 0.12 | 0.49 | 0.07 | 0 | 0.21 | 0.07 | 0.14 | 0.90 | 0 | 0 | 0 | 0 | 1.86 | 0 | 0 | 0 | 0.68 | 0 | 0 | 1.81 | 0 | 1.48 | 1.33 |
| 4.55 | 0.84 | 0.98 | 1.08 | 1.12 | 1.52 | 0.26 | 0.48 | 0.02 | 0 | 0.05 | 0 | 0.02 | 0.65 | 0 | 0 | 0 | 0 | 1.70 | 0 | 0 | 0 | 0.91 | 0 | 0 | 1.92 | 0 | 1.51 | 1.11 |
| 4.65 | 0.89 | 1.11 | 1.43 | 1.57 | 1.56 | 0.62 | 0.53 | 0.17 | 0 | 0.02 | 0 | 0.02 | 0.57 | 0 | 0 | 0 | 0 | 1.57 | 0 | 0 | 0 | 1.44 | 0 | 0 | 1.86 | 0 | 1.94 | 0.96 |
| 4.75 | 0.93 | 1.30 | 1.50 | 2.22 | 1.35 | 1.01 | 0.62 | 0.34 | 0 | 0 | 0 | 0 | 0.41 | 0 | 0 | 0 | 0 | 1.31 | 0 | 0 | 0 | 1.51 | 0 | 0 | 1.88 | 0 | 1.85 | 0.79 |
| 4.85 | 1.00 | 1.67 | 1.44 | 2.31 | 1.55 | 1.70 | 0.76 | 0.70 | 0 | 0 | 0 | 0 | 0.31 | 0 | 0 | 0 | 0 | 0.81 | 0 | 0 | 0 | 1.35 | 0 | 0 | 1.40 | 0 | 1.28 | 0.56 |
| 4.95 | 1.01 | 1.93 | 1.46 | 2.17 | 1.39 | 2.03 | 0.90 | 0.93 | 0 | 0 | 0 | 0 | 0.21 | 0 | 0 | 0 | 0 | 0.49 | 0 | 0 | 0 | 1.04 | 0 | 0 | 0.91 | 0 | 0.81 | 0.40 |
| 5.05 | 1.05 | 2.09 | 1.56 | 1.94 | 1.33 | 2.17 | 0.97 | 1.47 | 0 | 0 | 0 | 0 | 0.18 | 0 | 0 | 0 | 0 | 0.29 | 0 | 0 | 0 | 0.52 | 0 | 0 | 0.59 | 0 | 0.34 | 0.26 |
| 5.15 | 1.02 | 1.86 | 1.73 | 1.57 | 1.08 | 1.89 | 1.05 | 1.91 | 0 | 0 | 0 | 0 | 0.25 | 0 | 0 | 0 | 0 | 0.18 | 0 | 0 | 0 | 0.33 | 0 | 0 | 0.45 | 0 | 0.14 | 0.21 |
| 5.25 | 0.98 | 1.47 | 1.49 | 1.45 | 1.05 | 1.67 | 1.16 | 2.42 | 0 | 0 | 0 | 0 | 0.39 | 0 | 0 | 0 | 0 | 0.19 | 0 | 0 | 0 | 0.14 | 0 | 0 | 0.15 | 0 | 0.05 | 0.15 |
| 5.35 | 0.96 | 1.20 | 1.26 | 1.43 | 0.92 | 1.42 | 1.21 | 2.27 | 0 | 0 | 0 | 0 | 0.54 | 0 | 0 | 0 | 0 | 0.10 | 0 | 0 | 0 | 0.05 | 0 | 0 | 0.12 | 0 | 0.01 | 0.15 |
| 5.45 | 0.93 | 1.05 | 0.93 | 1.30 | 0.93 | 1.32 | 1.24 | 1.68 | 0 | 0 | 0 | 0 | 0.72 | 0 | 0 | 0 | 0 | 0.13 | 0 | 0 | 0 | 0.02 | 0 | 0 | 0.06 | 0 | 0 | 0.15 |
| 5.55 | 0.91 | 0.99 | 0.83 | 1.09 | 1.11 | 1.29 | 1.20 | 1.22 | 0 | 0 | 0 | 0 | 0.81 | 0 | 0 | 0 | 0.03 | 0.20 | 0 | 0 | 0 | 0 | 0 | 0.03 | 0.02 | 0 | 0 | 0.20 |
| 5.65 | 0.87 | 0.91 | 1.04 | 0.91 | 1.16 | 1.38 | 1.23 | 0.89 | 0 | 0 | 0 | 0 | 0.77 | 0 | 0.35 | 0 | 0.06 | 0.27 | 0.16 | 0.06 | 0.08 | 0 | 0 | 0.22 | 0.01 | 0 | 0 | 0.36 |
| 5.75 | 0.95 | 0.82 | 1.19 | 0.81 | 1.20 | 1.28 | 1.20 | 0.80 | 0 | 0 | 0 | 0 | 0.85 | 0 | 1.15 | 0 | 0.96 | 0.24 | 1.15 | 0.80 | 0.34 | 0 | 0 | 0.96 | 0 | 0 | 0 | 0.55 |
| 5.85 | 1.03 | 0.72 | 1.30 | 0.76 | 1.11 | 1.10 | 1.12 | 1.13 | 0 | 0 | 0 | 0 | 0.89 | 0 | 3.93 | 0 | 2.88 | 0.32 | 4.02 | 1.56 | 1.42 | 0 | 0 | 3.00 | 0 | 0 | 0 | 0.83 |
| 5.95 | 1.21 | 0.62 | 1.29 | 0.93 | 1.08 | 1.13 | 1.03 | 1.27 | 0 | 0 | 0 | 0 | 0.94 | 0 | 6.76 | 0 | 7.42 | 0.23 | 9.14 | 5.13 | 3.89 | 0 | 0 | 6.93 | 0 | 0 | 0 | 1.03 |

At 600 K:

| r (Å) | O–O | O–Na | O–P | O–V | O–As | O–Nb | O–Cs | Na–Na | Na–P | Na–V | Na–As | Na–Nb | Na–Cs | P–P | P–V | P–As | P–Nb | P–Cs | V–V | V–As | V–Nb | V–Cs | As–As | As–Nb | As–Cs | Nb–Nb | Nb–Cs | Cs–Cs |
| --- | --- | --- | --- | --- | --- | --- | --- | --- | --- | --- | --- | --- | --- | --- | --- | --- | --- | --- | --- | --- | --- | --- | --- | --- | --- | --- | --- | --- |
| 1.45 | 0 | 0 | 3.40 | 0 | 0 | 0 | 0 | 0 | 0 | 0 | 0 | 0 | 0 | 0 | 0 | 0 | 0 | 0 | 0 | 0 | 0 | 0 | 0 | 0 | 0 | 0 | 0 | 0 |
| 1.55 | 0 | 0 | 50.42 | 0.07 | 0.28 | 0 | 0 | 0 | 0 | 0 | 0 | 0 | 0 | 0 | 0 | 0 | 0 | 0 | 0 | 0 | 0 | 0 | 0 | 0 | 0 | 0 | 0 | 0 |
| 1.65 | 0 | 0 | 4.62 | 13.20 | 24.28 | 0 | 0 | 0 | 0 | 0 | 0 | 0 | 0 | 0 | 0 | 0 | 0 | 0 | 0 | 0 | 0 | 0 | 0 | 0 | 0 | 0 | 0 | 0 |
| 1.75 | 0 | 0 | 0 | 31.56 | 23.15 | 4.35 | 0 | 0 | 0 | 0 | 0 | 0 | 0 | 0 | 0 | 0 | 0 | 0 | 0 | 0 | 0 | 0 | 0 | 0 | 0 | 0 | 0 | 0 |
| 1.85 | 0 | 0 | 0 | 2.41 | 0.97 | 29.52 | 0 | 0 | 0 | 0 | 0 | 0 | 0 | 0 | 0 | 0 | 0 | 0 | 0 | 0 | 0 | 0 | 0 | 0 | 0 | 0 | 0 | 0 |
| 1.95 | 0 | 0.06 | 0 | 0.01 | 0 | 6.89 | 0 | 0 | 0 | 0 | 0 | 0 | 0 | 0 | 0 | 0 | 0 | 0 | 0 | 0 | 0 | 0 | 0 | 0 | 0 | 0 | 0 | 0 |
| 2.05 | 0 | 0.97 | 0 | 0 | 0 | 0.12 | 0 | 0 | 0 | 0 | 0 | 0 | 0 | 0 | 0 | 0 | 0 | 0 | 0 | 0 | 0 | 0 | 0 | 0 | 0 | 0 | 0 | 0 |
| 2.15 | 0 | 3.42 | 0 | 0 | 0 | 0 | 0 | 0 | 0 | 0 | 0 | 0 | 0 | 0 | 0 | 0 | 0 | 0 | 0 | 0 | 0 | 0 | 0 | 0 | 0 | 0 | 0 | 0 |
| 2.25 | 0 | 5.76 | 0 | 0 | 0 | 0 | 0 | 0 | 0 | 0 | 0 | 0 | 0 | 0 | 0 | 0 | 0 | 0 | 0 | 0 | 0 | 0 | 0 | 0 | 0 | 0 | 0 | 0 |
| 2.35 | 0.07 | 5.79 | 0 | 0 | 0 | 0 | 0 | 0 | 0 | 0 | 0 | 0 | 0 | 0 | 0 | 0 | 0 | 0 | 0 | 0 | 0 | 0 | 0 | 0 | 0 | 0 | 0 | 0 |
| 2.45 | 0.86 | 4.77 | 0 | 0 | 0 | 0 | 0 | 0 | 0 | 0 | 0 | 0 | 0 | 0 | 0 | 0 | 0 | 0 | 0 | 0 | 0 | 0 | 0 | 0 | 0 | 0 | 0 | 0 |
| 2.55 | 1.46 | 3.05 | 0 | 0 | 0 | 0 | 0.07 | 0 | 0 | 0 | 0 | 0 | 0 | 0 | 0 | 0 | 0 | 0 | 0 | 0 | 0 | 0 | 0 | 0 | 0 | 0 | 0 | 0 |
| 2.65 | 1.39 | 1.91 | 0 | 0 | 0 | 0 | 0.35 | 0 | 0 | 0 | 0 | 0 | 0 | 0 | 0 | 0 | 0 | 0 | 0 | 0 | 0 | 0 | 0 | 0 | 0 | 0 | 0 | 0 |
| 2.75 | 2.54 | 1.12 | 0 | 0 | 0 | 0 | 1.19 | 0 | 0.56 | 0.09 | 0.46 | 0 | 0 | 0 | 0 | 0 | 0 | 0 | 0 | 0 | 0 | 0 | 0 | 0 | 0 | 0 | 0 | 0 |
| 2.85 | 2.72 | 0.68 | 0 | 0 | 0 | 0 | 2.12 | 0 | 1.64 | 0.30 | 1.64 | 0 | 0.03 | 0 | 0 | 0 | 0 | 0 | 0 | 0 | 0 | 0 | 0 | 0 | 0 | 0 | 0 | 0 |
| 2.95 | 1.93 | 0.49 | 0 | 0 | 0 | 0 | 3.00 | 0 | 2.75 | 1.94 | 4.53 | 0 | 0.16 | 0 | 0 | 0 | 0 | 0 | 0 | 0 | 0 | 0 | 0 | 0 | 0 | 0 | 0 | 0 |
| 3.05 | 1.48 | 0.28 | 0 | 0 | 0 | 0 | 3.30 | 0.10 | 2.19 | 2.58 | 6.75 | 0 | 0.39 | 0 | 0 | 0 | 0 | 0.05 | 0 | 0 | 0 | 0 | 0 | 0 | 0 | 0 | 0 | 0 |
| 3.15 | 0.89 | 0.26 | 0 | 0 | 0 | 0 | 3.22 | 0.05 | 2.42 | 3.05 | 5.98 | 0 | 1.04 | 0 | 0 | 0 | 0 | 0.15 | 0 | 0 | 0 | 0 | 0 | 0 | 0 | 0 | 0.01 | 0 |
| 3.25 | 0.42 | 0.15 | 0 | 0 | 0 | 0 | 2.80 | 0.44 | 2.40 | 2.40 | 4.01 | 0.03 | 1.86 | 0 | 0 | 0 | 0 | 0.42 | 0 | 0 | 0 | 0.06 | 0 | 0 | 0.21 | 0 | 0.04 | 0.01 |
| 3.35 | 0.39 | 0.16 | 0 | 0 | 0 | 0 | 2.34 | 1.21 | 2.15 | 2.10 | 2.58 | 0.13 | 2.39 | 0 | 0 | 0 | 0 | 1.39 | 0 | 0 | 0 | 0.43 | 0 | 0 | 0.58 | 0 | 0.22 | 0.06 |
| 3.45 | 0.51 | 0.13 | 0 | 0 | 0 | 0 | 1.89 | 1.70 | 1.89 | 2.13 | 1.84 | 0.18 | 2.90 | 0 | 0 | 0 | 0 | 2.52 | 0 | 0 | 0 | 1.22 | 0 | 0 | 1.23 | 0 | 0.55 | 0.19 |
| 3.55 | 0.55 | 0.15 | 0 | 0 | 0 | 0 | 1.53 | 1.80 | 2.69 | 2.09 | 1.40 | 0.53 | 3.05 | 0 | 0 | 0 | 0 | 4.40 | 0 | 0 | 0 | 2.83 | 0 | 0 | 2.46 | 0 | 1.32 | 0.49 |
| 3.65 | 0.59 | 0.17 | 0 | 0 | 0 | 0 | 1.25 | 2.15 | 2.96 | 3.33 | 1.58 | 0.90 | 2.60 | 0 | 0 | 0 | 0 | 4.19 | 0 | 0 | 0 | 4.61 | 0 | 0 | 3.76 | 0 | 2.43 | 1.12 |
| 3.75 | 0.63 | 0.25 | 0 | 0 | 0 | 0 | 1.03 | 1.54 | 1.80 | 5.38 | 2.35 | 1.78 | 1.95 | 0 | 0 | 0 | 0 | 3.94 | 0 | 0 | 0 | 5.20 | 0 | 0 | 4.54 | 0 | 3.81 | 1.82 |
| 3.85 | 0.67 | 0.36 | 0 | 0 | 0.01 | 0 | 0.86 | 1.81 | 1.09 | 7.38 | 3.47 | 2.37 | 1.70 | 0 | 0 | 0 | 0 | 3.69 | 0 | 0 | 0 | 4.86 | 0 | 0 | 3.90 | 0 | 4.76 | 2.42 |
| 3.95 | 0.68 | 0.44 | 0.01 | 0.01 | 0.01 | 0 | 0.73 | 1.17 | 0.27 | 8.25 | 3.48 | 5.13 | 1.53 | 0 | 0 | 0 | 0 | 3.09 | 0 | 0 | 0 | 3.75 | 0 | 0 | 3.19 | 0 | 4.79 | 2.85 |
| 4.05 | 0.73 | 0.62 | 0.02 | 0.01 | 0.03 | 0.01 | 0.68 | 0.78 | 0.17 | 6.13 | 2.46 | 4.92 | 1.45 | 0 | 0 | 0 | 0 | 2.61 | 0 | 0 | 0 | 2.45 | 0 | 0 | 2.70 | 0 | 4.22 | 2.89 |
| 4.15 | 0.82 | 0.83 | 0.09 | 0.05 | 0.15 | 0.02 | 0.64 | 0.41 | 0.08 | 5.47 | 1.60 | 4.46 | 1.43 | 0 | 0 | 0 | 0 | 2.31 | 0 | 0 | 0 | 1.63 | 0 | 0 | 2.02 | 0 | 3.25 | 2.68 |
| 4.25 | 0.81 | 1.00 | 0.13 | 0.14 | 0.25 | 0.02 | 0.57 | 0.23 | 0 | 3.07 | 1.09 | 3.01 | 1.30 | 0 | 0 | 0 | 0 | 2.08 | 0 | 0 | 0 | 1.09 | 0 | 0 | 1.52 | 0 | 2.50 | 2.32 |
| 4.35 | 0.81 | 1.16 | 0.35 | 0.27 | 0.55 | 0.07 | 0.54 | 0.25 | 0 | 1.74 | 0.82 | 1.38 | 1.11 | 0 | 0 | 0 | 0 | 2.15 | 0 | 0 | 0 | 0.82 | 0 | 0 | 1.76 | 0 | 2.05 | 1.97 |
| 4.45 | 0.85 | 1.18 | 0.49 | 0.63 | 0.86 | 0.15 | 0.54 | 0.21 | 0 | 0.70 | 0.29 | 0.39 | 0.99 | 0 | 0 | 0 | 0 | 1.78 | 0 | 0 | 0 | 1.05 | 0 | 0 | 1.71 | 0 | 1.72 | 1.56 |
| 4.55 | 0.87 | 1.25 | 0.77 | 0.99 | 1.19 | 0.35 | 0.55 | 0.41 | 0 | 0.41 | 0.10 | 0.39 | 0.78 | 0 | 0 | 0 | 0 | 1.52 | 0 | 0 | 0 | 1.07 | 0 | 0 | 1.91 | 0 | 1.75 | 1.28 |
| 4.65 | 0.94 | 1.34 | 1.18 | 1.42 | 1.25 | 0.64 | 0.57 | 0.35 | 0.03 | 0.21 | 0.10 | 0.20 | 0.60 | 0 | 0 | 0 | 0 | 1.33 | 0 | 0 | 0 | 1.11 | 0 | 0 | 1.72 | 0 | 1.87 | 1.04 |
| 4.75 | 0.96 | 1.39 | 1.39 | 1.66 | 1.40 | 0.92 | 0.64 | 0.69 | 0 | 0.06 | 0.09 | 0.09 | 0.42 | 0 | 0 | 0 | 0 | 0.94 | 0 | 0 | 0 | 1.21 | 0 | 0 | 1.53 | 0 | 1.58 | 0.83 |
| 4.85 | 0.95 | 1.62 | 1.40 | 1.99 | 1.41 | 1.28 | 0.77 | 0.98 | 0 | 0.03 | 0 | 0 | 0.37 | 0 | 0 | 0 | 0 | 0.76 | 0 | 0 | 0 | 1.12 | 0 | 0 | 1.34 | 0 | 1.32 | 0.66 |
| 4.95 | 0.96 | 1.71 | 1.69 | 1.95 | 1.38 | 1.60 | 0.86 | 0.98 | 0 | 0.01 | 0 | 0 | 0.25 | 0 | 0 | 0 | 0 | 0.62 | 0 | 0 | 0 | 0.94 | 0 | 0 | 0.85 | 0 | 0.91 | 0.51 |
| 5.05 | 0.99 | 1.79 | 1.38 | 2.00 | 1.32 | 1.87 | 0.96 | 1.68 | 0 | 0.01 | 0 | 0 | 0.29 | 0 | 0 | 0 | 0 | 0.57 | 0 | 0 | 0 | 0.72 | 0 | 0 | 0.71 | 0 | 0.57 | 0.38 |
| 5.15 | 0.99 | 1.61 | 1.53 | 1.66 | 1.28 | 1.75 | 1.06 | 1.35 | 0 | 0 | 0 | 0 | 0.29 | 0 | 0 | 0 | 0 | 0.48 | 0 | 0 | 0 | 0.53 | 0 | 0 | 0.52 | 0 | 0.38 | 0.29 |
| 5.25 | 0.96 | 1.37 | 1.54 | 1.57 | 1.23 | 1.74 | 1.13 | 1.52 | 0 | 0.01 | 0 | 0 | 0.36 | 0 | 0 | 0 | 0 | 0.33 | 0 | 0 | 0 | 0.32 | 0 | 0 | 0.40 | 0 | 0.23 | 0.26 |
| 5.35 | 0.95 | 1.24 | 1.35 | 1.38 | 1.18 | 1.57 | 1.16 | 1.89 | 0 | 0 | 0 | 0 | 0.49 | 0 | 0 | 0 | 0 | 0.32 | 0.04 | 0 | 0 | 0.19 | 0 | 0.04 | 0.27 | 0 | 0.14 | 0.22 |
| 5.45 | 0.97 | 1.11 | 1.27 | 1.37 | 1.13 | 1.50 | 1.14 | 1.62 | 0 | 0 | 0 | 0 | 0.64 | 0 | 0 | 0 | 0.04 | 0.28 | 0.07 | 0 | 0 | 0.13 | 0 | 0.11 | 0.16 | 0 | 0.05 | 0.23 |
| 5.55 | 0.93 | 1.01 | 1.13 | 1.13 | 1.18 | 1.42 | 1.16 | 0.96 | 0 | 0 | 0 | 0 | 0.67 | 0 | 0.10 | 0 | 0.10 | 0.28 | 0.24 | 0 | 0.02 | 0.04 | 0 | 0.10 | 0.09 | 0 | 0.03 | 0.30 |
| 5.65 | 0.95 | 1.01 | 1.18 | 1.03 | 1.09 | 1.43 | 1.17 | 1.15 | 0 | 0 | 0 | 0 | 0.70 | 0 | 0.26 | 0 | 0.70 | 0.20 | 0.82 | 0.20 | 0.31 | 0.02 | 0 | 0.76 | 0.08 | 0 | 0.02 | 0.41 |
| 5.75 | 1.04 | 0.87 | 1.16 | 0.96 | 1.18 | 1.27 | 1.11 | 1.17 | 0 | 0 | 0 | 0 | 0.86 | 0 | 1.21 | 0 | 1.57 | 0.16 | 1.85 | 1.02 | 0.72 | 0.01 | 0 | 1.60 | 0.05 | 0 | 0.01 | 0.54 |
| 5.85 | 1.08 | 0.79 | 1.13 | 0.97 | 1.19 | 1.19 | 1.09 | 1.15 | 0 | 0 | 0 | 0.01 | 0.86 | 0 | 1.94 | 0 | 3.52 | 0.20 | 4.32 | 2.34 | 1.53 | 0 | 0 | 3.23 | 0.02 | 0.03 | 0.01 | 0.70 |
| 5.95 | 1.20 | 0.75 | 1.08 | 1.07 | 1.17 | 1.22 | 1.00 | 1.28 | 0 | 0 | 0 | 0 | 0.93 | 0 | 3.16 | 0 | 5.46 | 0.17 | 6.39 | 4.03 | 2.80 | 0 | 0 | 5.99 | 0.01 | 0.03 | 0 | 0.90 |

At 900 K:

| r (Å) | O–O | O–Na | O–P | O–V | O–As | O–Nb | O–Cs | Na–Na | Na–P | Na–V | Na–As | Na–Nb | Na–Cs | P–P | P–V | P–As | P–Nb | P–Cs | V–V | V–As | V–Nb | V–Cs | As–As | As–Nb | As–Cs | Nb–Nb | Nb–Cs | Cs–Cs |
| --- | --- | --- | --- | --- | --- | --- | --- | --- | --- | --- | --- | --- | --- | --- | --- | --- | --- | --- | --- | --- | --- | --- | --- | --- | --- | --- | --- | --- |
| 1.45 | 0 | 0 | 6.65 | 0 | 0 | 0 | 0 | 0 | 0 | 0 | 0 | 0 | 0 | 0 | 0 | 0 | 0 | 0 | 0 | 0 | 0 | 0 | 0 | 0 | 0 | 0 | 0 | 0 |
| 1.55 | 0 | 0 | 43.18 | 0.24 | 1.11 | 0 | 0 | 0 | 0 | 0 | 0 | 0 | 0 | 0 | 0 | 0 | 0 | 0 | 0 | 0 | 0 | 0 | 0 | 0 | 0 | 0 | 0 | 0 |
| 1.65 | 0 | 0 | 10.36 | 14.66 | 25.18 | 0 | 0 | 0 | 0 | 0 | 0 | 0 | 0 | 0 | 0 | 0 | 0 | 0 | 0 | 0 | 0 | 0 | 0 | 0 | 0 | 0 | 0 | 0 |
| 1.75 | 0 | 0 | 0.12 | 28.66 | 21.92 | 5.98 | 0 | 0 | 0 | 0 | 0 | 0 | 0 | 0 | 0 | 0 | 0 | 0 | 0 | 0 | 0 | 0 | 0 | 0 | 0 | 0 | 0 | 0 |
| 1.85 | 0 | 0.02 | 0 | 5.10 | 2.17 | 27.42 | 0 | 0 | 0 | 0 | 0 | 0 | 0 | 0 | 0 | 0 | 0 | 0 | 0 | 0 | 0 | 0 | 0 | 0 | 0 | 0 | 0 | 0 |
| 1.95 | 0 | 0.22 | 0 | 0.14 | 0.05 | 8.36 | 0 | 0 | 0 | 0 | 0 | 0 | 0 | 0 | 0 | 0 | 0 | 0 | 0 | 0 | 0 | 0 | 0 | 0 | 0 | 0 | 0 | 0 |
| 2.05 | 0 | 1.26 | 0 | 0 | 0 | 0.54 | 0 | 0 | 0 | 0 | 0 | 0 | 0 | 0 | 0 | 0 | 0 | 0 | 0 | 0 | 0 | 0 | 0 | 0 | 0 | 0 | 0 | 0 |
| 2.15 | 0 | 3.51 | 0 | 0 | 0 | 0 | 0 | 0 | 0 | 0 | 0 | 0 | 0 | 0 | 0 | 0 | 0 | 0 | 0 | 0 | 0 | 0 | 0 | 0 | 0 | 0 | 0 | 0 |
| 2.25 | 0 | 4.86 | 0 | 0 | 0 | 0 | 0 | 0 | 0 | 0 | 0 | 0 | 0 | 0 | 0 | 0 | 0 | 0 | 0 | 0 | 0 | 0 | 0 | 0 | 0 | 0 | 0 | 0 |
| 2.35 | 0.15 | 4.94 | 0 | 0 | 0 | 0 | 0 | 0 | 0 | 0 | 0 | 0 | 0 | 0 | 0 | 0 | 0 | 0 | 0 | 0 | 0 | 0 | 0 | 0 | 0 | 0 | 0 | 0 |
| 2.45 | 0.82 | 4.11 | 0 | 0 | 0 | 0 | 0.04 | 0 | 0 | 0 | 0 | 0 | 0 | 0 | 0 | 0 | 0 | 0 | 0 | 0 | 0 | 0 | 0 | 0 | 0 | 0 | 0 | 0 |
| 2.55 | 1.51 | 2.86 | 0 | 0 | 0 | 0 | 0.22 | 0 | 0 | 0 | 0 | 0 | 0 | 0 | 0 | 0 | 0 | 0 | 0 | 0 | 0 | 0 | 0 | 0 | 0 | 0 | 0 | 0 |
| 2.65 | 1.70 | 1.93 | 0 | 0 | 0 | 0 | 0.69 | 0 | 0.31 | 0 | 0.20 | 0 | 0.01 | 0 | 0 | 0 | 0 | 0 | 0 | 0 | 0 | 0 | 0 | 0 | 0 | 0 | 0 | 0 |
| 2.75 | 2.33 | 1.40 | 0 | 0 | 0 | 0 | 1.45 | 0.07 | 0.29 | 0.14 | 0.76 | 0 | 0.05 | 0 | 0 | 0 | 0 | 0 | 0 | 0 | 0 | 0 | 0 | 0 | 0 | 0 | 0 | 0 |
| 2.85 | 2.67 | 1.06 | 0 | 0 | 0 | 0 | 2.11 | 0 | 1.07 | 0.81 | 1.78 | 0.04 | 0.08 | 0 | 0 | 0 | 0 | 0 | 0 | 0 | 0 | 0 | 0 | 0 | 0 | 0 | 0 | 0 |
| 2.95 | 2.13 | 0.75 | 0 | 0 | 0 | 0 | 2.53 | 0.11 | 2.11 | 1.76 | 3.77 | 0 | 0.25 | 0 | 0 | 0 | 0 | 0 | 0 | 0 | 0 | 0 | 0 | 0 | 0 | 0 | 0 | 0 |
| 3.05 | 1.41 | 0.57 | 0 | 0 | 0 | 0 | 2.94 | 0.10 | 2.82 | 2.40 | 4.01 | 0.04 | 0.60 | 0 | 0 | 0 | 0 | 0.05 | 0 | 0 | 0 | 0 | 0 | 0 | 0 | 0 | 0 | 0 |
| 3.15 | 0.96 | 0.41 | 0 | 0 | 0 | 0 | 2.78 | 0.54 | 3.26 | 2.32 | 3.91 | 0.04 | 0.97 | 0 | 0 | 0 | 0 | 0.26 | 0 | 0 | 0 | 0.04 | 0 | 0 | 0.06 | 0 | 0.01 | 0.01 |
| 3.25 | 0.49 | 0.35 | 0 | 0 | 0 | 0 | 2.50 | 0.69 | 1.38 | 1.97 | 5.39 | 0.14 | 1.50 | 0 | 0 | 0 | 0 | 0.66 | 0 | 0 | 0 | 0.12 | 0 | 0 | 0.18 | 0 | 0.07 | 0.05 |
| 3.35 | 0.37 | 0.34 | 0 | 0 | 0 | 0 | 2.20 | 0.44 | 2.42 | 2.45 | 3.00 | 0.42 | 2.02 | 0 | 0 | 0 | 0 | 1.80 | 0 | 0 | 0 | 0.63 | 0 | 0 | 0.67 | 0 | 0.19 | 0.16 |
| 3.45 | 0.44 | 0.28 | 0 | 0 | 0 | 0 | 1.81 | 1.47 | 2.22 | 2.52 | 3.19 | 0.52 | 2.44 | 0 | 0 | 0 | 0 | 2.47 | 0 | 0 | 0 | 1.51 | 0 | 0 | 1.32 | 0 | 0.65 | 0.38 |
| 3.55 | 0.48 | 0.26 | 0 | 0 | 0 | 0 | 1.55 | 1.00 | 2.13 | 3.25 | 2.03 | 0.58 | 2.30 | 0 | 0 | 0 | 0 | 3.17 | 0 | 0 | 0 | 2.61 | 0 | 0 | 2.10 | 0 | 1.29 | 0.77 |
| 3.65 | 0.52 | 0.30 | 0 | 0 | 0 | 0 | 1.30 | 1.10 | 2.47 | 4.39 | 2.42 | 1.07 | 2.29 | 0 | 0 | 0 | 0 | 3.83 | 0 | 0 | 0 | 3.74 | 0 | 0 | 3.03 | 0 | 2.21 | 1.17 |
| 3.75 | 0.57 | 0.35 | 0 | 0 | 0.01 | 0 | 1.12 | 1.15 | 1.93 | 5.69 | 3.44 | 2.57 | 2.26 | 0 | 0 | 0 | 0 | 3.55 | 0 | 0 | 0 | 4.09 | 0 | 0 | 3.22 | 0 | 3.41 | 1.74 |
| 3.85 | 0.65 | 0.46 | 0 | 0 | 0.01 | 0 | 0.97 | 1.44 | 1.13 | 5.69 | 3.11 | 3.16 | 2.03 | 0 | 0 | 0 | 0 | 3.50 | 0 | 0 | 0 | 4.17 | 0 | 0 | 3.61 | 0 | 3.92 | 2.07 |
| 3.95 | 0.68 | 0.53 | 0 | 0.03 | 0.04 | 0 | 0.87 | 1.06 | 0.56 | 6.46 | 2.90 | 3.95 | 1.79 | 0 | 0 | 0 | 0 | 3.10 | 0 | 0 | 0 | 3.52 | 0 | 0 | 3.45 | 0 | 4.12 | 2.29 |
| 4.05 | 0.73 | 0.60 | 0.02 | 0.03 | 0.05 | 0.01 | 0.82 | 1.04 | 0.44 | 6.14 | 2.54 | 3.74 | 1.56 | 0 | 0 | 0 | 0 | 2.67 | 0 | 0 | 0 | 2.81 | 0 | 0 | 2.85 | 0 | 3.77 | 2.54 |
| 4.15 | 0.75 | 0.76 | 0.06 | 0.08 | 0.14 | 0.01 | 0.73 | 1.22 | 0.17 | 4.31 | 1.28 | 3.65 | 1.48 | 0 | 0 | 0 | 0 | 2.46 | 0 | 0 | 0 | 2.34 | 0 | 0 | 2.59 | 0 | 3.33 | 2.41 |
| 4.25 | 0.76 | 0.99 | 0.16 | 0.16 | 0.30 | 0.06 | 0.67 | 0.62 | 0.24 | 3.24 | 1.38 | 2.47 | 1.24 | 0 | 0 | 0 | 0 | 2.46 | 0 | 0 | 0 | 1.85 | 0 | 0 | 2.19 | 0 | 3.01 | 2.22 |
| 4.35 | 0.80 | 1.05 | 0.29 | 0.34 | 0.42 | 0.07 | 0.65 | 0.72 | 0.12 | 2.14 | 0.62 | 1.57 | 1.13 | 0 | 0 | 0 | 0 | 2.29 | 0 | 0 | 0 | 1.37 | 0 | 0 | 2.44 | 0 | 2.66 | 2.03 |
| 4.45 | 0.88 | 1.15 | 0.54 | 0.56 | 0.69 | 0.16 | 0.66 | 0.89 | 0.07 | 1.35 | 0.48 | 1.28 | 1.04 | 0 | 0 | 0 | 0 | 1.87 | 0 | 0 | 0 | 1.32 | 0 | 0 | 2.05 | 0 | 2.44 | 1.65 |
| 4.55 | 0.85 | 1.30 | 0.62 | 0.84 | 0.87 | 0.32 | 0.66 | 0.71 | 0.04 | 1.10 | 0.21 | 0.62 | 0.90 | 0 | 0 | 0 | 0 | 1.66 | 0 | 0 | 0 | 1.11 | 0 | 0 | 1.84 | 0 | 2.09 | 1.45 |
| 4.65 | 0.85 | 1.31 | 0.85 | 1.19 | 1.14 | 0.51 | 0.69 | 0.61 | 0.07 | 0.54 | 0.20 | 0.32 | 0.74 | 0 | 0 | 0 | 0 | 1.41 | 0 | 0 | 0 | 1.00 | 0 | 0 | 1.71 | 0 | 1.82 | 1.16 |
| 4.75 | 0.90 | 1.43 | 1.20 | 1.33 | 1.22 | 0.77 | 0.77 | 1.08 | 0.03 | 0.50 | 0.19 | 0.31 | 0.62 | 0 | 0 | 0 | 0 | 1.23 | 0 | 0 | 0 | 1.08 | 0 | 0 | 1.52 | 0 | 1.44 | 0.99 |
| 4.85 | 0.95 | 1.50 | 1.29 | 1.66 | 1.36 | 1.09 | 0.83 | 0.99 | 0.03 | 0.39 | 0.03 | 0.12 | 0.50 | 0 | 0 | 0 | 0 | 1.01 | 0 | 0 | 0 | 0.99 | 0 | 0 | 0.99 | 0 | 1.31 | 0.78 |
| 4.95 | 0.96 | 1.53 | 1.33 | 1.77 | 1.37 | 1.37 | 0.87 | 1.07 | 0 | 0.19 | 0 | 0.08 | 0.42 | 0 | 0 | 0 | 0 | 0.59 | 0 | 0 | 0 | 0.84 | 0 | 0 | 0.82 | 0 | 0.99 | 0.66 |
| 5.05 | 0.95 | 1.54 | 1.51 | 1.78 | 1.30 | 1.54 | 0.96 | 1.15 | 0 | 0.09 | 0.06 | 0.10 | 0.37 | 0 | 0 | 0 | 0 | 0.63 | 0 | 0 | 0 | 0.68 | 0 | 0 | 0.72 | 0 | 0.74 | 0.48 |
| 5.15 | 0.96 | 1.36 | 1.45 | 1.66 | 1.33 | 1.66 | 1.02 | 1.16 | 0 | 0.03 | 0.06 | 0.03 | 0.43 | 0 | 0 | 0 | 0 | 0.56 | 0 | 0.04 | 0 | 0.58 | 0 | 0 | 0.63 | 0 | 0.48 | 0.38 |
| 5.25 | 0.98 | 1.25 | 1.43 | 1.60 | 1.22 | 1.61 | 1.06 | 1.38 | 0 | 0.05 | 0.03 | 0.01 | 0.40 | 0 | 0 | 0 | 0 | 0.39 | 0 | 0 | 0 | 0.44 | 0 | 0 | 0.45 | 0 | 0.38 | 0.34 |
| 5.35 | 0.99 | 1.08 | 1.48 | 1.44 | 1.26 | 1.65 | 1.10 | 1.26 | 0 | 0.03 | 0.03 | 0 | 0.44 | 0 | 0.04 | 0 | 0.04 | 0.44 | 0.04 | 0 | 0 | 0.34 | 0 | 0.04 | 0.32 | 0 | 0.21 | 0.32 |
| 5.45 | 1.00 | 0.99 | 1.34 | 1.42 | 1.39 | 1.56 | 1.11 | 1.35 | 0 | 0 | 0 | 0 | 0.54 | 0 | 0 | 0 | 0.11 | 0.36 | 0.18 | 0.07 | 0 | 0.28 | 0 | 0 | 0.30 | 0 | 0.17 | 0.31 |
| 5.55 | 1.03 | 0.95 | 1.31 | 1.23 | 1.08 | 1.55 | 1.08 | 1.28 | 0 | 0 | 0 | 0 | 0.58 | 0 | 0.11 | 0 | 0.07 | 0.34 | 0.35 | 0.36 | 0.14 | 0.17 | 0 | 0.28 | 0.22 | 0 | 0.09 | 0.38 |
| 5.65 | 1.01 | 0.97 | 1.19 | 1.19 | 1.24 | 1.51 | 1.07 | 1.13 | 0 | 0.01 | 0 | 0 | 0.63 | 0 | 0.65 | 0 | 0.62 | 0.28 | 1.03 | 0.58 | 0.27 | 0.08 | 0 | 0.38 | 0.13 | 0 | 0.06 | 0.44 |
| 5.75 | 1.06 | 0.97 | 1.18 | 1.18 | 1.14 | 1.35 | 1.05 | 1.03 | 0 | 0 | 0 | 0 | 0.74 | 0 | 0.96 | 0.07 | 1.16 | 0.27 | 1.39 | 0.86 | 0.80 | 0.07 | 0 | 1.36 | 0.10 | 0.03 | 0.04 | 0.51 |
| 5.85 | 1.12 | 0.90 | 1.22 | 1.21 | 1.23 | 1.29 | 1.00 | 1.34 | 0 | 0.01 | 0 | 0 | 0.82 | 0 | 2.24 | 0.06 | 2.05 | 0.21 | 2.75 | 2.14 | 1.23 | 0.03 | 0 | 1.95 | 0.07 | 0.03 | 0.03 | 0.66 |
| 5.95 | 1.18 | 0.85 | 1.17 | 1.07 | 1.14 | 1.26 | 1.00 | 1.14 | 0 | 0.01 | 0 | 0.01 | 0.90 | 0 | 2.63 | 0.12 | 3.93 | 0.13 | 4.86 | 3.81 | 2.62 | 0.01 | 0 | 4.03 | 0.05 | 0.06 | 0.01 | 0.80 |

At 1175 K:

| r (Å) | O–O | O–Na | O–P | O–V | O–As | O–Nb | O–Cs | Na–Na | Na–P | Na–V | Na–As | Na–Nb | Na–Cs | P–P | P–V | P–As | P–Nb | P–Cs | V–V | V–As | V–Nb | V–Cs | As–As | As–Nb | As–Cs | Nb–Nb | Nb–Cs | Cs–Cs |
| --- | --- | --- | --- | --- | --- | --- | --- | --- | --- | --- | --- | --- | --- | --- | --- | --- | --- | --- | --- | --- | --- | --- | --- | --- | --- | --- | --- | --- |
| 1.45 | 0 | 0 | 10.06 | 0 | 0 | 0 | 0 | 0 | 0 | 0 | 0 | 0 | 0 | 0 | 0 | 0 | 0 | 0 | 0 | 0 | 0 | 0 | 0 | 0 | 0 | 0 | 0 | 0 |
| 1.55 | 0 | 0 | 39.48 | 0.49 | 1.36 | 0 | 0 | 0 | 0 | 0 | 0 | 0 | 0 | 0 | 0 | 0 | 0 | 0 | 0 | 0 | 0 | 0 | 0 | 0 | 0 | 0 | 0 | 0 |
| 1.65 | 0 | 0 | 12.92 | 16.12 | 24.13 | 0.12 | 0 | 0 | 0 | 0 | 0 | 0 | 0 | 0 | 0 | 0 | 0 | 0 | 0 | 0 | 0 | 0 | 0 | 0 | 0 | 0 | 0 | 0 |
| 1.75 | 0 | 0 | 0.83 | 26.54 | 22.82 | 7.63 | 0 | 0 | 0 | 0 | 0 | 0 | 0 | 0 | 0 | 0 | 0 | 0 | 0 | 0 | 0 | 0 | 0 | 0 | 0 | 0 | 0 | 0 |
| 1.85 | 0 | 0.04 | 0.03 | 7.40 | 4.19 | 24.90 | 0 | 0 | 0 | 0 | 0 | 0 | 0 | 0 | 0 | 0 | 0 | 0 | 0 | 0 | 0 | 0 | 0 | 0 | 0 | 0 | 0 | 0 |
| 1.95 | 0 | 0.43 | 0 | 0.58 | 0.18 | 10.58 | 0 | 0 | 0 | 0 | 0 | 0 | 0 | 0 | 0 | 0 | 0 | 0 | 0 | 0 | 0 | 0 | 0 | 0 | 0 | 0 | 0 | 0 |
| 2.05 | 0 | 1.84 | 0 | 0.01 | 0 | 1.05 | 0 | 0 | 0 | 0 | 0 | 0 | 0 | 0 | 0 | 0 | 0 | 0 | 0 | 0 | 0 | 0 | 0 | 0 | 0 | 0 | 0 | 0 |
| 2.15 | 0 | 3.30 | 0 | 0 | 0 | 0.04 | 0 | 0 | 0 | 0 | 0 | 0 | 0 | 0 | 0 | 0 | 0 | 0 | 0 | 0 | 0 | 0 | 0 | 0 | 0 | 0 | 0 | 0 |
| 2.25 | 0.02 | 4.16 | 0 | 0 | 0 | 0 | 0 | 0 | 0 | 0 | 0 | 0 | 0 | 0 | 0 | 0 | 0 | 0 | 0 | 0 | 0 | 0 | 0 | 0 | 0 | 0 | 0 | 0 |
| 2.35 | 0.23 | 4.23 | 0 | 0 | 0 | 0 | 0.02 | 0 | 0 | 0 | 0 | 0 | 0 | 0 | 0 | 0 | 0 | 0 | 0 | 0 | 0 | 0 | 0 | 0 | 0 | 0 | 0 | 0 |
| 2.45 | 0.89 | 3.37 | 0 | 0 | 0 | 0 | 0.12 | 0 | 0 | 0 | 0 | 0 | 0.01 | 0 | 0 | 0 | 0 | 0 | 0 | 0 | 0 | 0 | 0 | 0 | 0 | 0 | 0 | 0 |
| 2.55 | 1.53 | 2.55 | 0 | 0 | 0 | 0 | 0.44 | 0 | 0.24 | 0 | 0 | 0 | 0 | 0 | 0 | 0 | 0 | 0 | 0 | 0 | 0 | 0 | 0 | 0 | 0 | 0 | 0 | 0 |
| 2.65 | 1.87 | 2.12 | 0 | 0 | 0 | 0 | 0.97 | 0.07 | 0.43 | 0.11 | 0.32 | 0 | 0.02 | 0 | 0 | 0 | 0 | 0 | 0 | 0 | 0 | 0 | 0 | 0 | 0 | 0 | 0 | 0 |
| 2.75 | 2.39 | 1.49 | 0 | 0 | 0 | 0 | 1.66 | 0.07 | 1.11 | 0.51 | 0.91 | 0 | 0.06 | 0 | 0 | 0 | 0 | 0 | 0 | 0 | 0 | 0 | 0 | 0 | 0 | 0 | 0 | 0 |
| 2.85 | 2.62 | 1.04 | 0 | 0 | 0 | 0 | 2.20 | 0.26 | 1.43 | 0.61 | 2.25 | 0.09 | 0.19 | 0 | 0 | 0 | 0 | 0 | 0 | 0 | 0 | 0 | 0 | 0 | 0 | 0 | 0 | 0 |
| 2.95 | 2.10 | 0.90 | 0 | 0 | 0 | 0 | 2.57 | 0.24 | 1.93 | 1.67 | 2.22 | 0.09 | 0.37 | 0 | 0 | 0 | 0 | 0.04 | 0 | 0 | 0 | 0.01 | 0 | 0 | 0 | 0 | 0 | 0 |
| 3.05 | 1.57 | 0.71 | 0 | 0 | 0 | 0 | 2.54 | 0.50 | 1.91 | 2.15 | 2.81 | 0.25 | 0.62 | 0 | 0 | 0 | 0 | 0.07 | 0 | 0 | 0 | 0.02 | 0 | 0 | 0.03 | 0 | 0 | 0.01 |
| 3.15 | 1.01 | 0.50 | 0 | 0 | 0 | 0 | 2.29 | 0.67 | 1.63 | 2.36 | 3.71 | 0.46 | 0.77 | 0 | 0 | 0 | 0 | 0.40 | 0 | 0 | 0 | 0.13 | 0 | 0 | 0.17 | 0 | 0 | 0.03 |
| 3.25 | 0.55 | 0.56 | 0 | 0 | 0 | 0 | 2.13 | 0.97 | 1.67 | 3.10 | 4.00 | 0.29 | 1.26 | 0 | 0 | 0 | 0 | 0.74 | 0 | 0 | 0 | 0.41 | 0 | 0 | 0.41 | 0 | 0.13 | 0.09 |
| 3.35 | 0.36 | 0.48 | 0 | 0 | 0 | 0 | 1.82 | 0.87 | 2.28 | 2.81 | 2.94 | 0.62 | 1.55 | 0 | 0 | 0 | 0 | 1.74 | 0 | 0 | 0 | 0.80 | 0 | 0 | 0.67 | 0 | 0.38 | 0.24 |
| 3.45 | 0.37 | 0.47 | 0 | 0 | 0 | 0 | 1.73 | 1.08 | 1.94 | 3.17 | 2.46 | 0.87 | 1.84 | 0 | 0 | 0 | 0 | 2.50 | 0 | 0 | 0 | 1.52 | 0 | 0 | 1.38 | 0 | 0.75 | 0.60 |
| 3.55 | 0.39 | 0.49 | 0.01 | 0 | 0 | 0 | 1.47 | 0.69 | 2.01 | 3.44 | 3.47 | 1.37 | 2.13 | 0 | 0 | 0 | 0 | 3.32 | 0 | 0 | 0 | 2.56 | 0 | 0 | 2.03 | 0 | 1.30 | 0.92 |
| 3.65 | 0.48 | 0.47 | 0 | 0 | 0 | 0 | 1.32 | 0.97 | 3.17 | 4.87 | 3.64 | 1.26 | 2.07 | 0 | 0 | 0 | 0 | 3.20 | 0 | 0 | 0 | 3.09 | 0 | 0 | 2.63 | 0 | 2.18 | 1.29 |
| 3.75 | 0.54 | 0.51 | 0 | 0.01 | 0.01 | 0 | 1.17 | 1.13 | 1.65 | 5.49 | 3.40 | 2.45 | 2.00 | 0 | 0 | 0 | 0 | 3.52 | 0 | 0 | 0 | 3.21 | 0 | 0 | 3.12 | 0 | 2.83 | 1.67 |
| 3.85 | 0.58 | 0.63 | 0.01 | 0.02 | 0.01 | 0.01 | 1.03 | 1.38 | 1.51 | 5.86 | 3.74 | 2.83 | 1.86 | 0 | 0 | 0 | 0 | 3.52 | 0 | 0 | 0 | 3.46 | 0 | 0 | 3.03 | 0 | 3.34 | 1.82 |
| 3.95 | 0.61 | 0.70 | 0.02 | 0.03 | 0.02 | 0.02 | 0.93 | 1.19 | 0.99 | 5.10 | 3.16 | 3.40 | 1.93 | 0 | 0 | 0 | 0 | 3.07 | 0 | 0 | 0 | 3.21 | 0 | 0 | 2.93 | 0 | 3.64 | 1.99 |
| 4.05 | 0.65 | 0.79 | 0.05 | 0.06 | 0.05 | 0.03 | 0.86 | 1.22 | 0.28 | 4.08 | 1.74 | 3.38 | 1.67 | 0 | 0 | 0 | 0 | 2.67 | 0 | 0 | 0 | 2.82 | 0 | 0 | 2.92 | 0 | 3.46 | 2.11 |
| 4.15 | 0.70 | 0.88 | 0.08 | 0.11 | 0.13 | 0.02 | 0.81 | 0.74 | 0.40 | 3.98 | 1.70 | 2.53 | 1.46 | 0 | 0 | 0 | 0 | 2.55 | 0 | 0 | 0 | 2.48 | 0 | 0 | 3.13 | 0 | 3.34 | 2.07 |
| 4.25 | 0.73 | 0.98 | 0.17 | 0.24 | 0.20 | 0.06 | 0.76 | 0.99 | 0.13 | 2.43 | 0.98 | 2.17 | 1.41 | 0 | 0 | 0 | 0 | 2.48 | 0 | 0 | 0 | 2.04 | 0 | 0 | 2.32 | 0 | 2.80 | 1.97 |
| 4.35 | 0.79 | 1.01 | 0.26 | 0.31 | 0.32 | 0.13 | 0.77 | 0.92 | 0.16 | 1.95 | 0.98 | 1.72 | 1.18 | 0 | 0 | 0 | 0 | 2.13 | 0 | 0 | 0 | 1.85 | 0 | 0 | 2.41 | 0 | 2.75 | 1.78 |
| 4.45 | 0.81 | 1.13 | 0.41 | 0.44 | 0.43 | 0.20 | 0.76 | 0.72 | 0.08 | 1.69 | 0.74 | 1.03 | 1.09 | 0 | 0 | 0 | 0 | 2.01 | 0 | 0 | 0 | 1.59 | 0 | 0 | 1.99 | 0 | 2.55 | 1.75 |
| 4.55 | 0.81 | 1.39 | 0.53 | 0.66 | 0.59 | 0.37 | 0.79 | 0.94 | 0.11 | 1.24 | 0.60 | 0.74 | 1.01 | 0 | 0 | 0 | 0 | 1.65 | 0 | 0 | 0 | 1.45 | 0 | 0 | 1.89 | 0 | 2.17 | 1.45 |
| 4.65 | 0.85 | 1.34 | 0.65 | 0.79 | 0.87 | 0.48 | 0.83 | 0.83 | 0.07 | 0.91 | 0.32 | 0.41 | 0.87 | 0 | 0 | 0 | 0 | 1.26 | 0 | 0 | 0 | 1.33 | 0 | 0 | 1.69 | 0 | 2.02 | 1.26 |
| 4.75 | 0.86 | 1.40 | 0.92 | 1.06 | 1.01 | 0.66 | 0.82 | 0.86 | 0.07 | 0.97 | 0.24 | 0.48 | 0.82 | 0 | 0 | 0 | 0 | 1.21 | 0 | 0 | 0 | 1.08 | 0 | 0 | 1.34 | 0 | 1.67 | 1.07 |
| 4.85 | 0.88 | 1.42 | 1.09 | 1.30 | 1.11 | 0.83 | 0.92 | 0.91 | 0.07 | 0.55 | 0.13 | 0.23 | 0.65 | 0 | 0 | 0 | 0 | 1.08 | 0 | 0 | 0 | 0.82 | 0 | 0 | 1.16 | 0 | 1.48 | 0.93 |
| 4.95 | 0.95 | 1.35 | 1.22 | 1.38 | 1.27 | 1.01 | 0.97 | 0.84 | 0.16 | 0.47 | 0.16 | 0.42 | 0.67 | 0 | 0 | 0 | 0 | 0.77 | 0 | 0 | 0 | 0.83 | 0 | 0 | 0.95 | 0 | 1.10 | 0.85 |
| 5.05 | 0.91 | 1.25 | 1.13 | 1.52 | 1.27 | 1.21 | 1.02 | 1.07 | 0.09 | 0.41 | 0.12 | 0.15 | 0.58 | 0 | 0 | 0 | 0 | 0.83 | 0 | 0 | 0 | 0.65 | 0 | 0 | 0.86 | 0 | 0.80 | 0.69 |
| 5.15 | 0.94 | 1.19 | 1.32 | 1.52 | 1.44 | 1.41 | 1.07 | 0.96 | 0.09 | 0.32 | 0.12 | 0.25 | 0.61 | 0 | 0 | 0 | 0.04 | 0.62 | 0.04 | 0.04 | 0.02 | 0.56 | 0 | 0 | 0.63 | 0 | 0.67 | 0.59 |
| 5.25 | 0.99 | 1.12 | 1.47 | 1.61 | 1.42 | 1.52 | 1.08 | 1.02 | 0.06 | 0.13 | 0.14 | 0.08 | 0.55 | 0 | 0.04 | 0 | 0.04 | 0.59 | 0.17 | 0.04 | 0 | 0.46 | 0 | 0.08 | 0.58 | 0 | 0.54 | 0.52 |
| 5.35 | 0.96 | 1.02 | 1.48 | 1.54 | 1.51 | 1.61 | 1.09 | 1.15 | 0.05 | 0.16 | 0.08 | 0.20 | 0.54 | 0 | 0.20 | 0 | 0.16 | 0.54 | 0.28 | 0.16 | 0.04 | 0.38 | 0 | 0.08 | 0.44 | 0 | 0.46 | 0.47 |
| 5.45 | 1.02 | 0.90 | 1.47 | 1.45 | 1.30 | 1.52 | 1.09 | 1.00 | 0.05 | 0.25 | 0.08 | 0.09 | 0.61 | 0 | 0.16 | 0.08 | 0.19 | 0.46 | 0.31 | 0.27 | 0.12 | 0.34 | 0 | 0.15 | 0.42 | 0 | 0.31 | 0.46 |
| 5.55 | 1.06 | 0.88 | 1.35 | 1.50 | 1.34 | 1.58 | 1.09 | 1.05 | 0.17 | 0.07 | 0.08 | 0.14 | 0.61 | 0 | 0.30 | 0.15 | 0.26 | 0.39 | 0.56 | 0.41 | 0.22 | 0.24 | 0 | 0.19 | 0.33 | 0 | 0.28 | 0.49 |
| 5.65 | 1.09 | 0.81 | 1.36 | 1.42 | 1.27 | 1.54 | 1.01 | 1.03 | 0.07 | 0.06 | 0.10 | 0.13 | 0.60 | 0 | 0.58 | 0.22 | 0.47 | 0.33 | 0.90 | 0.72 | 0.41 | 0.19 | 0 | 0.51 | 0.21 | 0 | 0.21 | 0.52 |
| 5.75 | 1.12 | 0.81 | 1.44 | 1.35 | 1.31 | 1.45 | 0.99 | 0.71 | 0.05 | 0.07 | 0.16 | 0.15 | 0.69 | 0 | 1.22 | 0.21 | 1.08 | 0.33 | 1.75 | 1.18 | 0.87 | 0.17 | 0 | 0.59 | 0.22 | 0.10 | 0.15 | 0.61 |
| 5.85 | 1.18 | 0.80 | 1.36 | 1.28 | 1.23 | 1.46 | 0.94 | 0.94 | 0.04 | 0.20 | 0.09 | 0.10 | 0.78 | 0 | 1.52 | 0.88 | 1.48 | 0.26 | 2.26 | 1.79 | 1.60 | 0.12 | 0 | 1.62 | 0.15 | 0.10 | 0.12 | 0.62 |
| 5.95 | 1.20 | 0.83 | 1.30 | 1.19 | 1.29 | 1.47 | 0.94 | 1.00 | 0.13 | 0.06 | 0.09 | 0.12 | 0.92 | 0 | 1.53 | 0.39 | 2.44 | 0.28 | 2.54 | 2.37 | 2.41 | 0.13 | 0 | 3.23 | 0.18 | 0.23 | 0.09 | 0.71 |

At 1475 K:

| r (Å) | O–O | O–Na | O–P | O–V | O–As | O–Nb | O–Cs | Na–Na | Na–P | Na–V | Na–As | Na–Nb | Na–Cs | P–P | P–V | P–As | P–Nb | P–Cs | V–V | V–As | V–Nb | V–Cs | As–As | As–Nb | As–Cs | Nb–Nb | Nb–Cs | Cs–Cs |
| --- | --- | --- | --- | --- | --- | --- | --- | --- | --- | --- | --- | --- | --- | --- | --- | --- | --- | --- | --- | --- | --- | --- | --- | --- | --- | --- | --- | --- |
| 1.35 | 0 | 0 | 0.06 | 0 | 0 | 0 | 0 | 0 | 0 | 0 | 0 | 0 | 0 | 0 | 0 | 0 | 0 | 0 | 0 | 0 | 0 | 0 | 0 | 0 | 0 | 0 | 0 | 0 |
| 1.45 | 0 | 0 | 9.72 | 0 | 0 | 0 | 0 | 0 | 0 | 0 | 0 | 0 | 0 | 0 | 0 | 0 | 0 | 0 | 0 | 0 | 0 | 0 | 0 | 0 | 0 | 0 | 0 | 0 |
| 1.55 | 0 | 0 | 44.42 | 1.16 | 2.76 | 0 | 0 | 0 | 0 | 0 | 0 | 0 | 0 | 0 | 0 | 0 | 0 | 0 | 0 | 0 | 0 | 0 | 0 | 0 | 0 | 0 | 0 | 0 |
| 1.65 | 0 | 0 | 14.78 | 17.75 | 24.21 | 0.34 | 0 | 0 | 0 | 0 | 0 | 0 | 0 | 0 | 0 | 0 | 0 | 0 | 0 | 0 | 0 | 0 | 0 | 0 | 0 | 0 | 0 | 0 |
| 1.75 | 0 | 0.01 | 0.95 | 26.72 | 24.42 | 9.28 | 0 | 0 | 0 | 0 | 0 | 0 | 0 | 0 | 0 | 0 | 0 | 0 | 0 | 0 | 0 | 0 | 0 | 0 | 0 | 0 | 0 | 0 |
| 1.85 | 0 | 0.21 | 0 | 9.50 | 5.84 | 24.10 | 0 | 0 | 0 | 0 | 0 | 0 | 0 | 0 | 0 | 0 | 0 | 0 | 0 | 0 | 0 | 0 | 0 | 0 | 0 | 0 | 0 | 0 |
| 1.95 | 0 | 0.85 | 0 | 1.17 | 0.74 | 13.01 | 0 | 0 | 0 | 0 | 0 | 0 | 0 | 0 | 0 | 0 | 0 | 0 | 0 | 0 | 0 | 0 | 0 | 0 | 0 | 0 | 0 | 0 |
| 2.05 | 0 | 2.35 | 0 | 0.08 | 0.05 | 2.00 | 0 | 0 | 0 | 0 | 0 | 0 | 0 | 0 | 0 | 0 | 0 | 0 | 0 | 0 | 0 | 0 | 0 | 0 | 0 | 0 | 0 | 0 |
| 2.15 | 0 | 3.45 | 0 | 0 | 0 | 0.10 | 0 | 0 | 0 | 0 | 0 | 0 | 0 | 0 | 0 | 0 | 0 | 0 | 0 | 0 | 0 | 0 | 0 | 0 | 0 | 0 | 0 | 0 |
| 2.25 | 0.03 | 4.12 | 0 | 0 | 0 | 0.02 | 0.01 | 0 | 0 | 0 | 0 | 0 | 0 | 0 | 0 | 0 | 0 | 0 | 0 | 0 | 0 | 0 | 0 | 0 | 0 | 0 | 0 | 0 |
| 2.35 | 0.30 | 3.57 | 0 | 0 | 0 | 0.01 | 0.05 | 0.21 | 0 | 0 | 0 | 0 | 0 | 0 | 0 | 0 | 0 | 0 | 0 | 0 | 0 | 0 | 0 | 0 | 0 | 0 | 0 | 0 |
| 2.45 | 1.04 | 2.89 | 0 | 0 | 0 | 0 | 0.25 | 0.38 | 0.28 | 0.07 | 0 | 0 | 0.01 | 0 | 0 | 0 | 0 | 0 | 0 | 0 | 0 | 0 | 0 | 0 | 0 | 0 | 0 | 0 |
| 2.55 | 1.70 | 2.46 | 0 | 0 | 0 | 0 | 0.71 | 0.26 | 1.18 | 0.33 | 0.13 | 0 | 0.02 | 0 | 0 | 0 | 0 | 0 | 0 | 0 | 0 | 0 | 0 | 0 | 0 | 0 | 0 | 0 |
| 2.65 | 2.12 | 1.61 | 0 | 0 | 0 | 0 | 1.35 | 0.57 | 2.18 | 0.36 | 0.85 | 0.12 | 0.05 | 0 | 0 | 0 | 0 | 0 | 0 | 0 | 0 | 0 | 0 | 0 | 0 | 0 | 0 | 0 |
| 2.75 | 2.52 | 1.40 | 0 | 0 | 0 | 0 | 1.91 | 0.90 | 2.24 | 1.13 | 2.59 | 0.45 | 0.14 | 0 | 0 | 0 | 0 | 0 | 0 | 0 | 0 | 0 | 0 | 0 | 0 | 0 | 0 | 0 |
| 2.85 | 2.67 | 1.17 | 0 | 0 | 0 | 0 | 2.22 | 1.61 | 5.34 | 1.85 | 2.73 | 0.68 | 0.22 | 0 | 0 | 0 | 0 | 0 | 0 | 0 | 0 | 0 | 0 | 0 | 0 | 0 | 0 | 0 |
| 2.95 | 2.31 | 0.95 | 0 | 0 | 0 | 0 | 2.37 | 1.56 | 4.23 | 2.53 | 3.22 | 1.03 | 0.36 | 0 | 0 | 0 | 0 | 0.06 | 0 | 0 | 0 | 0.01 | 0 | 0 | 0 | 0 | 0 | 0 |
| 3.05 | 1.65 | 0.81 | 0 | 0 | 0 | 0 | 2.27 | 1.34 | 3.92 | 2.92 | 4.21 | 1.83 | 0.67 | 0 | 0 | 0 | 0 | 0.20 | 0 | 0 | 0 | 0.13 | 0 | 0 | 0.13 | 0 | 0.04 | 0.01 |
| 3.15 | 1.07 | 0.80 | 0 | 0 | 0 | 0 | 2.12 | 1.66 | 3.76 | 2.92 | 2.66 | 1.59 | 0.81 | 0 | 0 | 0 | 0 | 0.57 | 0 | 0 | 0 | 0.31 | 0 | 0 | 0.46 | 0 | 0.10 | 0.08 |
| 3.25 | 0.63 | 0.66 | 0 | 0 | 0 | 0 | 1.89 | 1.77 | 2.74 | 2.34 | 4.36 | 2.50 | 1.01 | 0 | 0 | 0 | 0 | 1.27 | 0 | 0 | 0 | 0.62 | 0 | 0 | 0.79 | 0 | 0.31 | 0.18 |
| 3.35 | 0.39 | 0.65 | 0 | 0 | 0 | 0 | 1.66 | 1.92 | 3.03 | 1.86 | 4.03 | 2.09 | 1.21 | 0 | 0 | 0 | 0 | 1.52 | 0 | 0 | 0 | 1.14 | 0 | 0 | 1.03 | 0 | 0.54 | 0.42 |
| 3.45 | 0.33 | 0.66 | 0 | 0 | 0.01 | 0.01 | 1.48 | 1.28 | 3.21 | 2.07 | 3.29 | 2.61 | 1.34 | 0 | 0 | 0 | 0 | 2.40 | 0 | 0 | 0 | 1.89 | 0 | 0 | 1.54 | 0 | 1.14 | 0.60 |
| 3.55 | 0.34 | 0.63 | 0.01 | 0 | 0 | 0.01 | 1.31 | 1.36 | 2.97 | 2.50 | 2.23 | 2.39 | 1.48 | 0 | 0 | 0 | 0 | 2.43 | 0 | 0 | 0 | 2.57 | 0 | 0 | 2.20 | 0 | 1.79 | 0.94 |
| 3.65 | 0.35 | 0.72 | 0.01 | 0 | 0 | 0.02 | 1.19 | 1.58 | 2.17 | 2.46 | 3.90 | 3.07 | 1.41 | 0 | 0 | 0 | 0 | 2.97 | 0 | 0 | 0 | 3.11 | 0 | 0 | 2.58 | 0 | 2.28 | 1.15 |
| 3.75 | 0.41 | 0.79 | 0.02 | 0.02 | 0.03 | 0.02 | 1.05 | 1.37 | 1.58 | 2.30 | 2.79 | 2.97 | 1.58 | 0 | 0 | 0 | 0 | 3.00 | 0 | 0 | 0 | 2.93 | 0 | 0 | 2.62 | 0 | 2.74 | 1.46 |
| 3.85 | 0.46 | 0.86 | 0.07 | 0.02 | 0.01 | 0.03 | 0.97 | 0.88 | 1.33 | 2.52 | 2.29 | 3.18 | 1.48 | 0 | 0 | 0 | 0 | 2.90 | 0 | 0 | 0 | 2.83 | 0 | 0 | 2.60 | 0 | 2.76 | 1.55 |
| 3.95 | 0.54 | 0.93 | 0.03 | 0.03 | 0.01 | 0.05 | 0.88 | 1.42 | 1.15 | 1.86 | 2.24 | 2.67 | 1.55 | 0 | 0 | 0 | 0 | 2.70 | 0 | 0 | 0.04 | 2.70 | 0 | 0 | 2.79 | 0 | 2.69 | 1.63 |
| 4.05 | 0.61 | 0.89 | 0.08 | 0.09 | 0.10 | 0.07 | 0.87 | 0.97 | 0.83 | 1.17 | 1.40 | 2.34 | 1.35 | 0 | 0 | 0 | 0 | 2.89 | 0 | 0 | 0 | 2.52 | 0 | 0 | 2.68 | 0 | 2.72 | 1.79 |
| 4.15 | 0.67 | 1.06 | 0.14 | 0.09 | 0.12 | 0.09 | 0.86 | 0.89 | 0.59 | 1.24 | 1.53 | 1.96 | 1.39 | 0 | 0 | 0 | 0 | 2.40 | 0 | 0 | 0 | 2.44 | 0 | 0 | 2.53 | 0 | 2.56 | 1.72 |
| 4.25 | 0.70 | 1.17 | 0.18 | 0.15 | 0.19 | 0.16 | 0.81 | 1.04 | 0.52 | 0.78 | 0.95 | 1.62 | 1.39 | 0 | 0 | 0 | 0 | 2.10 | 0 | 0 | 0 | 2.32 | 0 | 0 | 2.26 | 0 | 2.43 | 1.62 |
| 4.35 | 0.74 | 1.22 | 0.23 | 0.21 | 0.29 | 0.22 | 0.82 | 0.72 | 0.68 | 0.59 | 0.72 | 1.19 | 1.31 | 0 | 0 | 0 | 0 | 1.92 | 0 | 0 | 0 | 2.11 | 0 | 0 | 2.21 | 0 | 2.47 | 1.51 |
| 4.45 | 0.75 | 1.16 | 0.37 | 0.33 | 0.45 | 0.26 | 0.83 | 0.66 | 0.34 | 0.54 | 0.91 | 0.84 | 1.19 | 0 | 0 | 0 | 0 | 1.75 | 0 | 0 | 0 | 2.02 | 0 | 0 | 1.97 | 0.06 | 2.26 | 1.52 |
| 4.55 | 0.76 | 1.31 | 0.52 | 0.42 | 0.42 | 0.40 | 0.84 | 0.88 | 0.50 | 0.49 | 0.62 | 0.84 | 1.04 | 0 | 0 | 0 | 0 | 1.55 | 0 | 0 | 0.03 | 1.81 | 0 | 0 | 1.75 | 0 | 1.99 | 1.35 |
| 4.65 | 0.77 | 1.28 | 0.73 | 0.45 | 0.60 | 0.47 | 0.91 | 1.05 | 0.31 | 0.35 | 0.51 | 0.69 | 1.03 | 0 | 0 | 0 | 0 | 1.27 | 0 | 0 | 0 | 1.53 | 0 | 0 | 1.54 | 0 | 1.73 | 1.31 |
| 4.75 | 0.80 | 1.26 | 0.80 | 0.61 | 0.73 | 0.58 | 0.97 | 0.53 | 0.26 | 0.36 | 0.53 | 0.60 | 0.99 | 0 | 0 | 0 | 0.06 | 1.03 | 0 | 0 | 0.06 | 1.40 | 0 | 0 | 1.16 | 0 | 1.69 | 1.24 |
| 4.85 | 0.84 | 1.27 | 0.87 | 0.78 | 0.89 | 0.66 | 1.00 | 0.53 | 0.18 | 0.38 | 0.51 | 0.51 | 1.01 | 0 | 0 | 0 | 0 | 0.98 | 0 | 0 | 0 | 1.00 | 0 | 0.16 | 1.19 | 0 | 1.25 | 1.13 |
| 4.95 | 0.84 | 1.08 | 1.12 | 0.91 | 1.05 | 0.82 | 1.04 | 0.76 | 0.28 | 0.42 | 0.45 | 0.71 | 0.88 | 0 | 0 | 0.10 | 0.05 | 0.75 | 0.05 | 0 | 0.08 | 0.93 | 0 | 0.05 | 0.72 | 0 | 1.02 | 1.07 |
| 5.05 | 0.89 | 1.05 | 1.07 | 0.97 | 1.02 | 1.03 | 1.14 | 0.49 | 0.23 | 0.42 | 0.63 | 0.33 | 0.99 | 0 | 0 | 0.30 | 0.05 | 0.58 | 0 | 0.05 | 0.05 | 0.72 | 0 | 0.05 | 0.74 | 0.05 | 0.83 | 0.95 |
| 5.15 | 0.93 | 0.95 | 1.17 | 1.12 | 1.33 | 1.07 | 1.16 | 0.88 | 0.29 | 0.23 | 0.55 | 0.42 | 0.89 | 0 | 0.05 | 0.48 | 0.39 | 0.57 | 0.10 | 0.15 | 0.29 | 0.68 | 0 | 0.14 | 0.62 | 0.10 | 0.78 | 0.93 |
| 5.25 | 0.97 | 0.97 | 1.17 | 1.24 | 1.32 | 1.28 | 1.16 | 0.43 | 0.34 | 0.51 | 0.31 | 0.56 | 0.85 | 0 | 0.18 | 0.09 | 0.14 | 0.56 | 0.14 | 0.28 | 0.23 | 0.65 | 0 | 0.23 | 0.54 | 0 | 0.64 | 0.86 |
| 5.35 | 0.99 | 0.86 | 1.38 | 1.35 | 1.34 | 1.26 | 1.14 | 0.52 | 0.18 | 0.36 | 0.59 | 0.51 | 0.96 | 0 | 0.22 | 0.36 | 0.18 | 0.45 | 0.27 | 0.31 | 0.25 | 0.60 | 0 | 0.31 | 0.52 | 0.31 | 0.66 | 0.84 |
| 5.45 | 0.98 | 0.83 | 1.35 | 1.38 | 1.33 | 1.37 | 1.12 | 0.76 | 0.37 | 0.43 | 0.34 | 0.42 | 0.86 | 0 | 0.47 | 1.03 | 0.90 | 0.54 | 0.17 | 0.78 | 0.36 | 0.48 | 0 | 0.47 | 0.56 | 0.21 | 0.56 | 0.77 |
| 5.55 | 1.04 | 0.85 | 1.47 | 1.39 | 1.50 | 1.31 | 1.07 | 0.64 | 0.64 | 0.39 | 0.47 | 0.54 | 0.87 | 0 | 0.50 | 0.83 | 0.78 | 0.46 | 0.50 | 0.91 | 0.56 | 0.42 | 0 | 0.91 | 0.44 | 0.29 | 0.51 | 0.69 |
| 5.65 | 1.05 | 0.81 | 1.26 | 1.39 | 1.32 | 1.50 | 1.04 | 0.85 | 0.64 | 0.44 | 0.69 | 0.53 | 0.92 | 0 | 0.60 | 1.20 | 1.48 | 0.50 | 0.56 | 1.00 | 0.56 | 0.43 | 0 | 1.04 | 0.44 | 0.36 | 0.40 | 0.75 |
| 5.75 | 1.10 | 0.80 | 1.28 | 1.39 | 1.39 | 1.39 | 1.00 | 0.53 | 0.41 | 0.50 | 0.51 | 0.82 | 0.90 | 0 | 0.73 | 1.16 | 1.47 | 0.42 | 1.08 | 1.24 | 0.70 | 0.40 | 0 | 1.04 | 0.39 | 0.58 | 0.34 | 0.76 |
| 5.85 | 1.14 | 0.75 | 1.28 | 1.52 | 1.34 | 1.47 | 0.96 | 0.78 | 0.47 | 0.50 | 0.42 | 0.49 | 0.87 | 0 | 0.94 | 1.72 | 1.71 | 0.34 | 0.97 | 1.08 | 1.29 | 0.37 | 0 | 1.91 | 0.40 | 0.67 | 0.43 | 0.78 |
| 5.95 | 1.17 | 0.73 | 1.36 | 1.45 | 1.35 | 1.50 | 0.93 | 1.14 | 0.65 | 0.50 | 0.65 | 0.61 | 0.94 | 0 | 1.37 | 2.59 | 2.49 | 0.42 | 1.77 | 1.62 | 1.39 | 0.43 | 0 | 1.94 | 0.44 | 0.76 | 0.37 | 0.77 |

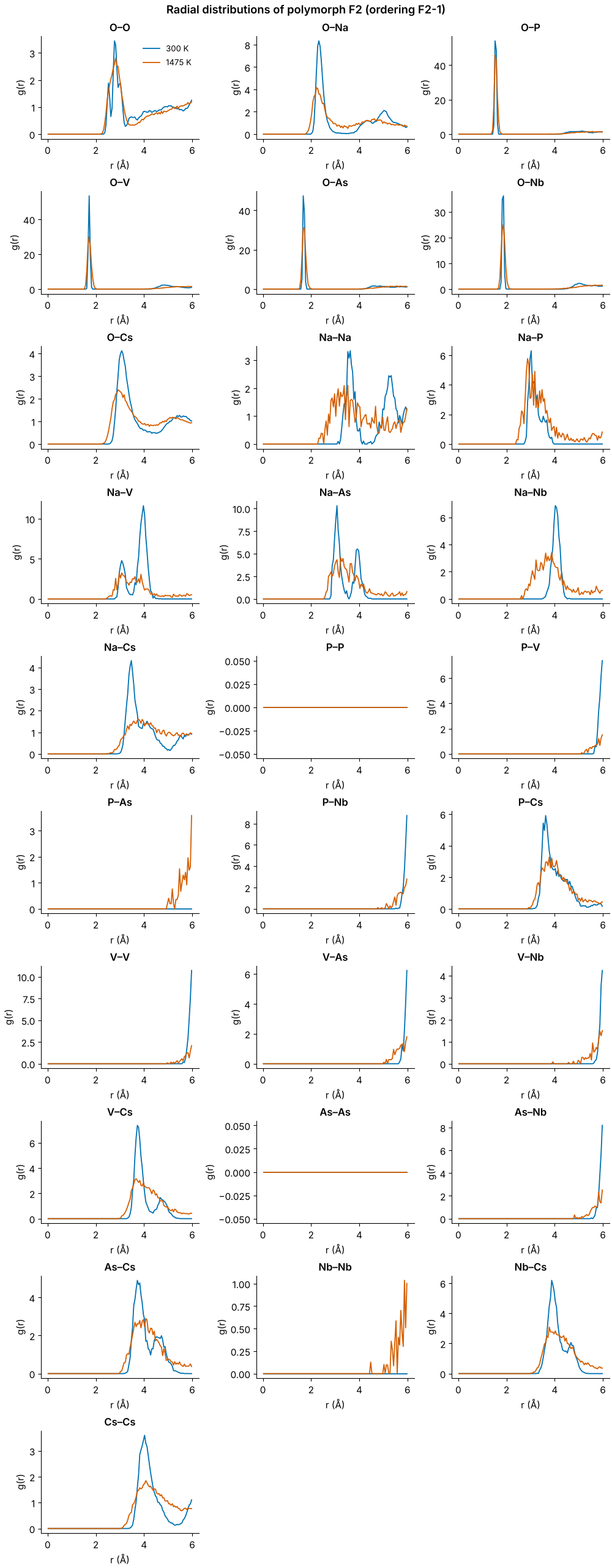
The radial distribution of each pair of elements in polymorph F2 (ordering F2-1), at 300 and 1475 K.

The number of neighbours is the integral of 4πr²ρ g(r) out to the minimum after the first peak, on the finer steps. A peak under 0.8 doesn't count, and a pair is left out unless g(r), smoothed, then falls to under 1 and under 0.6 of the peak within the range gathered.

| T (K) | Pair | Peak (Å) | Height | Minimum (Å) | Of the second round the first | Of the first round the second |
| --- | --- | --- | --- | --- | --- | --- |
| 300 | O–O | 2.78 | 3.4 | 3.30 | 3.12 | 3.12 |
| 600 | O–O | 2.78 | 2.9 | 3.35 | 3.18 | 3.18 |
| 900 | O–O | 2.83 | 2.7 | 3.40 | 3.21 | 3.21 |
| 1175 | O–O | 2.83 | 2.6 | 3.45 | 3.23 | 3.23 |
| 1475 | O–O | 2.83 | 2.8 | 3.55 | 3.24 | 3.24 |
| 300 | O–Na | 2.33 | 8.3 | 3.50 | 0.62 | 4.93 |
| 600 | O–Na | 2.33 | 6.0 | 3.50 | 0.61 | 4.86 |
| 900 | O–Na | 2.27 | 5.2 | 3.55 | 0.61 | 4.89 |
| 1175 | O–Na | 2.23 | 4.5 | 3.60 | 0.60 | 4.76 |
| 1475 | O–Na | 2.23 | 4.2 | 3.55 | 0.54 | 4.33 |
| 300 | O–P | 1.53 | 54.1 | 1.85 | 0.17 | 4.00 |
| 600 | O–P | 1.58 | 52.4 | 1.85 | 0.17 | 4.00 |
| 900 | O–P | 1.58 | 43.8 | 1.90 | 0.17 | 4.00 |
| 1175 | O–P | 1.53 | 40.0 | 2.00 | 0.17 | 4.00 |
| 1475 | O–P | 1.53 | 45.9 | 1.95 | 0.17 | 4.00 |
| 300 | O–V | 1.73 | 53.5 | 2.00 | 0.33 | 4.00 |
| 600 | O–V | 1.73 | 40.3 | 2.10 | 0.33 | 4.00 |
| 900 | O–V | 1.73 | 34.0 | 2.10 | 0.33 | 4.00 |
| 1175 | O–V | 1.73 | 31.0 | 2.20 | 0.33 | 4.00 |
| 1475 | O–V | 1.73 | 29.9 | 2.25 | 0.33 | 4.00 |
| 300 | O–As | 1.68 | 47.4 | 2.00 | 0.17 | 4.00 |
| 600 | O–As | 1.68 | 37.7 | 2.05 | 0.17 | 4.00 |
| 900 | O–As | 1.68 | 36.9 | 2.10 | 0.17 | 4.00 |
| 1175 | O–As | 1.68 | 31.3 | 2.10 | 0.17 | 4.00 |
| 1475 | O–As | 1.68 | 31.2 | 2.20 | 0.17 | 4.00 |
| 300 | O–Nb | 1.88 | 36.2 | 2.15 | 0.33 | 4.00 |
| 600 | O–Nb | 1.88 | 30.2 | 2.25 | 0.33 | 4.00 |
| 900 | O–Nb | 1.88 | 27.7 | 2.25 | 0.33 | 4.00 |
| 1175 | O–Nb | 1.88 | 25.4 | 2.35 | 0.33 | 4.00 |
| 1475 | O–Nb | 1.88 | 25.2 | 2.50 | 0.33 | 4.00 |
| 300 | O–Cs | 3.08 | 4.1 | 4.55 | 5.91 | 9.45 |
| 600 | O–Cs | 3.08 | 3.3 | 4.45 | 5.65 | 9.04 |
| 900 | O–Cs | 3.03 | 3.0 | 4.40 | 5.39 | 8.62 |
| 1175 | O–Cs | 3.03 | 2.6 | 4.40 | 5.07 | 8.11 |
| 1475 | O–Cs | 2.93 | 2.4 | 4.35 | 4.32 | 6.91 |
| 300 | Na–Na | 3.62 | 3.3 | 4.35 | 0.67 | 0.67 |
| 600 | Na–Na | 3.68 | 2.2 | 4.45 | 0.67 | 0.67 |
| 900 | Na–Na | 3.88 | 1.8 | 4.60 | 0.73 | 0.73 |
| 1475 | Na–Na | 3.38 | 2.1 | 4.85 | 1.04 | 1.04 |
| 300 | Na–P | 3.03 | 6.3 | 4.10 | 0.33 | 1.00 |
| 1475 | Na–P | 2.88 | 5.8 | 4.85 | 0.49 | 1.47 |
| 300 | Na–V | 3.08 | 4.8 | 3.50 | 0.35 | 0.53 |
| 900 | Na–V | 3.98 | 6.8 | 5.55 | 2.00 | 3.00 |
| 1175 | Na–V | 3.88 | 5.9 | 5.65 | 1.95 | 2.93 |
| 300 | Na–As | 3.08 | 10.3 | 3.60 | 0.34 | 1.01 |
| 300 | Na–Nb | 4.03 | 6.9 | 4.80 | 1.00 | 1.50 |
| 600 | Na–Nb | 3.98 | 5.2 | 4.95 | 1.00 | 1.50 |
| 900 | Na–Nb | 3.98 | 4.6 | 5.40 | 1.00 | 1.50 |
| 1175 | Na–Nb | 3.93 | 3.7 | 5.30 | 0.97 | 1.45 |
| 1475 | Na–Nb | 3.88 | 3.4 | 5.15 | 1.11 | 1.66 |
| 300 | Na–Cs | 3.48 | 4.3 | 5.05 | 7.46 | 1.49 |
| 600 | Na–Cs | 3.58 | 3.1 | 5.00 | 7.31 | 1.46 |
| 900 | Na–Cs | 3.43 | 2.5 | 5.05 | 7.29 | 1.46 |
| 1175 | Na–Cs | 3.62 | 2.3 | 5.40 | 7.89 | 1.58 |
| 1475 | Na–Cs | 3.78 | 1.6 | 5.25 | 6.73 | 1.35 |
| 300 | P–Cs | 3.62 | 5.9 | 5.40 | 12.03 | 0.80 |
| 600 | P–Cs | 3.58 | 4.6 | 5.75 | 12.48 | 0.83 |
| 300 | V–Cs | 3.73 | 7.4 | 4.35 | 7.59 | 1.01 |
| 1475 | V–Cs | 3.68 | 3.2 | 5.85 | 10.73 | 1.43 |
| 1475 | As–Cs | 4.08 | 2.9 | 5.80 | 10.24 | 0.68 |
| 300 | Nb–Cs | 3.88 | 6.2 | 5.55 | 12.50 | 1.67 |
| 1475 | Nb–Cs | 3.78 | 3.1 | 5.75 | 10.62 | 1.42 |
| 300 | Cs–Cs | 4.03 | 3.6 | 5.35 | 8.17 | 8.17 |
| 600 | Cs–Cs | 4.03 | 2.9 | 5.40 | 8.16 | 8.16 |
| 900 | Cs–Cs | 4.08 | 2.6 | 5.40 | 8.04 | 8.04 |
| 1175 | Cs–Cs | 4.08 | 2.1 | 5.45 | 7.93 | 7.93 |
| 1475 | Cs–Cs | 4.08 | 1.8 | 5.60 | 7.86 | 7.86 |

#### Vibrational spectra

Each element's spectrum is the power of the Fourier transform of its velocities, in overlapping windows of 4 ps, with the frequencies corrected for the time step. For comparison the 1152 harmonic modes of the same box were found at 0 K by finite displacements, up to 30.8 THz, and none is imaginary beyond 0.3i THz. The difference between the two is from expansion and anharmonic motion.

The spectrum of O in 1/THz, smoothed by a Gaussian of σ = 0.30 THz, up to 35.2 THz and without the empty rows:

| THz | Harmonic | 300 K | 600 K | 900 K | 1175 K | 1475 K |
| --- | --- | --- | --- | --- | --- | --- |
| 0.25 | 0.002 | 0.005 | 0.006 | 0.011 | 0.020 | 0.034 |
| 0.75 | 0.014 | 0.019 | 0.023 | 0.031 | 0.042 | 0.059 |
| 1.25 | 0.032 | 0.036 | 0.042 | 0.051 | 0.060 | 0.073 |
| 1.75 | 0.048 | 0.048 | 0.057 | 0.068 | 0.073 | 0.079 |
| 2.25 | 0.047 | 0.059 | 0.072 | 0.083 | 0.083 | 0.083 |
| 2.75 | 0.065 | 0.083 | 0.095 | 0.102 | 0.092 | 0.084 |
| 3.25 | 0.105 | 0.111 | 0.115 | 0.109 | 0.092 | 0.078 |
| 3.75 | 0.137 | 0.122 | 0.111 | 0.096 | 0.078 | 0.068 |
| 4.25 | 0.133 | 0.106 | 0.087 | 0.072 | 0.059 | 0.055 |
| 4.75 | 0.084 | 0.070 | 0.058 | 0.048 | 0.042 | 0.041 |
| 5.25 | 0.045 | 0.039 | 0.034 | 0.031 | 0.030 | 0.030 |
| 5.75 | 0.022 | 0.021 | 0.022 | 0.022 | 0.022 | 0.023 |
| 6.25 | 0.009 | 0.014 | 0.016 | 0.017 | 0.017 | 0.019 |
| 6.75 | 0.006 | 0.011 | 0.013 | 0.015 | 0.015 | 0.018 |
| 7.25 | 0.006 | 0.009 | 0.012 | 0.014 | 0.016 | 0.020 |
| 7.75 | 0.006 | 0.011 | 0.016 | 0.019 | 0.022 | 0.029 |
| 8.25 | 0.043 | 0.040 | 0.047 | 0.046 | 0.047 | 0.049 |
| 8.75 | 0.107 | 0.092 | 0.102 | 0.091 | 0.086 | 0.080 |
| 9.25 | 0.097 | 0.094 | 0.107 | 0.102 | 0.100 | 0.092 |
| 9.75 | 0.093 | 0.085 | 0.083 | 0.084 | 0.084 | 0.082 |
| 10.25 | 0.066 | 0.062 | 0.064 | 0.068 | 0.068 | 0.072 |
| 10.75 | 0.058 | 0.056 | 0.068 | 0.069 | 0.066 | 0.065 |
| 11.25 | 0.060 | 0.058 | 0.059 | 0.056 | 0.055 | 0.052 |
| 11.75 | 0.051 | 0.051 | 0.050 | 0.051 | 0.052 | 0.045 |
| 12.25 | 0.042 | 0.051 | 0.047 | 0.042 | 0.039 | 0.034 |
| 12.75 | 0.033 | 0.028 | 0.021 | 0.019 | 0.018 | 0.019 |
| 13.25 | 0.005 | 0.007 | 0.007 | 0.008 | 0.010 | 0.011 |
| 13.75 | 0.000 | 0.002 | 0.004 | 0.005 | 0.006 | 0.008 |
| 14.25 | 0.000 | 0.001 | 0.003 | 0.004 | 0.005 | 0.006 |
| 14.75 | 0.000 | 0.001 | 0.002 | 0.003 | 0.004 | 0.005 |
| 15.25 | 0.000 | 0.001 | 0.002 | 0.003 | 0.004 | 0.006 |
| 15.75 | 0.000 | 0.002 | 0.004 | 0.005 | 0.007 | 0.008 |
| 16.25 | 0.007 | 0.016 | 0.014 | 0.014 | 0.018 | 0.015 |
| 16.75 | 0.034 | 0.042 | 0.029 | 0.025 | 0.024 | 0.019 |
| 17.25 | 0.022 | 0.022 | 0.016 | 0.013 | 0.011 | 0.012 |
| 17.75 | 0.002 | 0.003 | 0.004 | 0.004 | 0.005 | 0.007 |
| 18.25 | 0.000 | 0.001 | 0.002 | 0.003 | 0.004 | 0.005 |
| 18.75 | 0.000 | 0.001 | 0.002 | 0.003 | 0.004 | 0.006 |
| 19.25 | 0.000 | 0.001 | 0.002 | 0.003 | 0.005 | 0.008 |
| 19.75 | 0.000 | 0.001 | 0.002 | 0.004 | 0.007 | 0.014 |
| 20.25 | 0.000 | 0.001 | 0.004 | 0.008 | 0.015 | 0.024 |
| 20.75 | 0.000 | 0.004 | 0.011 | 0.020 | 0.030 | 0.035 |
| 21.25 | 0.011 | 0.021 | 0.036 | 0.039 | 0.041 | 0.038 |
| 21.75 | 0.045 | 0.049 | 0.048 | 0.037 | 0.034 | 0.037 |
| 22.25 | 0.053 | 0.037 | 0.030 | 0.026 | 0.033 | 0.040 |
| 22.75 | 0.021 | 0.014 | 0.023 | 0.032 | 0.044 | 0.046 |
| 23.25 | 0.011 | 0.024 | 0.043 | 0.053 | 0.055 | 0.054 |
| 23.75 | 0.044 | 0.057 | 0.068 | 0.070 | 0.060 | 0.054 |
| 24.25 | 0.093 | 0.089 | 0.082 | 0.067 | 0.051 | 0.038 |
| 24.75 | 0.114 | 0.081 | 0.051 | 0.034 | 0.027 | 0.020 |
| 25.25 | 0.044 | 0.028 | 0.016 | 0.012 | 0.013 | 0.011 |
| 25.75 | 0.009 | 0.006 | 0.005 | 0.006 | 0.010 | 0.008 |
| 26.25 | 0.000 | 0.002 | 0.004 | 0.007 | 0.012 | 0.009 |
| 26.75 | 0.001 | 0.008 | 0.007 | 0.012 | 0.012 | 0.009 |
| 27.25 | 0.015 | 0.022 | 0.010 | 0.010 | 0.008 | 0.006 |
| 27.75 | 0.011 | 0.010 | 0.005 | 0.004 | 0.006 | 0.005 |
| 28.25 | 0.001 | 0.002 | 0.002 | 0.003 | 0.007 | 0.005 |
| 28.75 | 0.000 | 0.002 | 0.002 | 0.006 | 0.009 | 0.006 |
| 29.25 | 0.001 | 0.006 | 0.006 | 0.010 | 0.009 | 0.007 |
| 29.75 | 0.010 | 0.018 | 0.012 | 0.011 | 0.007 | 0.006 |
| 30.25 | 0.017 | 0.021 | 0.009 | 0.006 | 0.004 | 0.004 |
| 30.75 | 0.014 | 0.008 | 0.003 | 0.002 | 0.002 | 0.003 |
| 31.25 | 0.002 | 0.001 | 0.001 | 0.001 | 0.001 | 0.002 |
| 31.75 | 0.000 | 0.000 | 0.001 | 0.001 | 0.001 | 0.001 |
| 32.25 | 0.000 | 0.000 | 0.000 | 0.001 | 0.001 | 0.001 |
| 32.75 | 0.000 | 0.000 | 0.000 | 0.000 | 0.000 | 0.001 |

The spectrum of Na in 1/THz, smoothed by a Gaussian of σ = 0.30 THz, up to 35.2 THz and without the empty rows:

| THz | Harmonic | 300 K | 600 K | 900 K | 1175 K | 1475 K |
| --- | --- | --- | --- | --- | --- | --- |
| 0.25 | 0.003 | 0.005 | 0.006 | 0.008 | 0.018 | 0.043 |
| 0.75 | 0.013 | 0.016 | 0.020 | 0.027 | 0.044 | 0.064 |
| 1.25 | 0.021 | 0.024 | 0.031 | 0.038 | 0.057 | 0.075 |
| 1.75 | 0.020 | 0.024 | 0.033 | 0.041 | 0.065 | 0.094 |
| 2.25 | 0.020 | 0.026 | 0.037 | 0.052 | 0.082 | 0.120 |
| 2.75 | 0.028 | 0.042 | 0.053 | 0.077 | 0.107 | 0.148 |
| 3.25 | 0.046 | 0.064 | 0.080 | 0.104 | 0.138 | 0.175 |
| 3.75 | 0.060 | 0.076 | 0.106 | 0.135 | 0.169 | 0.183 |
| 4.25 | 0.059 | 0.092 | 0.129 | 0.172 | 0.188 | 0.172 |
| 4.75 | 0.074 | 0.132 | 0.173 | 0.214 | 0.196 | 0.147 |
| 5.25 | 0.219 | 0.229 | 0.251 | 0.236 | 0.189 | 0.122 |
| 5.75 | 0.402 | 0.338 | 0.298 | 0.222 | 0.171 | 0.104 |
| 6.25 | 0.391 | 0.338 | 0.260 | 0.191 | 0.137 | 0.092 |
| 6.75 | 0.295 | 0.236 | 0.176 | 0.146 | 0.105 | 0.082 |
| 7.25 | 0.179 | 0.145 | 0.109 | 0.094 | 0.079 | 0.072 |
| 7.75 | 0.101 | 0.075 | 0.067 | 0.060 | 0.055 | 0.057 |
| 8.25 | 0.013 | 0.034 | 0.037 | 0.040 | 0.038 | 0.043 |
| 8.75 | 0.013 | 0.022 | 0.026 | 0.027 | 0.027 | 0.033 |
| 9.25 | 0.012 | 0.018 | 0.021 | 0.021 | 0.021 | 0.025 |
| 9.75 | 0.010 | 0.014 | 0.016 | 0.016 | 0.017 | 0.020 |
| 10.25 | 0.005 | 0.010 | 0.012 | 0.013 | 0.015 | 0.017 |
| 10.75 | 0.003 | 0.008 | 0.010 | 0.011 | 0.012 | 0.015 |
| 11.25 | 0.003 | 0.007 | 0.009 | 0.009 | 0.011 | 0.013 |
| 11.75 | 0.003 | 0.005 | 0.008 | 0.008 | 0.010 | 0.011 |
| 12.25 | 0.002 | 0.005 | 0.007 | 0.007 | 0.007 | 0.009 |
| 12.75 | 0.002 | 0.004 | 0.005 | 0.005 | 0.006 | 0.007 |
| 13.25 | 0.000 | 0.002 | 0.003 | 0.004 | 0.005 | 0.006 |
| 13.75 | 0.000 | 0.001 | 0.002 | 0.003 | 0.004 | 0.005 |
| 14.25 | 0.000 | 0.001 | 0.002 | 0.002 | 0.003 | 0.004 |
| 14.75 | 0.000 | 0.001 | 0.001 | 0.002 | 0.003 | 0.003 |
| 15.25 | 0.000 | 0.001 | 0.001 | 0.002 | 0.002 | 0.003 |
| 15.75 | 0.000 | 0.001 | 0.001 | 0.001 | 0.002 | 0.003 |
| 16.25 | 0.000 | 0.001 | 0.001 | 0.001 | 0.002 | 0.002 |
| 16.75 | 0.000 | 0.001 | 0.001 | 0.001 | 0.002 | 0.002 |
| 17.25 | 0.000 | 0.001 | 0.001 | 0.001 | 0.001 | 0.002 |
| 17.75 | 0.000 | 0.000 | 0.001 | 0.001 | 0.001 | 0.001 |
| 18.25 | 0.000 | 0.000 | 0.001 | 0.001 | 0.001 | 0.001 |
| 18.75 | 0.000 | 0.000 | 0.000 | 0.001 | 0.001 | 0.001 |
| 19.25 | 0.000 | 0.000 | 0.000 | 0.001 | 0.001 | 0.001 |
| 19.75 | 0.000 | 0.000 | 0.000 | 0.000 | 0.001 | 0.001 |
| 20.25 | 0.000 | 0.000 | 0.000 | 0.000 | 0.000 | 0.001 |
| 20.75 | 0.000 | 0.000 | 0.000 | 0.000 | 0.000 | 0.001 |
| 21.25 | 0.000 | 0.000 | 0.000 | 0.000 | 0.000 | 0.001 |
| 21.75 | 0.000 | 0.000 | 0.000 | 0.000 | 0.000 | 0.001 |
| 22.25 | 0.000 | 0.000 | 0.000 | 0.000 | 0.000 | 0.001 |
| 23.25 | 0.000 | 0.000 | 0.000 | 0.000 | 0.000 | 0.001 |
| 23.75 | 0.000 | 0.000 | 0.000 | 0.000 | 0.001 | 0.001 |
| 24.25 | 0.000 | 0.000 | 0.001 | 0.001 | 0.000 | 0.000 |
| 24.75 | 0.001 | 0.001 | 0.000 | 0.000 | 0.000 | 0.000 |

The spectrum of P in 1/THz, smoothed by a Gaussian of σ = 0.30 THz, up to 35.2 THz and without the empty rows:

| THz | Harmonic | 300 K | 600 K | 900 K | 1175 K | 1475 K |
| --- | --- | --- | --- | --- | --- | --- |
| 0.25 | 0.003 | 0.004 | 0.009 | 0.009 | 0.011 | 0.023 |
| 0.75 | 0.015 | 0.016 | 0.030 | 0.030 | 0.030 | 0.046 |
| 1.25 | 0.029 | 0.027 | 0.040 | 0.044 | 0.042 | 0.057 |
| 1.75 | 0.034 | 0.033 | 0.051 | 0.050 | 0.049 | 0.062 |
| 2.25 | 0.034 | 0.032 | 0.051 | 0.054 | 0.056 | 0.068 |
| 2.75 | 0.033 | 0.036 | 0.054 | 0.065 | 0.064 | 0.073 |
| 3.25 | 0.067 | 0.054 | 0.080 | 0.081 | 0.073 | 0.077 |
| 3.75 | 0.094 | 0.078 | 0.103 | 0.091 | 0.078 | 0.078 |
| 4.25 | 0.132 | 0.096 | 0.102 | 0.086 | 0.068 | 0.068 |
| 4.75 | 0.109 | 0.071 | 0.072 | 0.063 | 0.050 | 0.054 |
| 5.25 | 0.040 | 0.034 | 0.041 | 0.039 | 0.033 | 0.035 |
| 5.75 | 0.026 | 0.016 | 0.024 | 0.024 | 0.021 | 0.024 |
| 6.25 | 0.008 | 0.009 | 0.015 | 0.015 | 0.014 | 0.017 |
| 6.75 | 0.002 | 0.007 | 0.012 | 0.011 | 0.010 | 0.012 |
| 7.25 | 0.008 | 0.009 | 0.008 | 0.008 | 0.007 | 0.009 |
| 7.75 | 0.013 | 0.006 | 0.006 | 0.006 | 0.005 | 0.007 |
| 8.25 | 0.002 | 0.003 | 0.004 | 0.004 | 0.004 | 0.006 |
| 8.75 | 0.002 | 0.003 | 0.004 | 0.004 | 0.003 | 0.005 |
| 9.25 | 0.002 | 0.002 | 0.003 | 0.003 | 0.003 | 0.004 |
| 9.75 | 0.002 | 0.002 | 0.002 | 0.003 | 0.002 | 0.003 |
| 10.25 | 0.001 | 0.001 | 0.002 | 0.002 | 0.002 | 0.003 |
| 10.75 | 0.001 | 0.001 | 0.001 | 0.001 | 0.002 | 0.002 |
| 11.25 | 0.001 | 0.001 | 0.001 | 0.001 | 0.001 | 0.002 |
| 11.75 | 0.001 | 0.001 | 0.001 | 0.001 | 0.001 | 0.002 |
| 12.25 | 0.001 | 0.001 | 0.001 | 0.001 | 0.002 | 0.002 |
| 12.75 | 0.001 | 0.001 | 0.001 | 0.001 | 0.002 | 0.002 |
| 13.25 | 0.000 | 0.001 | 0.001 | 0.001 | 0.002 | 0.003 |
| 13.75 | 0.000 | 0.001 | 0.001 | 0.002 | 0.003 | 0.003 |
| 14.25 | 0.000 | 0.001 | 0.002 | 0.003 | 0.003 | 0.004 |
| 14.75 | 0.000 | 0.001 | 0.003 | 0.004 | 0.005 | 0.006 |
| 15.25 | 0.000 | 0.002 | 0.005 | 0.007 | 0.009 | 0.013 |
| 15.75 | 0.001 | 0.009 | 0.016 | 0.020 | 0.029 | 0.032 |
| 16.25 | 0.046 | 0.084 | 0.094 | 0.092 | 0.107 | 0.088 |
| 16.75 | 0.228 | 0.240 | 0.222 | 0.176 | 0.170 | 0.134 |
| 17.25 | 0.142 | 0.130 | 0.121 | 0.092 | 0.077 | 0.081 |
| 17.75 | 0.013 | 0.019 | 0.023 | 0.023 | 0.020 | 0.032 |
| 18.25 | 0.000 | 0.003 | 0.007 | 0.008 | 0.010 | 0.014 |
| 18.75 | 0.000 | 0.001 | 0.004 | 0.005 | 0.006 | 0.008 |
| 19.25 | 0.000 | 0.001 | 0.003 | 0.003 | 0.004 | 0.006 |
| 19.75 | 0.000 | 0.001 | 0.002 | 0.003 | 0.003 | 0.005 |
| 20.25 | 0.000 | 0.001 | 0.002 | 0.003 | 0.003 | 0.004 |
| 20.75 | 0.000 | 0.001 | 0.002 | 0.002 | 0.002 | 0.003 |
| 21.25 | 0.000 | 0.001 | 0.002 | 0.002 | 0.002 | 0.003 |
| 21.75 | 0.000 | 0.001 | 0.002 | 0.002 | 0.002 | 0.003 |
| 22.25 | 0.001 | 0.001 | 0.001 | 0.001 | 0.002 | 0.003 |
| 22.75 | 0.000 | 0.000 | 0.001 | 0.001 | 0.002 | 0.003 |
| 23.25 | 0.000 | 0.000 | 0.001 | 0.001 | 0.003 | 0.003 |
| 23.75 | 0.000 | 0.001 | 0.001 | 0.002 | 0.003 | 0.003 |
| 24.25 | 0.001 | 0.001 | 0.002 | 0.002 | 0.003 | 0.004 |
| 24.75 | 0.002 | 0.001 | 0.002 | 0.002 | 0.004 | 0.004 |
| 25.25 | 0.001 | 0.001 | 0.001 | 0.002 | 0.006 | 0.006 |
| 25.75 | 0.000 | 0.001 | 0.001 | 0.003 | 0.008 | 0.009 |
| 26.25 | 0.000 | 0.001 | 0.002 | 0.004 | 0.010 | 0.013 |
| 26.75 | 0.000 | 0.001 | 0.003 | 0.007 | 0.017 | 0.017 |
| 27.25 | 0.001 | 0.002 | 0.005 | 0.011 | 0.029 | 0.030 |
| 27.75 | 0.001 | 0.004 | 0.007 | 0.019 | 0.053 | 0.053 |
| 28.25 | 0.000 | 0.007 | 0.013 | 0.039 | 0.104 | 0.084 |
| 28.75 | 0.000 | 0.018 | 0.036 | 0.105 | 0.168 | 0.123 |
| 29.25 | 0.029 | 0.097 | 0.134 | 0.218 | 0.188 | 0.143 |
| 29.75 | 0.204 | 0.302 | 0.263 | 0.230 | 0.142 | 0.121 |
| 30.25 | 0.341 | 0.352 | 0.197 | 0.112 | 0.073 | 0.076 |
| 30.75 | 0.282 | 0.131 | 0.057 | 0.037 | 0.033 | 0.044 |
| 31.25 | 0.048 | 0.018 | 0.016 | 0.018 | 0.018 | 0.024 |
| 31.75 | 0.001 | 0.006 | 0.008 | 0.011 | 0.010 | 0.014 |
| 32.25 | 0.000 | 0.004 | 0.005 | 0.006 | 0.006 | 0.008 |
| 32.75 | 0.000 | 0.002 | 0.003 | 0.004 | 0.004 | 0.005 |
| 33.25 | 0.000 | 0.001 | 0.002 | 0.002 | 0.002 | 0.004 |
| 33.75 | 0.000 | 0.001 | 0.001 | 0.001 | 0.002 | 0.002 |
| 34.25 | 0.000 | 0.000 | 0.001 | 0.001 | 0.001 | 0.002 |
| 34.75 | 0.000 | 0.000 | 0.000 | 0.001 | 0.001 | 0.001 |
| 35.25 | 0.000 | 0.000 | 0.000 | 0.000 | 0.001 | 0.001 |

The spectrum of V in 1/THz, smoothed by a Gaussian of σ = 0.30 THz, up to 35.2 THz and without the empty rows:

| THz | Harmonic | 300 K | 600 K | 900 K | 1175 K | 1475 K |
| --- | --- | --- | --- | --- | --- | --- |
| 0.25 | 0.005 | 0.005 | 0.006 | 0.009 | 0.015 | 0.032 |
| 0.75 | 0.018 | 0.021 | 0.024 | 0.033 | 0.043 | 0.066 |
| 1.25 | 0.033 | 0.038 | 0.044 | 0.057 | 0.064 | 0.087 |
| 1.75 | 0.045 | 0.055 | 0.064 | 0.080 | 0.082 | 0.095 |
| 2.25 | 0.058 | 0.071 | 0.081 | 0.097 | 0.093 | 0.102 |
| 2.75 | 0.089 | 0.100 | 0.104 | 0.116 | 0.106 | 0.105 |
| 3.25 | 0.129 | 0.139 | 0.131 | 0.130 | 0.110 | 0.103 |
| 3.75 | 0.157 | 0.151 | 0.145 | 0.127 | 0.100 | 0.086 |
| 4.25 | 0.157 | 0.131 | 0.124 | 0.094 | 0.079 | 0.070 |
| 4.75 | 0.100 | 0.085 | 0.073 | 0.058 | 0.053 | 0.053 |
| 5.25 | 0.044 | 0.043 | 0.038 | 0.035 | 0.034 | 0.034 |
| 5.75 | 0.018 | 0.023 | 0.025 | 0.023 | 0.024 | 0.024 |
| 6.25 | 0.013 | 0.017 | 0.018 | 0.017 | 0.018 | 0.019 |
| 6.75 | 0.010 | 0.013 | 0.013 | 0.013 | 0.013 | 0.016 |
| 7.25 | 0.006 | 0.007 | 0.009 | 0.009 | 0.010 | 0.013 |
| 7.75 | 0.001 | 0.004 | 0.006 | 0.007 | 0.008 | 0.011 |
| 8.25 | 0.001 | 0.004 | 0.006 | 0.007 | 0.008 | 0.011 |
| 8.75 | 0.005 | 0.006 | 0.007 | 0.008 | 0.010 | 0.013 |
| 9.25 | 0.005 | 0.007 | 0.009 | 0.011 | 0.013 | 0.018 |
| 9.75 | 0.009 | 0.012 | 0.016 | 0.021 | 0.024 | 0.035 |
| 10.25 | 0.040 | 0.044 | 0.060 | 0.069 | 0.065 | 0.072 |
| 10.75 | 0.151 | 0.133 | 0.151 | 0.139 | 0.120 | 0.100 |
| 11.25 | 0.158 | 0.141 | 0.125 | 0.100 | 0.090 | 0.067 |
| 11.75 | 0.042 | 0.046 | 0.037 | 0.032 | 0.037 | 0.032 |
| 12.25 | 0.003 | 0.009 | 0.011 | 0.013 | 0.017 | 0.017 |
| 12.75 | 0.001 | 0.004 | 0.006 | 0.009 | 0.010 | 0.011 |
| 13.25 | 0.000 | 0.002 | 0.004 | 0.006 | 0.007 | 0.007 |
| 13.75 | 0.000 | 0.002 | 0.003 | 0.005 | 0.006 | 0.005 |
| 14.25 | 0.000 | 0.001 | 0.003 | 0.004 | 0.004 | 0.004 |
| 14.75 | 0.000 | 0.001 | 0.002 | 0.003 | 0.003 | 0.003 |
| 15.25 | 0.000 | 0.001 | 0.002 | 0.002 | 0.003 | 0.003 |
| 15.75 | 0.000 | 0.001 | 0.001 | 0.002 | 0.002 | 0.002 |
| 16.25 | 0.000 | 0.001 | 0.001 | 0.001 | 0.002 | 0.002 |
| 16.75 | 0.000 | 0.001 | 0.001 | 0.001 | 0.002 | 0.002 |
| 17.25 | 0.000 | 0.001 | 0.001 | 0.001 | 0.002 | 0.002 |
| 17.75 | 0.000 | 0.000 | 0.001 | 0.001 | 0.002 | 0.002 |
| 18.25 | 0.000 | 0.000 | 0.001 | 0.001 | 0.002 | 0.003 |
| 18.75 | 0.000 | 0.000 | 0.001 | 0.002 | 0.003 | 0.004 |
| 19.25 | 0.000 | 0.000 | 0.001 | 0.002 | 0.004 | 0.006 |
| 19.75 | 0.000 | 0.001 | 0.002 | 0.003 | 0.006 | 0.010 |
| 20.25 | 0.000 | 0.001 | 0.002 | 0.005 | 0.010 | 0.016 |
| 20.75 | 0.000 | 0.001 | 0.004 | 0.008 | 0.016 | 0.027 |
| 21.25 | 0.001 | 0.004 | 0.009 | 0.016 | 0.026 | 0.039 |
| 21.75 | 0.004 | 0.010 | 0.017 | 0.024 | 0.037 | 0.056 |
| 22.25 | 0.012 | 0.014 | 0.023 | 0.037 | 0.066 | 0.081 |
| 22.75 | 0.009 | 0.018 | 0.049 | 0.083 | 0.113 | 0.101 |
| 23.25 | 0.029 | 0.071 | 0.122 | 0.134 | 0.137 | 0.103 |
| 23.75 | 0.146 | 0.168 | 0.156 | 0.137 | 0.116 | 0.084 |
| 24.25 | 0.221 | 0.177 | 0.126 | 0.102 | 0.080 | 0.056 |
| 24.75 | 0.160 | 0.125 | 0.077 | 0.052 | 0.044 | 0.031 |
| 25.25 | 0.084 | 0.063 | 0.031 | 0.021 | 0.021 | 0.016 |
| 25.75 | 0.030 | 0.015 | 0.010 | 0.009 | 0.011 | 0.009 |
| 26.25 | 0.002 | 0.004 | 0.005 | 0.005 | 0.006 | 0.005 |
| 26.75 | 0.000 | 0.002 | 0.002 | 0.003 | 0.003 | 0.003 |
| 27.25 | 0.000 | 0.001 | 0.002 | 0.002 | 0.002 | 0.002 |
| 27.75 | 0.000 | 0.001 | 0.001 | 0.001 | 0.002 | 0.001 |
| 28.25 | 0.000 | 0.000 | 0.001 | 0.001 | 0.001 | 0.001 |
| 28.75 | 0.000 | 0.000 | 0.001 | 0.001 | 0.001 | 0.001 |
| 29.25 | 0.000 | 0.000 | 0.000 | 0.001 | 0.001 | 0.001 |
| 29.75 | 0.000 | 0.001 | 0.000 | 0.000 | 0.000 | 0.000 |

The spectrum of As in 1/THz, smoothed by a Gaussian of σ = 0.30 THz, up to 35.2 THz and without the empty rows:

| THz | Harmonic | 300 K | 600 K | 900 K | 1175 K | 1475 K |
| --- | --- | --- | --- | --- | --- | --- |
| 0.25 | 0.009 | 0.011 | 0.012 | 0.016 | 0.024 | 0.052 |
| 0.75 | 0.052 | 0.056 | 0.054 | 0.060 | 0.073 | 0.108 |
| 1.25 | 0.100 | 0.110 | 0.092 | 0.115 | 0.116 | 0.143 |
| 1.75 | 0.109 | 0.125 | 0.119 | 0.148 | 0.134 | 0.145 |
| 2.25 | 0.108 | 0.118 | 0.131 | 0.142 | 0.136 | 0.135 |
| 2.75 | 0.126 | 0.117 | 0.138 | 0.155 | 0.146 | 0.129 |
| 3.25 | 0.132 | 0.144 | 0.156 | 0.157 | 0.147 | 0.115 |
| 3.75 | 0.175 | 0.184 | 0.154 | 0.128 | 0.115 | 0.093 |
| 4.25 | 0.151 | 0.136 | 0.102 | 0.085 | 0.073 | 0.066 |
| 4.75 | 0.071 | 0.058 | 0.049 | 0.047 | 0.046 | 0.043 |
| 5.25 | 0.024 | 0.024 | 0.027 | 0.028 | 0.032 | 0.028 |
| 5.75 | 0.010 | 0.016 | 0.019 | 0.019 | 0.022 | 0.020 |
| 6.25 | 0.008 | 0.016 | 0.015 | 0.016 | 0.015 | 0.015 |
| 6.75 | 0.014 | 0.014 | 0.010 | 0.013 | 0.011 | 0.011 |
| 7.25 | 0.016 | 0.008 | 0.007 | 0.009 | 0.008 | 0.010 |
| 7.75 | 0.002 | 0.004 | 0.005 | 0.007 | 0.007 | 0.010 |
| 8.25 | 0.002 | 0.003 | 0.005 | 0.007 | 0.007 | 0.008 |
| 8.75 | 0.006 | 0.005 | 0.007 | 0.008 | 0.007 | 0.009 |
| 9.25 | 0.008 | 0.007 | 0.008 | 0.008 | 0.008 | 0.010 |
| 9.75 | 0.008 | 0.007 | 0.007 | 0.008 | 0.010 | 0.012 |
| 10.25 | 0.010 | 0.008 | 0.010 | 0.011 | 0.013 | 0.016 |
| 10.75 | 0.007 | 0.011 | 0.017 | 0.019 | 0.024 | 0.027 |
| 11.25 | 0.025 | 0.041 | 0.052 | 0.054 | 0.064 | 0.063 |
| 11.75 | 0.157 | 0.147 | 0.142 | 0.129 | 0.140 | 0.111 |
| 12.25 | 0.146 | 0.148 | 0.139 | 0.118 | 0.117 | 0.090 |
| 12.75 | 0.087 | 0.068 | 0.060 | 0.046 | 0.043 | 0.041 |
| 13.25 | 0.011 | 0.013 | 0.014 | 0.014 | 0.016 | 0.017 |
| 13.75 | 0.000 | 0.003 | 0.005 | 0.006 | 0.008 | 0.008 |
| 14.25 | 0.000 | 0.001 | 0.003 | 0.003 | 0.005 | 0.005 |
| 14.75 | 0.000 | 0.001 | 0.002 | 0.002 | 0.003 | 0.004 |
| 15.25 | 0.000 | 0.001 | 0.002 | 0.002 | 0.003 | 0.003 |
| 15.75 | 0.000 | 0.001 | 0.001 | 0.002 | 0.002 | 0.002 |
| 16.25 | 0.000 | 0.001 | 0.001 | 0.001 | 0.002 | 0.002 |
| 16.75 | 0.000 | 0.000 | 0.001 | 0.001 | 0.001 | 0.002 |
| 17.25 | 0.000 | 0.000 | 0.001 | 0.001 | 0.001 | 0.002 |
| 17.75 | 0.000 | 0.000 | 0.001 | 0.001 | 0.001 | 0.002 |
| 18.25 | 0.000 | 0.000 | 0.001 | 0.001 | 0.002 | 0.002 |
| 18.75 | 0.000 | 0.000 | 0.001 | 0.001 | 0.002 | 0.003 |
| 19.25 | 0.000 | 0.000 | 0.001 | 0.001 | 0.002 | 0.005 |
| 19.75 | 0.000 | 0.000 | 0.001 | 0.002 | 0.003 | 0.007 |
| 20.25 | 0.000 | 0.001 | 0.002 | 0.003 | 0.005 | 0.011 |
| 20.75 | 0.000 | 0.001 | 0.002 | 0.004 | 0.008 | 0.016 |
| 21.25 | 0.000 | 0.001 | 0.004 | 0.008 | 0.013 | 0.025 |
| 21.75 | 0.002 | 0.004 | 0.008 | 0.013 | 0.023 | 0.041 |
| 22.25 | 0.005 | 0.006 | 0.014 | 0.024 | 0.042 | 0.057 |
| 22.75 | 0.004 | 0.012 | 0.039 | 0.052 | 0.067 | 0.067 |
| 23.25 | 0.026 | 0.050 | 0.084 | 0.091 | 0.077 | 0.067 |
| 23.75 | 0.084 | 0.101 | 0.110 | 0.093 | 0.071 | 0.052 |
| 24.25 | 0.135 | 0.105 | 0.088 | 0.061 | 0.048 | 0.030 |
| 24.75 | 0.104 | 0.066 | 0.043 | 0.029 | 0.023 | 0.016 |
| 25.25 | 0.047 | 0.030 | 0.016 | 0.011 | 0.010 | 0.009 |
| 25.75 | 0.015 | 0.007 | 0.006 | 0.005 | 0.005 | 0.005 |
| 26.25 | 0.001 | 0.002 | 0.003 | 0.003 | 0.003 | 0.003 |
| 26.75 | 0.000 | 0.001 | 0.001 | 0.002 | 0.002 | 0.002 |
| 27.25 | 0.000 | 0.001 | 0.001 | 0.001 | 0.001 | 0.001 |
| 27.75 | 0.000 | 0.000 | 0.001 | 0.001 | 0.001 | 0.001 |
| 28.25 | 0.000 | 0.000 | 0.000 | 0.001 | 0.001 | 0.001 |
| 28.75 | 0.000 | 0.000 | 0.000 | 0.000 | 0.001 | 0.001 |

The spectrum of Nb in 1/THz, smoothed by a Gaussian of σ = 0.30 THz, up to 35.2 THz and without the empty rows:

| THz | Harmonic | 300 K | 600 K | 900 K | 1175 K | 1475 K |
| --- | --- | --- | --- | --- | --- | --- |
| 0.25 | 0.009 | 0.009 | 0.011 | 0.015 | 0.026 | 0.056 |
| 0.75 | 0.039 | 0.046 | 0.052 | 0.062 | 0.082 | 0.116 |
| 1.25 | 0.083 | 0.091 | 0.101 | 0.122 | 0.134 | 0.153 |
| 1.75 | 0.110 | 0.119 | 0.135 | 0.161 | 0.159 | 0.164 |
| 2.25 | 0.110 | 0.128 | 0.150 | 0.179 | 0.171 | 0.162 |
| 2.75 | 0.172 | 0.214 | 0.201 | 0.204 | 0.175 | 0.153 |
| 3.25 | 0.276 | 0.271 | 0.221 | 0.187 | 0.153 | 0.129 |
| 3.75 | 0.223 | 0.182 | 0.147 | 0.122 | 0.111 | 0.094 |
| 4.25 | 0.100 | 0.093 | 0.078 | 0.071 | 0.073 | 0.065 |
| 4.75 | 0.040 | 0.043 | 0.039 | 0.042 | 0.044 | 0.044 |
| 5.25 | 0.013 | 0.022 | 0.023 | 0.028 | 0.028 | 0.029 |
| 5.75 | 0.011 | 0.015 | 0.018 | 0.020 | 0.021 | 0.022 |
| 6.25 | 0.008 | 0.012 | 0.014 | 0.015 | 0.017 | 0.018 |
| 6.75 | 0.005 | 0.008 | 0.011 | 0.012 | 0.014 | 0.017 |
| 7.25 | 0.005 | 0.007 | 0.009 | 0.011 | 0.013 | 0.017 |
| 7.75 | 0.005 | 0.008 | 0.011 | 0.013 | 0.018 | 0.022 |
| 8.25 | 0.039 | 0.031 | 0.033 | 0.033 | 0.037 | 0.040 |
| 8.75 | 0.124 | 0.099 | 0.104 | 0.098 | 0.088 | 0.076 |
| 9.25 | 0.119 | 0.114 | 0.129 | 0.115 | 0.105 | 0.084 |
| 9.75 | 0.069 | 0.057 | 0.056 | 0.051 | 0.050 | 0.050 |
| 10.25 | 0.011 | 0.013 | 0.014 | 0.016 | 0.018 | 0.022 |
| 10.75 | 0.001 | 0.003 | 0.005 | 0.007 | 0.009 | 0.011 |
| 11.25 | 0.001 | 0.002 | 0.004 | 0.005 | 0.006 | 0.007 |
| 11.75 | 0.001 | 0.002 | 0.003 | 0.004 | 0.005 | 0.005 |
| 12.25 | 0.000 | 0.002 | 0.003 | 0.003 | 0.004 | 0.004 |
| 12.75 | 0.000 | 0.001 | 0.002 | 0.003 | 0.003 | 0.003 |
| 13.25 | 0.000 | 0.001 | 0.002 | 0.002 | 0.002 | 0.003 |
| 13.75 | 0.000 | 0.001 | 0.001 | 0.001 | 0.002 | 0.002 |
| 14.25 | 0.000 | 0.000 | 0.001 | 0.001 | 0.001 | 0.002 |
| 14.75 | 0.000 | 0.000 | 0.001 | 0.001 | 0.001 | 0.002 |
| 15.25 | 0.000 | 0.000 | 0.001 | 0.001 | 0.001 | 0.002 |
| 15.75 | 0.000 | 0.000 | 0.001 | 0.001 | 0.001 | 0.002 |
| 16.25 | 0.000 | 0.000 | 0.001 | 0.001 | 0.001 | 0.002 |
| 16.75 | 0.000 | 0.001 | 0.001 | 0.001 | 0.002 | 0.002 |
| 17.25 | 0.000 | 0.000 | 0.001 | 0.001 | 0.002 | 0.003 |
| 17.75 | 0.000 | 0.001 | 0.001 | 0.002 | 0.003 | 0.004 |
| 18.25 | 0.000 | 0.001 | 0.001 | 0.002 | 0.004 | 0.006 |
| 18.75 | 0.000 | 0.001 | 0.002 | 0.003 | 0.005 | 0.008 |
| 19.25 | 0.000 | 0.001 | 0.002 | 0.005 | 0.008 | 0.014 |
| 19.75 | 0.000 | 0.001 | 0.004 | 0.008 | 0.015 | 0.030 |
| 20.25 | 0.000 | 0.003 | 0.008 | 0.018 | 0.037 | 0.058 |
| 20.75 | 0.001 | 0.010 | 0.030 | 0.056 | 0.087 | 0.085 |
| 21.25 | 0.034 | 0.068 | 0.106 | 0.112 | 0.109 | 0.078 |
| 21.75 | 0.143 | 0.155 | 0.140 | 0.096 | 0.069 | 0.050 |
| 22.25 | 0.160 | 0.108 | 0.073 | 0.041 | 0.032 | 0.026 |
| 22.75 | 0.060 | 0.028 | 0.019 | 0.015 | 0.016 | 0.014 |
| 23.25 | 0.004 | 0.006 | 0.007 | 0.009 | 0.010 | 0.009 |
| 23.75 | 0.002 | 0.004 | 0.006 | 0.007 | 0.007 | 0.006 |
| 24.25 | 0.004 | 0.005 | 0.006 | 0.006 | 0.005 | 0.004 |
| 24.75 | 0.007 | 0.005 | 0.004 | 0.003 | 0.003 | 0.003 |
| 25.25 | 0.004 | 0.003 | 0.002 | 0.001 | 0.002 | 0.002 |
| 25.75 | 0.001 | 0.001 | 0.001 | 0.001 | 0.001 | 0.001 |
| 26.25 | 0.000 | 0.000 | 0.000 | 0.001 | 0.001 | 0.001 |
| 26.75 | 0.000 | 0.000 | 0.000 | 0.000 | 0.001 | 0.001 |

The spectrum of Cs in 1/THz, smoothed by a Gaussian of σ = 0.30 THz, up to 35.2 THz and without the empty rows:

| THz | Harmonic | 300 K | 600 K | 900 K | 1175 K | 1475 K |
| --- | --- | --- | --- | --- | --- | --- |
| 0.25 | 0.019 | 0.032 | 0.042 | 0.061 | 0.108 | 0.208 |
| 0.75 | 0.142 | 0.181 | 0.215 | 0.261 | 0.317 | 0.354 |
| 1.25 | 0.405 | 0.438 | 0.444 | 0.459 | 0.446 | 0.404 |
| 1.75 | 0.546 | 0.524 | 0.510 | 0.476 | 0.425 | 0.354 |
| 2.25 | 0.438 | 0.394 | 0.381 | 0.342 | 0.295 | 0.245 |
| 2.75 | 0.221 | 0.205 | 0.190 | 0.179 | 0.165 | 0.147 |
| 3.25 | 0.100 | 0.100 | 0.093 | 0.089 | 0.090 | 0.087 |
| 3.75 | 0.060 | 0.056 | 0.052 | 0.050 | 0.052 | 0.051 |
| 4.25 | 0.033 | 0.030 | 0.028 | 0.029 | 0.031 | 0.032 |
| 4.75 | 0.015 | 0.015 | 0.015 | 0.017 | 0.018 | 0.020 |
| 5.25 | 0.006 | 0.008 | 0.009 | 0.011 | 0.011 | 0.012 |
| 5.75 | 0.003 | 0.005 | 0.006 | 0.007 | 0.008 | 0.008 |
| 6.25 | 0.002 | 0.003 | 0.004 | 0.004 | 0.005 | 0.006 |
| 6.75 | 0.001 | 0.002 | 0.002 | 0.003 | 0.003 | 0.004 |
| 7.25 | 0.000 | 0.001 | 0.002 | 0.002 | 0.002 | 0.003 |
| 7.75 | 0.000 | 0.001 | 0.001 | 0.001 | 0.002 | 0.002 |
| 8.25 | 0.000 | 0.001 | 0.001 | 0.001 | 0.001 | 0.001 |
| 8.75 | 0.001 | 0.001 | 0.001 | 0.001 | 0.001 | 0.001 |
| 9.25 | 0.000 | 0.001 | 0.001 | 0.001 | 0.001 | 0.001 |
| 9.75 | 0.000 | 0.000 | 0.000 | 0.001 | 0.001 | 0.001 |
| 10.25 | 0.000 | 0.000 | 0.000 | 0.000 | 0.001 | 0.001 |

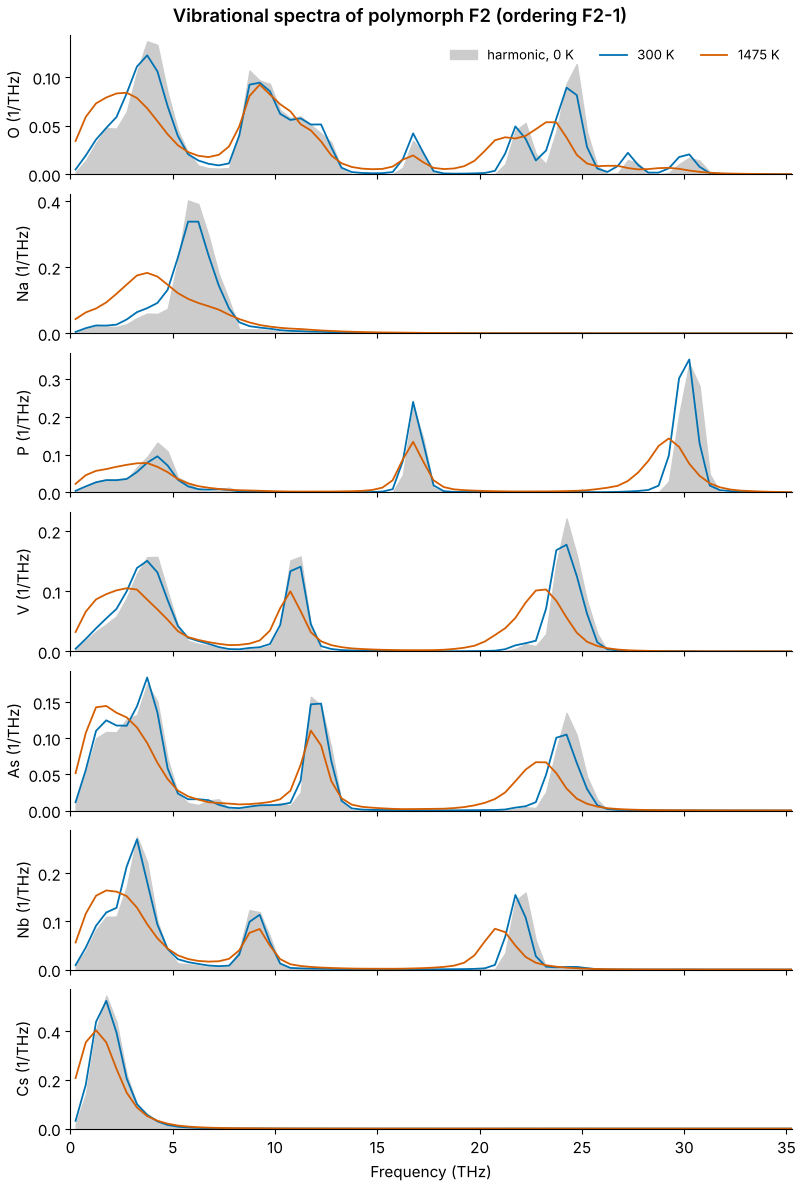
Each element's vibrational spectrum in polymorph F2 (ordering F2-1), from its velocities at 300 and 1475 K, over the harmonic spectrum of the same box at 0 K (grey). Each curve has an area of 1.

Each element's mean frequency is the first moment of its spectrum before smoothing, from 0.2 THz to a quarter above the highest harmonic mode. Broad tails count in it, so it can rise while the peaks fall. The table has it in THz, with the error from the scatter between parts of the run, and its change from the harmonic one.

| Element | Harmonic | 300 K | 600 K | 900 K | 1175 K | 1475 K |
| --- | --- | --- | --- | --- | --- | --- |
| O | 11.64 | 11.70 ± 0.12 (+0.5%) | 11.16 ± 0.09 (−4.1%) | 11.09 ± 0.13 (−4.7%) | 11.27 ± 0.07 (−3.1%) | 10.96 ± 0.15 (−5.8%) |
| Na | 5.92 | 5.83 ± 0.03 (−1.4%) | 5.66 ± 0.01 (−4.3%) | 5.42 ± 0.02 (−8.3%) | 5.12 ± 0.04 (−13.5%) | 4.85 ± 0.05 (−18.0%) |
| P | 18.73 | 19.62 ± 0.20 (+4.7%) | 17.06 ± 0.59 (−8.9%) | 17.57 ± 0.30 (−6.2%) | 18.08 ± 0.33 (−3.5%) | 16.79 ± 0.59 (−10.4%) |
| V | 12.38 | 12.11 ± 0.30 (−2.2%) | 11.72 ± 0.34 (−5.3%) | 11.60 ± 0.26 (−6.3%) | 12.06 ± 0.20 (−2.6%) | 11.31 ± 0.20 (−8.7%) |
| As | 9.67 | 9.24 ± 0.22 (−4.5%) | 9.58 ± 0.47 (−0.9%) | 9.11 ± 0.32 (−5.7%) | 9.21 ± 0.21 (−4.7%) | 8.99 ± 0.33 (−7.0%) |
| Nb | 8.18 | 7.86 ± 0.26 (−3.9%) | 8.02 ± 0.32 (−2.0%) | 7.64 ± 0.23 (−6.6%) | 7.83 ± 0.18 (−4.3%) | 7.57 ± 0.13 (−7.5%) |
| Cs | 2.01 | 1.97 ± 0.01 (−2.1%) | 1.94 ± 0.01 (−3.7%) | 1.89 ± 0.01 (−6.0%) | 1.83 ± 0.01 (−8.9%) | 1.75 ± 0.01 (−13.1%) |

In the runs beside the melt the potential warned, for 2% of the configurations, that two atoms were unusually close.

### Ordering F2-16

#### The box

Relaxed again in the learned potential, the cell has 48 atoms, with a = 8.445, b = 8.735 and c = 14.226 Å, α = 89.2°, β = 74.1° and γ = 88.2°. Its volume is 21.022 Å³ per atom, the same as in r²SCAN+rVV10. This is the smallest cell with its shortest edges, and all directions below refer to it.

| Atom | Element | x | y | z |
| --- | --- | --- | --- | --- |
| 1 | O | 0.0096 | 0.5299 | 0.3298 |
| 2 | O | 0.3681 | 0.4749 | 0.7001 |
| 3 | O | 0.5335 | 0.5674 | 0.1031 |
| 4 | O | 0.7636 | 0.3632 | 0.3454 |
| 5 | O | 0.0336 | 0.3318 | 0.7536 |
| 6 | O | 0.3211 | 0.5142 | 0.9896 |
| 7 | O | 0.0625 | 0.6754 | 0.7272 |
| 8 | O | 0.9690 | 0.1980 | 0.0029 |
| 9 | O | 0.7258 | 0.6534 | 0.3486 |
| 10 | O | 0.1837 | 0.4757 | 0.5499 |
| 11 | O | 0.9538 | 0.9324 | 0.9024 |
| 12 | O | 0.8746 | 0.5216 | 0.1924 |
| 13 | O | 0.3072 | 0.9452 | 0.4601 |
| 14 | O | 0.7722 | 0.0553 | 0.5662 |
| 15 | O | 0.1995 | 0.9650 | 0.0025 |
| 16 | O | 0.1114 | 0.9851 | 0.3138 |
| 17 | O | 0.4529 | 0.0202 | 0.6836 |
| 18 | O | 0.8670 | 0.9245 | 0.1082 |
| 19 | O | 0.6950 | 0.7912 | 0.6783 |
| 20 | O | 0.6250 | 0.6453 | 0.9086 |
| 21 | O | 0.3696 | 0.2088 | 0.3181 |
| 22 | O | 0.7068 | 0.0646 | 0.7750 |
| 23 | O | 0.6090 | 0.3402 | 0.9599 |
| 24 | O | 0.4689 | 0.8866 | 0.2415 |
| 25 | Na | 0.6899 | 0.7213 | 0.1818 |
| 26 | Na | 0.8185 | 0.7959 | 0.8092 |
| 27 | Na | 0.8409 | 0.1968 | 0.8719 |
| 28 | P | 0.8430 | 0.5165 | 0.3053 |
| 29 | V | 0.6571 | 0.9862 | 0.6763 |
| 30 | V | 0.9977 | 0.0024 | 0.0048 |
| 31 | As | 0.5206 | 0.5161 | 0.9910 |
| 32 | Nb | 0.1590 | 0.4878 | 0.6832 |
| 33 | Nb | 0.3173 | 0.0043 | 0.3327 |
| 34 | Cs | 0.4925 | 0.7258 | 0.5413 |
| 35 | Cs | 0.3331 | 0.2277 | 0.8598 |
| 36 | Cs | 0.6720 | 0.2671 | 0.1593 |
| 37 | Cs | 0.4869 | 0.2424 | 0.5142 |
| 38 | Cs | 0.3317 | 0.7622 | 0.8308 |
| 39 | Cs | 0.3754 | 0.5403 | 0.3320 |
| 40 | Cs | 0.7029 | 0.4494 | 0.7255 |
| 41 | Cs | 0.9562 | 0.5420 | 0.9714 |
| 42 | Cs | 0.0045 | 0.2703 | 0.4597 |
| 43 | Cs | 0.1650 | 0.7407 | 0.1604 |
| 44 | Cs | 0.9813 | 0.7506 | 0.4964 |
| 45 | Cs | 0.1578 | 0.2769 | 0.1565 |
| 46 | Cs | 0.7713 | 0.9885 | 0.3296 |
| 47 | Cs | 0.1050 | 0.0165 | 0.6727 |
| 48 | Cs | 0.5560 | 0.9435 | 0.0186 |

It was repeated 2×2×2 times, which gives 384 atoms and a box 16.2 Å wide at its narrowest. The time step was 2 fs, set by the lightest atom.

#### Heating until it flows

Three independent runs began at 100 K and were heated at 20 K/ps at zero pressure, with the cell free to change size and shape. The first run's table has every element. Each row is a mean over 2 ps. An element's order is the projection of its 20 strongest Bragg amplitudes on those of the crystal at rest, Re Σ F(hkl) F₀(hkl)* / Σ |F₀(hkl)|². Vibration lowers it gently, and melting takes it to 0. Its move is the mean squared shift, in Å², of its atoms' mean positions since two rows before. The order counts as lost from where its mean over the atoms stays under 0.25, which sliding layers or turning groups can bring about too. The box flows from where every element's move stays over 1.5 Å².

| T (K) | Enthalpy (meV/atom) | V (Å³/atom) | O order | Na order | P order | V order | As order | Nb order | Cs order | Mean order | O move | Na move | P move | V move | As move | Nb move | Cs move |
| --- | --- | --- | --- | --- | --- | --- | --- | --- | --- | --- | --- | --- | --- | --- | --- | --- | --- |
| 120 | 0.0 | 21.196 | 0.97 | 0.99 | 1.00 | 1.00 | 1.00 | 1.00 | 0.98 | 0.98 | 0.00 | 0.00 | 0.00 | 0.00 | 0.00 | 0.00 | 0.00 |
| 160 | 10.2 | 21.330 | 0.96 | 0.98 | 1.00 | 0.99 | 1.00 | 0.99 | 0.96 | 0.97 | 0.00 | 0.00 | 0.00 | 0.00 | 0.00 | 0.00 | 0.00 |
| 200 | 19.5 | 21.293 | 0.96 | 0.98 | 1.00 | 0.99 | 1.00 | 0.99 | 0.96 | 0.97 | 0.00 | 0.00 | 0.00 | 0.00 | 0.00 | 0.00 | 0.00 |
| 240 | 31.8 | 21.402 | 0.94 | 0.97 | 1.00 | 0.99 | 1.00 | 0.99 | 0.95 | 0.95 | 0.01 | 0.01 | 0.01 | 0.00 | 0.00 | 0.00 | 0.01 |
| 280 | 44.5 | 21.526 | 0.94 | 0.97 | 0.99 | 0.99 | 0.99 | 0.99 | 0.94 | 0.95 | 0.00 | 0.00 | 0.00 | 0.00 | 0.00 | 0.00 | 0.00 |
| 320 | 53.4 | 21.545 | 0.93 | 0.96 | 0.99 | 0.99 | 0.99 | 0.99 | 0.93 | 0.94 | 0.01 | 0.01 | 0.01 | 0.00 | 0.00 | 0.00 | 0.01 |
| 360 | 62.7 | 21.623 | 0.92 | 0.96 | 0.99 | 0.99 | 0.99 | 0.99 | 0.92 | 0.93 | 0.02 | 0.01 | 0.01 | 0.00 | 0.00 | 0.00 | 0.01 |
| 400 | 73.8 | 21.707 | 0.90 | 0.95 | 0.99 | 0.99 | 0.99 | 0.99 | 0.90 | 0.91 | 0.02 | 0.01 | 0.01 | 0.00 | 0.00 | 0.00 | 0.01 |
| 440 | 84.3 | 21.851 | 0.88 | 0.95 | 0.98 | 0.98 | 0.99 | 0.99 | 0.90 | 0.90 | 0.03 | 0.01 | 0.02 | 0.01 | 0.00 | 0.00 | 0.01 |
| 480 | 98.7 | 21.866 | 0.88 | 0.94 | 0.99 | 0.98 | 0.99 | 0.98 | 0.90 | 0.90 | 0.03 | 0.02 | 0.02 | 0.00 | 0.00 | 0.00 | 0.01 |
| 520 | 107.6 | 21.931 | 0.88 | 0.94 | 0.98 | 0.98 | 0.99 | 0.98 | 0.87 | 0.89 | 0.04 | 0.02 | 0.03 | 0.01 | 0.00 | 0.00 | 0.01 |
| 560 | 116.2 | 22.057 | 0.85 | 0.93 | 0.98 | 0.98 | 0.99 | 0.98 | 0.86 | 0.88 | 0.03 | 0.02 | 0.01 | 0.01 | 0.00 | 0.01 | 0.01 |
| 600 | 128.6 | 22.298 | 0.84 | 0.92 | 0.98 | 0.98 | 0.99 | 0.98 | 0.85 | 0.86 | 0.04 | 0.02 | 0.02 | 0.00 | 0.01 | 0.00 | 0.01 |
| 640 | 138.5 | 22.143 | 0.82 | 0.92 | 0.98 | 0.97 | 0.99 | 0.97 | 0.84 | 0.86 | 0.03 | 0.01 | 0.01 | 0.00 | 0.01 | 0.00 | 0.01 |
| 680 | 159.6 | 22.697 | 0.81 | 0.90 | 0.97 | 0.97 | 0.98 | 0.97 | 0.82 | 0.84 | 0.07 | 0.02 | 0.01 | 0.01 | 0.02 | 0.01 | 0.02 |
| 720 | 163.2 | 22.227 | 0.81 | 0.91 | 0.97 | 0.97 | 0.99 | 0.97 | 0.85 | 0.85 | 0.12 | 0.02 | 0.02 | 0.01 | 0.01 | 0.01 | 0.02 |
| 760 | 170.7 | 22.569 | 0.77 | 0.89 | 0.97 | 0.97 | 0.99 | 0.97 | 0.82 | 0.82 | 0.16 | 0.04 | 0.03 | 0.01 | 0.01 | 0.01 | 0.03 |
| 800 | 190.6 | 22.844 | 0.77 | 0.88 | 0.97 | 0.96 | 0.98 | 0.96 | 0.81 | 0.81 | 0.20 | 0.03 | 0.02 | 0.01 | 0.01 | 0.01 | 0.02 |
| 840 | 200.9 | 22.708 | 0.74 | 0.88 | 0.97 | 0.96 | 0.98 | 0.97 | 0.80 | 0.80 | 0.30 | 0.04 | 0.04 | 0.01 | 0.01 | 0.01 | 0.03 |
| 880 | 211.5 | 23.031 | 0.72 | 0.86 | 0.96 | 0.96 | 0.98 | 0.96 | 0.76 | 0.77 | 0.55 | 0.05 | 0.03 | 0.01 | 0.02 | 0.01 | 0.05 |
| 920 | 231.8 | 23.209 | 0.66 | 0.83 | 0.95 | 0.94 | 0.98 | 0.95 | 0.73 | 0.73 | 0.69 | 0.04 | 0.04 | 0.02 | 0.02 | 0.01 | 0.04 |
| 960 | 243.2 | 23.318 | 0.66 | 0.79 | 0.96 | 0.94 | 0.97 | 0.94 | 0.73 | 0.73 | 0.82 | 0.10 | 0.03 | 0.03 | 0.03 | 0.03 | 0.07 |
| 1000 | 257.2 | 23.267 | 0.67 | 0.83 | 0.96 | 0.96 | 0.97 | 0.95 | 0.74 | 0.73 | 0.54 | 0.10 | 0.09 | 0.04 | 0.04 | 0.02 | 0.07 |
| 1040 | 257.1 | 23.079 | 0.67 | 0.84 | 0.96 | 0.94 | 0.97 | 0.95 | 0.74 | 0.74 | 0.99 | 0.12 | 0.08 | 0.05 | 0.04 | 0.03 | 0.09 |
| 1080 | 269.0 | 23.453 | 0.63 | 0.81 | 0.96 | 0.94 | 0.98 | 0.95 | 0.73 | 0.71 | 1.09 | 0.09 | 0.07 | 0.03 | 0.03 | 0.03 | 0.07 |
| 1120 | 290.1 | 23.717 | 0.60 | 0.79 | 0.95 | 0.93 | 0.97 | 0.94 | 0.71 | 0.69 | 1.09 | 0.11 | 0.09 | 0.05 | 0.02 | 0.03 | 0.11 |
| 1160 | 306.6 | 23.980 | 0.56 | 0.76 | 0.95 | 0.92 | 0.96 | 0.93 | 0.67 | 0.65 | 1.47 | 0.12 | 0.07 | 0.05 | 0.03 | 0.02 | 0.10 |
| 1200 | 321.5 | 24.222 | 0.51 | 0.71 | 0.93 | 0.93 | 0.96 | 0.93 | 0.65 | 0.62 | 2.20 | 0.22 | 0.08 | 0.05 | 0.04 | 0.03 | 0.14 |
| 1240 | 320.8 | 24.204 | 0.52 | 0.71 | 0.92 | 0.92 | 0.96 | 0.93 | 0.64 | 0.62 | 2.04 | 0.23 | 0.11 | 0.07 | 0.06 | 0.03 | 0.17 |
| 1280 | 347.2 | 24.422 | 0.46 | 0.70 | 0.92 | 0.89 | 0.96 | 0.90 | 0.60 | 0.57 | 2.61 | 0.23 | 0.13 | 0.09 | 0.06 | 0.04 | 0.19 |
| 1320 | 363.2 | 24.848 | 0.42 | 0.60 | 0.93 | 0.87 | 0.94 | 0.88 | 0.52 | 0.52 | 2.76 | 0.79 | 0.17 | 0.12 | 0.09 | 0.11 | 0.68 |
| 1360 | 371.8 | 24.849 | 0.42 | 0.59 | 0.93 | 0.86 | 0.94 | 0.88 | 0.51 | 0.52 | 2.76 | 0.85 | 0.15 | 0.17 | 0.13 | 0.11 | 0.68 |
| 1400 | 392.0 | 24.969 | 0.41 | 0.59 | 0.92 | 0.88 | 0.94 | 0.89 | 0.53 | 0.52 | 3.10 | 0.63 | 0.17 | 0.20 | 0.13 | 0.13 | 0.44 |
| 1440 | 396.0 | 25.136 | 0.40 | 0.52 | 0.93 | 0.88 | 0.94 | 0.88 | 0.51 | 0.51 | 3.38 | 1.86 | 0.09 | 0.23 | 0.16 | 0.22 | 0.46 |
| 1480 | 409.6 | 25.494 | 0.36 | 0.49 | 0.93 | 0.87 | 0.94 | 0.87 | 0.47 | 0.47 | 3.32 | 2.15 | 0.14 | 0.26 | 0.13 | 0.15 | 0.60 |
| 1520 | 438.1 | 25.889 | 0.33 | 0.45 | 0.90 | 0.83 | 0.94 | 0.87 | 0.43 | 0.44 | 3.41 | 2.66 | 0.16 | 0.22 | 0.25 | 0.18 | 0.90 |
| 1560 | 458.7 | 26.806 | 0.23 | 0.27 | 0.88 | 0.75 | 0.86 | 0.77 | 0.25 | 0.31 | 4.33 | 4.25 | 0.26 | 0.56 | 0.63 | 0.45 | 2.12 |
| 1600 | 476.9 | 27.053 | 0.23 | 0.17 | 0.83 | 0.78 | 0.88 | 0.76 | 0.25 | 0.31 | 3.68 | 8.78 | 0.58 | 0.49 | 0.30 | 0.51 | 5.30 |
| 1640 | 482.2 | 27.472 | 0.24 | 0.17 | 0.82 | 0.77 | 0.88 | 0.74 | 0.24 | 0.31 | 4.26 | 7.87 | 0.82 | 0.88 | 1.18 | 0.74 | 6.35 |
| 1680 | 507.3 | 27.919 | 0.20 | 0.15 | 0.83 | 0.64 | 0.85 | 0.71 | 0.18 | 0.26 | 4.34 | 8.44 | 0.85 | 1.16 | 0.77 | 0.80 | 6.95 |
| 1720 | 529.9 | 28.728 | 0.16 | 0.06 | 0.83 | 0.54 | 0.82 | 0.60 | 0.13 | 0.21 | 4.85 | 9.90 | 0.94 | 2.11 | 0.69 | 2.05 | 10.87 |
| 1760 | 534.3 | 27.942 | 0.16 | 0.06 | 0.83 | 0.66 | 0.86 | 0.65 | 0.15 | 0.22 | 4.57 | 11.19 | 0.88 | 1.20 | 1.26 | 1.43 | 12.06 |
| 1800 | 538.5 | 27.930 | 0.19 | 0.07 | 0.85 | 0.72 | 0.82 | 0.75 | 0.22 | 0.26 | 5.15 | 13.48 | 1.02 | 2.12 | 1.56 | 2.24 | 11.29 |
| 1840 | 555.4 | 28.676 | 0.15 | 0.04 | 0.78 | 0.60 | 0.77 | 0.62 | 0.13 | 0.20 | 5.42 | 7.54 | 1.74 | 2.11 | 1.05 | 1.88 | 12.85 |
| 1880 | 577.4 | 29.050 | 0.16 | 0.05 | 0.72 | 0.52 | 0.73 | 0.63 | 0.10 | 0.19 | 4.80 | 9.37 | 1.78 | 1.58 | 1.23 | 1.15 | 13.37 |
| 1920 | 598.2 | 29.388 | 0.14 | 0.03 | 0.72 | 0.47 | 0.74 | 0.66 | 0.08 | 0.17 | 5.28 | 12.76 | 1.36 | 2.71 | 1.51 | 2.00 | 15.73 |
| 1960 | 586.6 | 29.363 | 0.14 | 0.10 | 0.70 | 0.50 | 0.84 | 0.58 | 0.06 | 0.17 | 5.40 | 13.37 | 1.50 | 2.82 | 1.83 | 2.15 | 18.55 |
| 2000 | 607.4 | 29.550 | 0.09 | 0.06 | 0.65 | 0.30 | 0.66 | 0.30 | 0.05 | 0.12 | 7.42 | 16.99 | 2.77 | 5.34 | 3.93 | 3.85 | 20.96 |
| 2040 | 632.4 | 29.706 | 0.07 | 0.05 | 0.44 | 0.25 | 0.56 | 0.25 | 0.02 | 0.08 | 7.86 | 20.95 | 5.24 | 4.05 | 4.14 | 4.66 | 23.00 |
| 2080 | 641.9 | 30.368 | 0.02 | -0.01 | 0.31 | 0.21 | 0.31 | 0.23 | 0.01 | 0.04 | 8.44 | 27.40 | 4.62 | 5.90 | 5.34 | 4.96 | 18.71 |
| 2120 | 658.6 | 31.374 | 0.04 | -0.03 | 0.27 | 0.18 | 0.24 | 0.13 | 0.01 | 0.04 | 10.74 | 23.97 | 6.71 | 7.35 | 8.72 | 6.91 | 23.03 |
| 2160 | 661.9 | 31.108 | 0.01 | -0.01 | 0.15 | 0.06 | 0.11 | 0.13 | 0.01 | 0.02 | 12.82 | 19.98 | 16.68 | 6.91 | 10.59 | 8.24 | 23.95 |
| 2200 | 708.4 | 31.441 | 0.02 | 0.00 | 0.09 | 0.04 | 0.03 | 0.13 | 0.02 | 0.02 | 11.33 | 18.46 | 9.41 | 8.70 | 8.36 | 5.87 | 20.74 |
| 2240 | 709.7 | 32.085 | 0.01 | 0.01 | 0.04 | 0.04 | 0.00 | 0.03 | -0.01 | 0.00 | 11.00 | 28.19 | 3.98 | 9.55 | 11.20 | 6.65 | 27.95 |
| 2280 | 698.4 | 33.085 | 0.01 | 0.01 | -0.04 | 0.04 | -0.04 | 0.01 | 0.00 | 0.01 | 16.04 | 31.93 | 9.32 | 15.16 | 10.51 | 13.76 | 32.47 |
| 2320 | 717.6 | 34.010 | -0.02 | 0.02 | 0.02 | -0.02 | -0.06 | 0.00 | -0.01 | -0.01 | 11.82 | 25.70 | 7.59 | 7.75 | 10.37 | 9.51 | 31.11 |

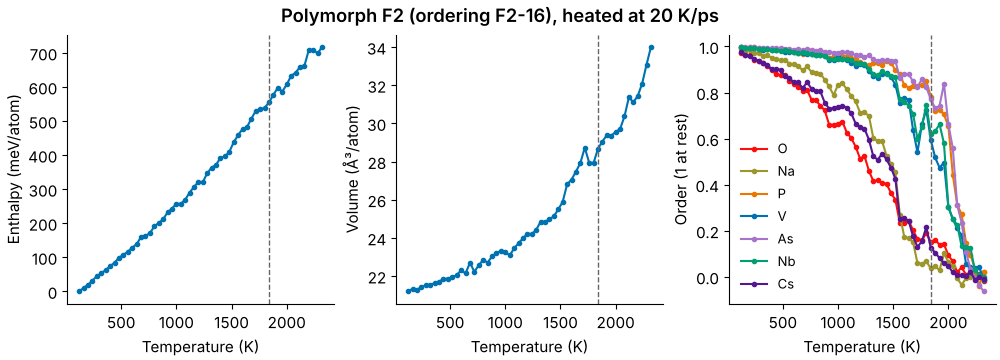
The enthalpy (from the first point), volume and each element's order as polymorph F2 (ordering F2-16) is heated at 20 K/ps in the learned potential. The dashed line, at 1840 K, is where the order's mean over the atoms falls under 0.25 for good.

Heated at 20 K/ps, the crystal lost its order at about 1840 K, and all its atoms flowed from about 1960 K. A perfect crystal with no surface superheats at this rate, so it would melt below where it flowed.

Another run, with the order's mean over the atoms, and the least move among the elements:

| T (K) | Enthalpy (meV/atom) | V (Å³/atom) | Mean order | Move |
| --- | --- | --- | --- | --- |
| 120 | 0.0 | 21.224 | 0.98 | 0.00 |
| 160 | 11.2 | 21.254 | 0.97 | 0.00 |
| 200 | 21.0 | 21.391 | 0.96 | 0.00 |
| 240 | 31.4 | 21.500 | 0.96 | 0.00 |
| 280 | 42.4 | 21.553 | 0.94 | 0.00 |
| 320 | 53.5 | 21.570 | 0.93 | 0.00 |
| 360 | 63.7 | 21.627 | 0.92 | 0.00 |
| 400 | 74.0 | 21.673 | 0.91 | 0.00 |
| 440 | 84.6 | 21.796 | 0.90 | 0.00 |
| 480 | 98.7 | 22.021 | 0.89 | 0.00 |
| 520 | 110.3 | 21.941 | 0.88 | 0.00 |
| 560 | 117.5 | 22.229 | 0.88 | 0.00 |
| 600 | 135.7 | 22.254 | 0.86 | 0.00 |
| 640 | 140.7 | 22.197 | 0.85 | 0.00 |
| 680 | 155.1 | 22.367 | 0.84 | 0.00 |
| 720 | 155.8 | 22.433 | 0.84 | 0.01 |
| 760 | 171.9 | 22.383 | 0.83 | 0.01 |
| 800 | 178.1 | 22.451 | 0.82 | 0.01 |
| 840 | 196.5 | 22.636 | 0.79 | 0.01 |
| 880 | 205.8 | 22.828 | 0.78 | 0.01 |
| 920 | 230.5 | 23.095 | 0.77 | 0.01 |
| 960 | 239.2 | 23.193 | 0.76 | 0.02 |
| 1000 | 258.2 | 23.319 | 0.71 | 0.03 |
| 1040 | 263.1 | 23.095 | 0.74 | 0.02 |
| 1080 | 276.2 | 23.290 | 0.69 | 0.02 |
| 1120 | 280.9 | 23.328 | 0.69 | 0.03 |
| 1160 | 294.9 | 23.837 | 0.67 | 0.02 |
| 1200 | 310.3 | 23.906 | 0.63 | 0.04 |
| 1240 | 324.7 | 24.102 | 0.62 | 0.04 |
| 1280 | 345.8 | 24.042 | 0.60 | 0.06 |
| 1320 | 360.3 | 24.358 | 0.57 | 0.07 |
| 1360 | 364.0 | 24.542 | 0.55 | 0.07 |
| 1400 | 392.3 | 24.691 | 0.53 | 0.07 |
| 1440 | 406.0 | 24.869 | 0.51 | 0.05 |
| 1480 | 394.7 | 25.213 | 0.49 | 0.09 |
| 1520 | 417.9 | 25.390 | 0.48 | 0.11 |
| 1560 | 443.6 | 25.954 | 0.41 | 0.27 |
| 1600 | 460.5 | 26.354 | 0.36 | 0.35 |
| 1640 | 469.0 | 26.479 | 0.28 | 0.54 |
| 1680 | 490.2 | 26.991 | 0.30 | 0.47 |
| 1720 | 505.3 | 27.234 | 0.29 | 0.78 |
| 1760 | 532.7 | 28.062 | 0.26 | 0.51 |
| 1800 | 567.4 | 28.732 | 0.19 | 1.34 |
| 1840 | 586.0 | 29.426 | 0.17 | 1.26 |
| 1880 | 592.1 | 30.284 | 0.12 | 2.07 |
| 1920 | 596.0 | 30.338 | 0.07 | 4.57 |
| 1960 | 610.8 | 30.802 | 0.02 | 5.38 |
| 2000 | 605.4 | 30.588 | 0.03 | 3.24 |
| 2040 | 602.9 | 29.775 | 0.05 | 6.03 |
| 2080 | 637.4 | 30.064 | 0.02 | 7.67 |
| 2120 | 655.0 | 30.636 | 0.02 | 4.34 |
| 2160 | 673.8 | 31.782 | 0.00 | 6.44 |
| 2200 | 694.1 | 32.968 | 0.00 | 13.25 |
| 2240 | 695.8 | 32.814 | 0.01 | 7.55 |

Another run, with the order's mean over the atoms, and the least move among the elements:

| T (K) | Enthalpy (meV/atom) | V (Å³/atom) | Mean order | Move |
| --- | --- | --- | --- | --- |
| 120 | 0.0 | 21.207 | 0.98 | 0.00 |
| 160 | 10.2 | 21.309 | 0.97 | 0.00 |
| 200 | 21.2 | 21.317 | 0.97 | 0.00 |
| 240 | 29.7 | 21.443 | 0.96 | 0.00 |
| 280 | 40.9 | 21.542 | 0.95 | 0.00 |
| 320 | 51.5 | 21.545 | 0.94 | 0.00 |
| 360 | 63.9 | 21.668 | 0.93 | 0.00 |
| 400 | 74.7 | 21.723 | 0.92 | 0.00 |
| 440 | 83.3 | 21.792 | 0.91 | 0.00 |
| 480 | 96.2 | 21.846 | 0.90 | 0.00 |
| 520 | 107.5 | 21.841 | 0.90 | 0.00 |
| 560 | 118.5 | 21.955 | 0.89 | 0.00 |
| 600 | 126.8 | 22.062 | 0.87 | 0.01 |
| 640 | 140.8 | 22.175 | 0.85 | 0.00 |
| 680 | 152.6 | 22.227 | 0.85 | 0.01 |
| 720 | 162.8 | 22.376 | 0.83 | 0.00 |
| 760 | 176.8 | 22.530 | 0.80 | 0.01 |
| 800 | 184.6 | 22.498 | 0.80 | 0.01 |
| 840 | 194.9 | 22.688 | 0.78 | 0.01 |
| 880 | 203.9 | 22.955 | 0.78 | 0.01 |
| 920 | 223.9 | 22.953 | 0.77 | 0.02 |
| 960 | 242.6 | 23.174 | 0.73 | 0.01 |
| 1000 | 253.6 | 23.292 | 0.74 | 0.02 |
| 1040 | 256.3 | 23.103 | 0.75 | 0.02 |
| 1080 | 257.7 | 23.459 | 0.72 | 0.02 |
| 1120 | 281.3 | 23.838 | 0.68 | 0.02 |
| 1160 | 293.0 | 23.479 | 0.67 | 0.02 |
| 1200 | 301.9 | 23.689 | 0.66 | 0.04 |
| 1240 | 325.1 | 23.909 | 0.61 | 0.02 |
| 1280 | 328.3 | 24.202 | 0.60 | 0.06 |
| 1320 | 349.4 | 24.299 | 0.59 | 0.04 |
| 1360 | 370.5 | 24.584 | 0.57 | 0.05 |
| 1400 | 386.5 | 24.876 | 0.53 | 0.06 |
| 1440 | 399.4 | 25.377 | 0.51 | 0.06 |
| 1480 | 414.7 | 25.612 | 0.45 | 0.15 |
| 1520 | 431.8 | 26.253 | 0.40 | 0.20 |
| 1560 | 454.1 | 26.774 | 0.35 | 0.56 |
| 1600 | 482.3 | 27.467 | 0.30 | 0.47 |
| 1640 | 491.5 | 27.503 | 0.27 | 0.52 |
| 1680 | 494.9 | 27.663 | 0.26 | 0.61 |
| 1720 | 513.5 | 27.860 | 0.24 | 1.04 |
| 1760 | 536.5 | 28.172 | 0.26 | 0.71 |
| 1800 | 549.8 | 27.984 | 0.25 | 0.89 |
| 1840 | 555.4 | 28.469 | 0.23 | 0.65 |
| 1880 | 577.3 | 29.025 | 0.20 | 1.12 |
| 1920 | 589.1 | 29.479 | 0.19 | 1.43 |
| 1960 | 610.2 | 30.043 | 0.15 | 1.62 |
| 2000 | 620.2 | 30.288 | 0.11 | 1.70 |
| 2040 | 622.6 | 30.016 | 0.09 | 3.13 |
| 2080 | 655.3 | 30.799 | 0.06 | 5.94 |
| 2120 | 664.4 | 31.686 | 0.03 | 6.13 |
| 2160 | 686.6 | 31.613 | 0.04 | 5.67 |
| 2200 | 685.0 | 32.504 | 0.00 | 11.16 |
| 2240 | 696.7 | 32.623 | 0.00 | 6.42 |
| 2280 | 713.7 | 32.986 | 0.00 | 6.37 |
| 2320 | 702.8 | 33.435 | -0.01 | 9.14 |
| 2360 | 730.7 | 33.532 | 0.00 | 7.57 |

Read in the same way, the runs give:

| Run | Order lost (K) | Flows (K) |
| --- | --- | --- |
| 1 | 1840 | 1960 |
| 2 | 1800 | 1880 |
| 3 | 1800 | 1960 |

Over 3 independent heating runs the order was lost at 1813 ± 20 K. That error is the runs' scatter, and leaves out the potential's own. It is the standard error of the mean, or half the step between rows if that is larger.

#### The crystal beside its own melt

A second copy of the box was melted, and cooled to 1520 K. That melt and the crystal were each followed there for 8 ps at zero pressure. The enthalpy is from the crystal at rest. Errors are from five blocks, and are doubled, since blocks so short are correlated.

|  | Enthalpy (meV/atom) | V (Å³/atom) |
| --- | --- | --- |
| Crystal | 454.3 ± 9.8 | 25.454 ± 0.433 |
| Melt | 520.5 ± 6.3 | 29.455 ± 0.271 |

So the heat of melting at that temperature is 520.5 − 454.3 = 66 ± 12 meV per atom, and the volume changes by 29.455/25.454 − 1 = 16%. A melt that is thick at that temperature may not have had time to settle, which those errors leave out.

A surface takes away the barrier to melting, so such a melt was stacked on a slab of the crystal 35.1 Å thick, cut across the a axis where that leaves the least dipole. That gave 1152 atoms, 56.3 Å long, with two interfaces of 567 Å². Copies settled for 4 ps at each temperature and then ran for 40 ps at zero pressure. Melting takes up heat and freezing gives it out, so the enthalpy shows which side grows. The table has it in meV per atom, from the mean of each run's first three values.

| Time (ps) | 1210 K | 1360 K | 1510 K | 1660 K | 1810 K | 1970 K |
| --- | --- | --- | --- | --- | --- | --- |
| 1 | -2.9 | 0.8 | 4.8 | -6.8 | -4.3 | 2.3 |
| 3 | 6.7 | 2.8 | 0.3 | -0.3 | 4.3 | 5.8 |
| 5 | -3.8 | -3.6 | -5.1 | 7.2 | 0.0 | -8.2 |
| 7 | -2.2 | -6.3 | 5.0 | 8.3 | 6.4 | 0.5 |
| 9 | -1.9 | -0.6 | 7.8 | 8.7 | 6.9 | 1.2 |
| 11 | 2.6 | -1.3 | 12.7 | 0.3 | 7.4 | 8.0 |
| 13 | 5.8 | -5.2 | 8.8 | 6.5 | 8.7 | 4.2 |
| 15 | 0.7 | -5.0 | 4.4 | 4.3 | 9.2 | -1.4 |
| 17 | -3.2 | -4.4 | 0.6 | 7.3 | 10.3 | 3.3 |
| 19 | -2.9 | 0.9 | -1.6 | -2.4 | 8.7 | 7.7 |
| 21 | -6.3 | -2.0 | 0.1 | 0.8 | 14.3 | 6.9 |
| 23 | 2.0 | -7.1 | 12.5 | -4.9 | 5.5 | -3.7 |
| 25 | -2.8 | -6.1 | 7.6 | 0.1 | 15.9 | 4.5 |
| 27 | 8.3 | -4.7 | 3.9 | 15.0 | 3.8 | 3.8 |
| 29 | 6.4 | 1.5 | -5.2 | 7.1 | 2.5 | -1.9 |
| 31 | 2.0 | 2.4 | 1.5 | 9.6 | 9.5 | 4.9 |
| 33 | -2.4 | -2.0 | 9.4 | 12.7 | 12.4 | 9.8 |
| 35 | 0.6 | -4.7 | 13.1 | 8.7 | 8.6 | 8.7 |
| 37 | 7.6 | 4.2 | 6.1 | 3.3 | 3.2 | 9.0 |
| 39 | 5.8 | -0.5 | 5.2 | -8.9 | 2.4 | 2.9 |

The mean of the last three values, over the heat of melting of 66 meV per atom, is the run's rise, which is about the share of the box that melted between those times. It misses what melted sooner, so it can be small in a hot run whose slab has gone. Its error is from the scatter between successive values, taken 1.6 times since they are correlated. The table also gives the share of each element's atoms in the slab that ended within 1.5 Å of where they began, and the share of the melt's atoms within 0.7 Å of the crystal's lattice, carried on beyond its faces, at the start and at the end. A run melts if its rise is over 6% and over twice its error. If instead no element kept 30% of its places, its slab counts as gone, by melting while it settled, provided that a colder run melted. Otherwise it has only left its places, as sliding would do too. It grows if half the melt ends on the lattice, or if the enthalpy fell by 6% and the share on the lattice rose by 10 points, since a cold melt also gives out heat by relaxing.

| T (K) | Rise (%) | O kept (%) | Na kept (%) | P kept (%) | V kept (%) | As kept (%) | Nb kept (%) | Cs kept (%) | Melt on the lattice (%) | Verdict |
| --- | --- | --- | --- | --- | --- | --- | --- | --- | --- | --- |
| 1210 | 7 ± 8 | 27 | 27 | 100 | 94 | 88 | 84 | 32 | 3 to 5 | steady |
| 1360 | -1 ± 6 | 15 | 4 | 81 | 72 | 62 | 72 | 8 | 3 to 2 | steady |
| 1510 | 12 ± 8 | 14 | 4 | 31 | 44 | 31 | 59 | 2 | 4 to 2 | steady |
| 1660 | 2 ± 9 | 1 | 0 | 0 | 3 | 0 | 0 | 0 | 3 to 2 | left its places |
| 1810 | 7 ± 8 | 1 | 0 | 0 | 0 | 0 | 0 | 0 | 1 to 1 | left its places |
| 1970 | 10 ± 9 | 1 | 0 | 0 | 0 | 0 | 0 | 0 | 3 to 2 | left its places |

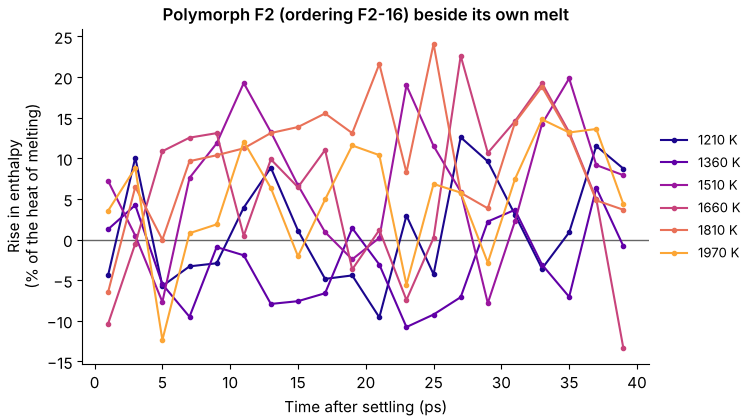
The enthalpy of a box of polymorph F2 (ordering F2-16) and its melt against time, at 6 temperatures, from each run's start and as a share of the heat of melting. A rising line is melting, and a falling one is growth or a relaxing melt. A level line is a slab that neither melts nor grows, or one that has already gone.

Beside its own melt the slab's atoms left their places from 1660 K, but with no clear rise in the enthalpy. That may be melting, sliding or a change of structure, so the test gave no firm bound. A complex crystal grows far more slowly than it melts, and a slab this thin can melt a little below the bulk. This is melting to a liquid of the same composition, and a real sample may first split into other compounds, which takes longer than any of these runs.

#### Runs at fixed temperatures

Independent runs began from the crystal at rest. Each settled for 10 ps and was measured for 20 ps at zero pressure, and then ran for 20 ps in its mean cell with a weak thermostat, so that the vibrations are undisturbed. The temperatures were chosen from the runs above. The enthalpy is measured from the crystal at rest, and errors are from five blocks.

| T set (K) | T found (K) | Enthalpy (meV/atom) | V (Å³/atom) | a (Å) | b (Å) | c (Å) | α (°) | β (°) | γ (°) |
| --- | --- | --- | --- | --- | --- | --- | --- | --- | --- |
| 300 | 296 | 78.2 ± 1.0 | 21.534 ± 0.006 | 8.539 ± 0.009 | 8.782 ± 0.016 | 14.367 ± 0.042 | 89.34 ± 0.14 | 73.69 ± 0.13 | 88.46 ± 0.06 |
| 575 | 577 | 155.3 ± 1.9 | 22.179 ± 0.026 | 8.538 ± 0.021 | 8.789 ± 0.017 | 14.760 ± 0.010 | 89.41 ± 0.07 | 74.06 ± 0.19 | 88.76 ± 0.08 |
| 850 | 852 | 233.8 ± 0.8 | 22.772 ± 0.028 | 8.646 ± 0.038 | 8.900 ± 0.047 | 14.790 ± 0.046 | 89.41 ± 0.25 | 73.90 ± 0.19 | 89.17 ± 0.16 |
| 1125 | 1116 | 317.9 ± 2.8 | 23.670 ± 0.067 | 8.885 ± 0.051 | 9.148 ± 0.023 | 14.660 ± 0.017 | 89.27 ± 0.22 | 72.58 ± 0.36 | 88.91 ± 0.03 |
| 1400 | 1401 | 438.8 ± 5.4 | 26.115 ± 0.192 | 9.285 ± 0.015 | 9.457 ± 0.078 | 15.131 ± 0.074 | 89.90 ± 0.33 | 70.74 ± 0.43 | 89.65 ± 0.40 |

A run that is still changing shows a drift. These are successive tenths of each measured stretch, as the enthalpy in meV per atom and V in Å³ per atom.

| Tenth | 300 K | 575 K | 850 K | 1125 K | 1400 K |
| --- | --- | --- | --- | --- | --- |
| 1 | 75.2, 21.557 | 151.4, 22.204 | 236.4, 22.986 | 314.1, 23.590 | 437.3, 25.920 |
| 2 | 73.7, 21.479 | 154.4, 22.304 | 228.8, 22.717 | 304.5, 23.450 | 425.1, 25.641 |
| 3 | 78.3, 21.586 | 156.7, 22.189 | 228.8, 22.634 | 313.7, 23.409 | 428.4, 25.960 |
| 4 | 79.3, 21.512 | 160.5, 22.216 | 235.8, 22.765 | 320.0, 23.732 | 431.5, 25.625 |
| 5 | 80.5, 21.564 | 163.2, 22.223 | 238.3, 22.774 | 319.9, 23.723 | 435.7, 25.577 |
| 6 | 78.3, 21.485 | 157.7, 22.131 | 235.2, 22.871 | 313.4, 23.607 | 425.6, 26.101 |
| 7 | 79.1, 21.502 | 155.0, 22.181 | 234.8, 22.927 | 315.3, 23.563 | 459.9, 26.718 |
| 8 | 81.6, 21.584 | 154.6, 22.144 | 233.8, 22.583 | 326.0, 23.809 | 454.3, 26.583 |
| 9 | 78.3, 21.557 | 148.9, 22.106 | 234.1, 22.787 | 322.4, 23.878 | 442.8, 26.628 |
| 10 | 78.0, 21.511 | 150.8, 22.087 | 232.4, 22.681 | 330.0, 23.941 | 446.9, 26.396 |

Straight lines were put through the runs at 300, 575, 850 and 1125 K. They take the two coldest runs, and further ones for as long as the framework stands, no element diffuses and the relaxed frame stays within 3 meV per atom of the coldest's (below). A line's slope is Σ (T − T̄) y / Σ (T − T̄)², where T is the temperature found and Σ (T − T̄)² = 374085 K². With y = ln V, the volume's expansion is 42.380/374085 = 113 ± 8 × 10⁻⁶/K. The same for a, b and c gives 48 ± 16, 49 ± 16 and 23 ± 21 × 10⁻⁶/K. With y the enthalpy in meV, the heat capacity is 109048/374085 = 0.2915 meV/K per atom, or 3.38 ± 0.08 k. The errors are from the blocks' errors, or from the points' scatter about the line where that is larger. These are means over that range with classical nuclei, and a classical harmonic crystal has exactly 3 k.

#### Whether it survives

The last frame of each run was relaxed at 0 K, cell and all. A crystal that only vibrated returns to its starting energy, one that gathered defects ends above it, and an end below it is a lower structure or distortion that this box can hold. The framework counts as standing if the order's mean over the atoms is over 0.2 and some element's is over 0.3.

| T (K) | O order | Na order | P order | V order | As order | Nb order | Cs order | Mean order | Relaxed energy (meV/atom) | Relaxed V (Å³/atom) | Atoms off their sites |
| --- | --- | --- | --- | --- | --- | --- | --- | --- | --- | --- | --- |
| 300 | 0.92 | 0.96 | 0.99 | 0.99 | 0.99 | 0.99 | 0.93 | 0.93 | 0.0 | 21.023 | 0 |
| 575 | 0.84 | 0.93 | 0.97 | 0.97 | 0.99 | 0.98 | 0.85 | 0.87 | 0.0 | 21.022 | 0 |
| 850 | 0.76 | 0.87 | 0.96 | 0.96 | 0.98 | 0.96 | 0.79 | 0.80 | 0.0 | 21.023 | 0 |
| 1125 | 0.59 | 0.76 | 0.95 | 0.93 | 0.97 | 0.94 | 0.69 | 0.67 | 0.0 | 21.022 | 0 |
| 1400 | 0.25 | 0.14 | 0.89 | 0.82 | 0.90 | 0.80 | 0.36 | 0.35 | 36.5 (not fully relaxed) | 22.465 | 139 O, 23 Na, 2 P, 4 V, 7 Nb, 61 Cs |

The framework stood for 50 ps at 300, 575, 850, 1125 and 1400 K. Relaxed at 0 K, the last frame from 300, 575, 850 and 1125 K returned to the starting structure. That from 1400 K ended 36.5 meV per atom above the starting structure, with 236 atoms more than 0.7 Å from any starting site of their element. O changed place at 575, 850, 1125 and 1400 K without travelling far, whether by hops, by groups that turn or by a part that slid. Na diffused through the standing framework at 1400 K, with D = 3.3 × 10⁻⁵ cm²/s at 1400 K. Most P atoms were at some time over 1 Å from their first site at 1400 K, though no D was resolved. Wide swings, groups that turn or tilt, and a few hops can each do that. Most V atoms were at some time over 1 Å from their first site at 1400 K, though no D was resolved. Wide swings, groups that turn or tilt, and a few hops can each do that. Most Nb atoms were at some time over 1 Å from their first site at 1400 K, though no D was resolved. Wide swings, groups that turn or tilt, and a few hops can each do that. Cs diffused through the standing framework at 1400 K, with D = 1.7 × 10⁻⁵ cm²/s at 1400 K.

#### Thermal motion

The atoms' paths were followed over the last 40 ps of each run.

The mean squared displacement of O, in Å²:

| Time (ps) | 300 K | 575 K | 850 K | 1125 K | 1400 K |
| --- | --- | --- | --- | --- | --- |
| 0.05 | 0.057 | 0.107 | 0.160 | 0.209 | 0.265 |
| 0.10 | 0.118 | 0.232 | 0.352 | 0.468 | 0.605 |
| 0.15 | 0.172 | 0.352 | 0.551 | 0.760 | 1.023 |
| 0.25 | 0.173 | 0.385 | 0.649 | 1.008 | 1.549 |
| 0.45 | 0.203 | 0.445 | 0.777 | 1.343 | 2.363 |
| 0.75 | 0.192 | 0.446 | 0.820 | 1.647 | 3.248 |
| 1.35 | 0.185 | 0.439 | 0.864 | 2.018 | 4.389 |
| 2.30 | 0.192 | 0.461 | 0.970 | 2.541 | 5.485 |
| 4.00 | 0.194 | 0.504 | 1.135 | 3.228 | 6.508 |
| 6.00 | 0.198 | 0.548 | 1.288 | 3.832 | 6.987 |
| 8.00 | 0.193 | 0.582 | 1.431 | 4.273 | 7.164 |
| 10.00 | 0.192 | 0.612 | 1.552 | 4.589 | 7.310 |
| 12.00 | 0.190 | 0.669 | 1.655 | 4.741 | 7.282 |
| 14.00 | 0.187 | 0.695 | 1.740 | 4.945 | 7.425 |
| 16.00 | 0.188 | 0.715 | 1.870 | 4.938 | 7.421 |

The mean squared displacement of Na, in Å²:

| Time (ps) | 300 K | 575 K | 850 K | 1125 K | 1400 K |
| --- | --- | --- | --- | --- | --- |
| 0.05 | 0.061 | 0.118 | 0.177 | 0.232 | 0.308 |
| 0.10 | 0.105 | 0.219 | 0.357 | 0.510 | 0.763 |
| 0.15 | 0.080 | 0.187 | 0.349 | 0.567 | 1.036 |
| 0.25 | 0.122 | 0.255 | 0.424 | 0.656 | 1.366 |
| 0.45 | 0.141 | 0.304 | 0.536 | 0.900 | 2.049 |
| 0.75 | 0.133 | 0.293 | 0.543 | 1.028 | 2.847 |
| 1.35 | 0.120 | 0.267 | 0.493 | 0.984 | 4.024 |
| 2.30 | 0.127 | 0.274 | 0.510 | 1.013 | 5.696 |
| 4.00 | 0.129 | 0.274 | 0.501 | 1.022 | 8.544 |
| 6.00 | 0.130 | 0.267 | 0.520 | 1.039 | 12.120 |
| 8.00 | 0.126 | 0.261 | 0.524 | 0.988 | 15.679 |
| 10.00 | 0.129 | 0.267 | 0.486 | 0.985 | 19.986 |
| 12.00 | 0.125 | 0.273 | 0.511 | 1.060 | 23.308 |
| 14.00 | 0.129 | 0.250 | 0.480 | 0.962 | 28.298 |
| 16.00 | 0.139 | 0.279 | 0.502 | 1.048 | 32.193 |

The mean squared displacement of P, in Å²:

| Time (ps) | 300 K | 575 K | 850 K | 1125 K | 1400 K |
| --- | --- | --- | --- | --- | --- |
| 0.05 | 0.019 | 0.037 | 0.055 | 0.072 | 0.093 |
| 0.10 | 0.048 | 0.098 | 0.146 | 0.194 | 0.256 |
| 0.15 | 0.065 | 0.140 | 0.211 | 0.291 | 0.398 |
| 0.25 | 0.072 | 0.168 | 0.258 | 0.375 | 0.558 |
| 0.45 | 0.096 | 0.224 | 0.346 | 0.506 | 0.813 |
| 0.75 | 0.092 | 0.213 | 0.350 | 0.544 | 1.005 |
| 1.35 | 0.089 | 0.198 | 0.308 | 0.521 | 1.119 |
| 2.30 | 0.095 | 0.201 | 0.323 | 0.535 | 1.183 |
| 4.00 | 0.092 | 0.196 | 0.333 | 0.529 | 1.237 |
| 6.00 | 0.092 | 0.196 | 0.318 | 0.508 | 1.141 |
| 8.00 | 0.090 | 0.177 | 0.328 | 0.513 | 1.331 |
| 10.00 | 0.088 | 0.190 | 0.314 | 0.461 | 1.310 |
| 12.00 | 0.087 | 0.186 | 0.314 | 0.489 | 1.213 |
| 14.00 | 0.096 | 0.198 | 0.288 | 0.500 | 1.318 |
| 16.00 | 0.082 | 0.200 | 0.320 | 0.479 | 1.364 |

The mean squared displacement of V, in Å²:

| Time (ps) | 300 K | 575 K | 850 K | 1125 K | 1400 K |
| --- | --- | --- | --- | --- | --- |
| 0.05 | 0.017 | 0.033 | 0.049 | 0.065 | 0.086 |
| 0.10 | 0.043 | 0.084 | 0.126 | 0.166 | 0.224 |
| 0.15 | 0.061 | 0.124 | 0.191 | 0.259 | 0.366 |
| 0.25 | 0.067 | 0.138 | 0.223 | 0.328 | 0.537 |
| 0.45 | 0.076 | 0.161 | 0.267 | 0.414 | 0.786 |
| 0.75 | 0.071 | 0.157 | 0.263 | 0.431 | 0.963 |
| 1.35 | 0.065 | 0.135 | 0.230 | 0.386 | 1.087 |
| 2.30 | 0.070 | 0.143 | 0.245 | 0.392 | 1.129 |
| 4.00 | 0.073 | 0.144 | 0.245 | 0.386 | 1.209 |
| 6.00 | 0.068 | 0.144 | 0.240 | 0.388 | 1.248 |
| 8.00 | 0.069 | 0.138 | 0.242 | 0.376 | 1.198 |
| 10.00 | 0.063 | 0.142 | 0.252 | 0.425 | 1.211 |
| 12.00 | 0.069 | 0.147 | 0.230 | 0.363 | 1.216 |
| 14.00 | 0.065 | 0.134 | 0.271 | 0.393 | 1.248 |
| 16.00 | 0.074 | 0.139 | 0.234 | 0.398 | 1.301 |

The mean squared displacement of As, in Å²:

| Time (ps) | 300 K | 575 K | 850 K | 1125 K | 1400 K |
| --- | --- | --- | --- | --- | --- |
| 0.05 | 0.014 | 0.028 | 0.042 | 0.053 | 0.070 |
| 0.10 | 0.039 | 0.079 | 0.119 | 0.151 | 0.199 |
| 0.15 | 0.059 | 0.123 | 0.189 | 0.246 | 0.337 |
| 0.25 | 0.064 | 0.139 | 0.237 | 0.335 | 0.530 |
| 0.45 | 0.078 | 0.155 | 0.269 | 0.414 | 0.766 |
| 0.75 | 0.073 | 0.154 | 0.256 | 0.434 | 0.947 |
| 1.35 | 0.064 | 0.131 | 0.234 | 0.385 | 1.054 |
| 2.30 | 0.070 | 0.137 | 0.238 | 0.402 | 1.093 |
| 4.00 | 0.071 | 0.137 | 0.236 | 0.416 | 1.130 |
| 6.00 | 0.065 | 0.139 | 0.239 | 0.405 | 1.169 |
| 8.00 | 0.067 | 0.130 | 0.243 | 0.384 | 1.130 |
| 10.00 | 0.060 | 0.127 | 0.227 | 0.425 | 1.142 |
| 12.00 | 0.059 | 0.123 | 0.237 | 0.417 | 1.231 |
| 14.00 | 0.061 | 0.125 | 0.224 | 0.392 | 1.217 |
| 16.00 | 0.073 | 0.143 | 0.205 | 0.412 | 1.226 |

The mean squared displacement of Nb, in Å²:

| Time (ps) | 300 K | 575 K | 850 K | 1125 K | 1400 K |
| --- | --- | --- | --- | --- | --- |
| 0.05 | 0.013 | 0.026 | 0.038 | 0.049 | 0.065 |
| 0.10 | 0.036 | 0.071 | 0.106 | 0.137 | 0.184 |
| 0.15 | 0.058 | 0.115 | 0.176 | 0.231 | 0.321 |
| 0.25 | 0.066 | 0.142 | 0.232 | 0.320 | 0.514 |
| 0.45 | 0.076 | 0.163 | 0.270 | 0.380 | 0.740 |
| 0.75 | 0.066 | 0.144 | 0.258 | 0.386 | 0.905 |
| 1.35 | 0.060 | 0.131 | 0.224 | 0.352 | 0.995 |
| 2.30 | 0.063 | 0.135 | 0.238 | 0.370 | 1.032 |
| 4.00 | 0.062 | 0.136 | 0.242 | 0.368 | 1.086 |
| 6.00 | 0.068 | 0.137 | 0.244 | 0.362 | 1.136 |
| 8.00 | 0.064 | 0.134 | 0.232 | 0.394 | 1.124 |
| 10.00 | 0.058 | 0.128 | 0.225 | 0.375 | 1.241 |
| 12.00 | 0.059 | 0.141 | 0.209 | 0.369 | 1.108 |
| 14.00 | 0.058 | 0.133 | 0.226 | 0.378 | 1.177 |
| 16.00 | 0.068 | 0.144 | 0.232 | 0.378 | 1.159 |

The mean squared displacement of Cs, in Å²:

| Time (ps) | 300 K | 575 K | 850 K | 1125 K | 1400 K |
| --- | --- | --- | --- | --- | --- |
| 0.05 | 0.014 | 0.027 | 0.040 | 0.051 | 0.068 |
| 0.10 | 0.049 | 0.096 | 0.141 | 0.183 | 0.239 |
| 0.15 | 0.094 | 0.183 | 0.272 | 0.355 | 0.468 |
| 0.25 | 0.164 | 0.330 | 0.501 | 0.674 | 0.940 |
| 0.45 | 0.171 | 0.369 | 0.609 | 0.928 | 1.601 |
| 0.75 | 0.133 | 0.300 | 0.532 | 0.946 | 2.178 |
| 1.35 | 0.134 | 0.286 | 0.490 | 0.847 | 2.897 |
| 2.30 | 0.140 | 0.288 | 0.505 | 0.872 | 3.940 |
| 4.00 | 0.141 | 0.296 | 0.510 | 0.872 | 5.648 |
| 6.00 | 0.142 | 0.293 | 0.507 | 0.885 | 7.694 |
| 8.00 | 0.137 | 0.296 | 0.515 | 0.875 | 9.656 |
| 10.00 | 0.135 | 0.293 | 0.518 | 0.870 | 11.619 |
| 12.00 | 0.134 | 0.298 | 0.490 | 0.867 | 13.710 |
| 14.00 | 0.136 | 0.297 | 0.504 | 0.915 | 15.749 |
| 16.00 | 0.141 | 0.293 | 0.524 | 0.922 | 18.032 |

U is the variance of an atom's position along one direction, for the atoms that kept to one site, with their mean position over each picosecond within 1 Å of it, and B = 8π²U is the thermal factor that diffraction would measure. Their errors are from the scatter among copies of one site, and from how far the run was off its temperature, and are doubled, since the copies don't move independently. The counts and the furthest move compare an atom's mean position in the last picosecond with that in the first, so they leave out vibration and fast turning. D is a sixth of the slope of the mean squared displacement, between a tenth and four tenths of the run. It is resolved if it's over three times its error, from resampling the atoms, and ten atoms went beyond 2 Å, or if it's over twice its error and five went beyond 6 Å. The element then diffuses if two went beyond 6 Å, and otherwise D is an upper limit. Short of that, it changes place if any atom went beyond 2 Å, and strays if over a quarter of its atoms didn't keep to one site. Otherwise it vibrates, off its site if half its atoms ended over 0.5 Å from any.

| T (K) | Element | Atoms | Kept one site | Median from a site (Å) | U (Å²) | B (Å²) | Over 2 Å | Over 6 Å | Furthest (Å) | D (cm²/s) | Verdict |
| --- | --- | --- | --- | --- | --- | --- | --- | --- | --- | --- | --- |
| 300 | O | 192 | 185 | 0.09 | 0.0291 ± 0.0008 | 2.29 ± 0.06 | 0 | 0 | 0.7 | not resolved | vibrates |
| 300 | Na | 24 | 24 | 0.08 | 0.0205 ± 0.0008 | 1.62 ± 0.06 | 0 | 0 | 0.3 | not resolved | vibrates |
| 300 | P | 8 | 8 | 0.08 | 0.0146 ± 0.0012 | 1.16 ± 0.09 | 0 | 0 | 0.2 | not resolved | vibrates |
| 300 | V | 16 | 16 | 0.08 | 0.0110 ± 0.0004 | 0.87 ± 0.03 | 0 | 0 | 0.1 | not resolved | vibrates |
| 300 | As | 8 | 8 | 0.07 | 0.0106 ± 0.0004 | 0.84 ± 0.03 | 0 | 0 | 0.1 | not resolved | vibrates |
| 300 | Nb | 16 | 16 | 0.05 | 0.0101 ± 0.0004 | 0.80 ± 0.03 | 0 | 0 | 0.1 | not resolved | vibrates |
| 300 | Cs | 120 | 120 | 0.08 | 0.0225 ± 0.0007 | 1.78 ± 0.05 | 0 | 0 | 0.4 | not resolved | vibrates |
| 575 | O | 192 | 165 | 0.15 | 0.0617 ± 0.0008 | 4.87 ± 0.06 | 18 | 0 | 3.1 | at most 3.02e-7 ± 7.05e-8 | changes place |
| 575 | Na | 24 | 24 | 0.11 | 0.0450 ± 0.0012 | 3.56 ± 0.10 | 0 | 0 | 0.4 | not resolved | vibrates |
| 575 | P | 8 | 8 | 0.18 | 0.0333 ± 0.0015 | 2.63 ± 0.12 | 0 | 0 | 0.4 | not resolved | vibrates |
| 575 | V | 16 | 16 | 0.10 | 0.0234 ± 0.0005 | 1.85 ± 0.04 | 0 | 0 | 0.2 | not resolved | vibrates |
| 575 | As | 8 | 8 | 0.10 | 0.0225 ± 0.0012 | 1.78 ± 0.10 | 0 | 0 | 0.2 | not resolved | vibrates |
| 575 | Nb | 16 | 16 | 0.08 | 0.0222 ± 0.0009 | 1.75 ± 0.07 | 0 | 0 | 0.2 | not resolved | vibrates |
| 575 | Cs | 120 | 120 | 0.12 | 0.0484 ± 0.0007 | 3.82 ± 0.06 | 0 | 0 | 0.4 | not resolved | vibrates |
| 850 | O | 192 | 119 | 0.24 | 0.1076 ± 0.0023 | 8.49 ± 0.18 | 47 | 0 | 3.2 | at most 9.92e-7 ± 1.36e-7 | changes place |
| 850 | Na | 24 | 24 | 0.32 | 0.0841 ± 0.0024 | 6.64 ± 0.19 | 0 | 0 | 0.7 | not resolved | vibrates |
| 850 | P | 8 | 8 | 0.19 | 0.0532 ± 0.0017 | 4.20 ± 0.13 | 0 | 0 | 0.4 | not resolved | vibrates |
| 850 | V | 16 | 16 | 0.17 | 0.0396 ± 0.0011 | 3.13 ± 0.09 | 0 | 0 | 0.4 | not resolved | vibrates |
| 850 | As | 8 | 8 | 0.14 | 0.0394 ± 0.0020 | 3.11 ± 0.16 | 0 | 0 | 0.4 | not resolved | vibrates |
| 850 | Nb | 16 | 16 | 0.13 | 0.0385 ± 0.0011 | 3.04 ± 0.09 | 0 | 0 | 0.3 | not resolved | vibrates |
| 850 | Cs | 120 | 120 | 0.20 | 0.0832 ± 0.0012 | 6.57 ± 0.10 | 0 | 0 | 0.8 | not resolved | vibrates |
| 1125 | O | 192 | 17 | 0.48 | 0.1641 ± 0.0057 | 12.95 ± 0.45 | 120 | 0 | 3.8 | at most 2.33e-6 ± 1.78e-7 | changes place |
| 1125 | Na | 24 | 18 | 0.50 | 0.1600 ± 0.0053 | 12.64 ± 0.42 | 0 | 0 | 1.5 | not resolved | vibrates |
| 1125 | P | 8 | 8 | 0.40 | 0.0864 ± 0.0043 | 6.82 ± 0.34 | 0 | 0 | 0.6 | not resolved | vibrates |
| 1125 | V | 16 | 16 | 0.24 | 0.0654 ± 0.0021 | 5.17 ± 0.17 | 0 | 0 | 0.4 | not resolved | vibrates |
| 1125 | As | 8 | 8 | 0.28 | 0.0658 ± 0.0028 | 5.19 ± 0.22 | 0 | 0 | 0.6 | not resolved | vibrates |
| 1125 | Nb | 16 | 16 | 0.23 | 0.0597 ± 0.0027 | 4.71 ± 0.21 | 0 | 0 | 0.6 | not resolved | vibrates |
| 1125 | Cs | 120 | 105 | 0.37 | 0.1370 ± 0.0032 | 10.82 ± 0.25 | 0 | 0 | 1.6 | not resolved | vibrates |
| 1400 | O | 192 | 0 | 1.19 | none | none | 118 | 0 | 4.2 | at most 1.11e-6 ± 1.58e-7 | changes place |
| 1400 | Na | 24 | 0 | 3.27 | none | none | 24 | 13 | 15.6 | 3.30e-5 ± 6.32e-6 | diffuses |
| 1400 | P | 8 | 2 | 0.68 | none | none | 0 | 0 | 1.4 | not resolved | strays |
| 1400 | V | 16 | 4 | 0.61 | 0.1876 ± 0.0287 | 14.81 ± 2.27 | 0 | 0 | 1.3 | not resolved | strays |
| 1400 | As | 8 | 4 | 0.46 | 0.1828 ± 0.0194 | 14.44 ± 1.53 | 0 | 0 | 1.2 | not resolved | strays |
| 1400 | Nb | 16 | 5 | 0.63 | 0.1747 ± 0.0115 | 13.79 ± 0.91 | 0 | 0 | 1.7 | not resolved | strays |
| 1400 | Cs | 120 | 0 | 0.93 | none | none | 104 | 56 | 14.4 | 1.71e-5 ± 1.47e-6 | diffuses |

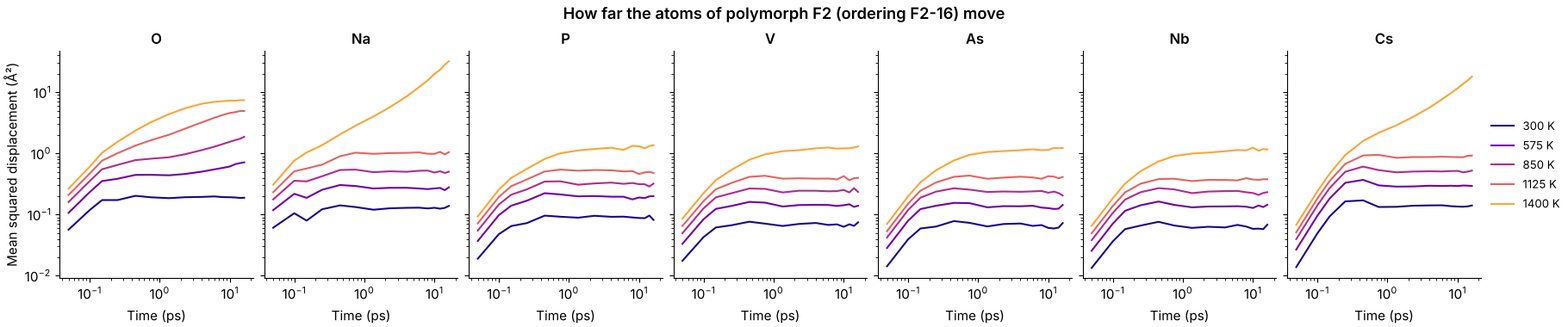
Each element's mean squared displacement against time in polymorph F2 (ordering F2-16), with no defects put in. A level line is bounded motion, such as vibration or a group's turning, and one that keeps rising is hopping, diffusion or the sliding of layers or chains.

#### Radial distributions

g(r) is the density of one element's atoms at a distance r from another's, over their mean density. It was gathered in the mean cell in steps of 0.05 Å, and is printed in steps of 0.1 Å from the first that isn't empty.

At 300 K:

| r (Å) | O–O | O–Na | O–P | O–V | O–As | O–Nb | O–Cs | Na–Na | Na–P | Na–V | Na–As | Na–Nb | Na–Cs | P–P | P–V | P–As | P–Nb | P–Cs | V–V | V–As | V–Nb | V–Cs | As–As | As–Nb | As–Cs | Nb–Nb | Nb–Cs | Cs–Cs |
| --- | --- | --- | --- | --- | --- | --- | --- | --- | --- | --- | --- | --- | --- | --- | --- | --- | --- | --- | --- | --- | --- | --- | --- | --- | --- | --- | --- | --- |
| 1.45 | 0 | 0 | 1.14 | 0 | 0 | 0 | 0 | 0 | 0 | 0 | 0 | 0 | 0 | 0 | 0 | 0 | 0 | 0 | 0 | 0 | 0 | 0 | 0 | 0 | 0 | 0 | 0 | 0 |
| 1.55 | 0 | 0 | 53.67 | 0 | 0 | 0 | 0 | 0 | 0 | 0 | 0 | 0 | 0 | 0 | 0 | 0 | 0 | 0 | 0 | 0 | 0 | 0 | 0 | 0 | 0 | 0 | 0 | 0 |
| 1.65 | 0 | 0 | 2.11 | 11.01 | 25.38 | 0 | 0 | 0 | 0 | 0 | 0 | 0 | 0 | 0 | 0 | 0 | 0 | 0 | 0 | 0 | 0 | 0 | 0 | 0 | 0 | 0 | 0 | 0 |
| 1.75 | 0 | 0 | 0 | 34.80 | 22.13 | 1.48 | 0 | 0 | 0 | 0 | 0 | 0 | 0 | 0 | 0 | 0 | 0 | 0 | 0 | 0 | 0 | 0 | 0 | 0 | 0 | 0 | 0 | 0 |
| 1.85 | 0 | 0 | 0 | 0.35 | 0 | 35.75 | 0 | 0 | 0 | 0 | 0 | 0 | 0 | 0 | 0 | 0 | 0 | 0 | 0 | 0 | 0 | 0 | 0 | 0 | 0 | 0 | 0 | 0 |
| 1.95 | 0 | 0 | 0 | 0 | 0 | 2.67 | 0 | 0 | 0 | 0 | 0 | 0 | 0 | 0 | 0 | 0 | 0 | 0 | 0 | 0 | 0 | 0 | 0 | 0 | 0 | 0 | 0 | 0 |
| 2.05 | 0 | 0.21 | 0 | 0 | 0 | 0 | 0 | 0 | 0 | 0 | 0 | 0 | 0 | 0 | 0 | 0 | 0 | 0 | 0 | 0 | 0 | 0 | 0 | 0 | 0 | 0 | 0 | 0 |
| 2.15 | 0 | 2.32 | 0 | 0 | 0 | 0 | 0 | 0 | 0 | 0 | 0 | 0 | 0 | 0 | 0 | 0 | 0 | 0 | 0 | 0 | 0 | 0 | 0 | 0 | 0 | 0 | 0 | 0 |
| 2.25 | 0 | 6.52 | 0 | 0 | 0 | 0 | 0 | 0 | 0 | 0 | 0 | 0 | 0 | 0 | 0 | 0 | 0 | 0 | 0 | 0 | 0 | 0 | 0 | 0 | 0 | 0 | 0 | 0 |
| 2.35 | 0.01 | 7.89 | 0 | 0 | 0 | 0 | 0 | 0 | 0 | 0 | 0 | 0 | 0 | 0 | 0 | 0 | 0 | 0 | 0 | 0 | 0 | 0 | 0 | 0 | 0 | 0 | 0 | 0 |
| 2.45 | 0.72 | 5.66 | 0 | 0 | 0 | 0 | 0 | 0 | 0 | 0 | 0 | 0 | 0 | 0 | 0 | 0 | 0 | 0 | 0 | 0 | 0 | 0 | 0 | 0 | 0 | 0 | 0 | 0 |
| 2.55 | 1.71 | 3.07 | 0 | 0 | 0 | 0 | 0.01 | 0 | 0 | 0 | 0 | 0 | 0 | 0 | 0 | 0 | 0 | 0 | 0 | 0 | 0 | 0 | 0 | 0 | 0 | 0 | 0 | 0 |
| 2.65 | 0.83 | 1.49 | 0 | 0 | 0 | 0 | 0.11 | 0 | 0 | 0 | 0 | 0 | 0 | 0 | 0 | 0 | 0 | 0 | 0 | 0 | 0 | 0 | 0 | 0 | 0 | 0 | 0 | 0 |
| 2.75 | 2.89 | 0.78 | 0 | 0 | 0 | 0 | 0.69 | 0 | 0.18 | 0 | 0 | 0 | 0 | 0 | 0 | 0 | 0 | 0 | 0 | 0 | 0 | 0 | 0 | 0 | 0 | 0 | 0 | 0 |
| 2.85 | 2.82 | 0.52 | 0 | 0 | 0 | 0 | 2.01 | 0 | 1.92 | 0.50 | 0 | 0 | 0 | 0 | 0 | 0 | 0 | 0 | 0 | 0 | 0 | 0 | 0 | 0 | 0 | 0 | 0 | 0 |
| 2.95 | 1.75 | 0.28 | 0 | 0 | 0 | 0 | 3.31 | 0 | 4.86 | 3.92 | 0 | 0 | 0.03 | 0 | 0 | 0 | 0 | 0 | 0 | 0 | 0 | 0 | 0 | 0 | 0 | 0 | 0 | 0 |
| 3.05 | 1.67 | 0.18 | 0 | 0 | 0 | 0 | 4.12 | 0 | 6.64 | 8.50 | 0 | 0 | 0.17 | 0 | 0 | 0 | 0 | 0 | 0 | 0 | 0 | 0 | 0 | 0 | 0 | 0 | 0 | 0 |
| 3.15 | 0.69 | 0.13 | 0 | 0 | 0 | 0 | 3.89 | 0 | 5.12 | 8.66 | 0.14 | 0 | 0.69 | 0 | 0 | 0 | 0 | 0.01 | 0 | 0 | 0 | 0 | 0 | 0 | 0 | 0 | 0 | 0 |
| 3.25 | 0.32 | 0.07 | 0 | 0 | 0 | 0 | 3.14 | 0 | 2.66 | 4.16 | 0.06 | 0 | 1.78 | 0 | 0 | 0 | 0 | 0.10 | 0 | 0 | 0 | 0.01 | 0 | 0 | 0 | 0 | 0.01 | 0 |
| 3.35 | 0.50 | 0.06 | 0 | 0 | 0 | 0 | 2.36 | 0.45 | 1.34 | 1.66 | 0.31 | 0 | 3.43 | 0 | 0 | 0 | 0 | 0.97 | 0 | 0 | 0 | 0.20 | 0 | 0 | 0.09 | 0 | 0.10 | 0.01 |
| 3.45 | 0.61 | 0.06 | 0 | 0 | 0 | 0 | 1.73 | 1.03 | 1.61 | 0.52 | 0.57 | 0 | 4.05 | 0 | 0 | 0 | 0 | 2.70 | 0 | 0 | 0 | 1.01 | 0 | 0 | 0.67 | 0 | 0.51 | 0.06 |
| 3.55 | 0.64 | 0.04 | 0 | 0 | 0 | 0 | 1.33 | 1.63 | 1.25 | 0.22 | 1.35 | 0.16 | 3.48 | 0 | 0 | 0 | 0 | 5.38 | 0 | 0 | 0 | 2.78 | 0 | 0 | 2.22 | 0 | 1.25 | 0.33 |
| 3.65 | 0.57 | 0.09 | 0 | 0 | 0 | 0 | 0.99 | 2.71 | 0.82 | 0.51 | 4.20 | 0.46 | 2.48 | 0 | 0 | 0 | 0 | 5.25 | 0 | 0 | 0 | 5.23 | 0 | 0 | 5.82 | 0 | 2.32 | 0.94 |
| 3.75 | 0.57 | 0.13 | 0 | 0 | 0 | 0 | 0.84 | 2.68 | 0.69 | 1.65 | 9.29 | 1.36 | 1.47 | 0 | 0 | 0 | 0 | 3.90 | 0 | 0 | 0 | 5.82 | 0 | 0 | 7.26 | 0 | 4.03 | 1.92 |
| 3.85 | 0.67 | 0.22 | 0 | 0 | 0 | 0 | 0.68 | 2.47 | 0.19 | 4.80 | 13.58 | 2.70 | 1.18 | 0 | 0 | 0 | 0 | 3.18 | 0 | 0 | 0 | 4.80 | 0 | 0 | 6.74 | 0 | 5.48 | 2.80 |
| 3.95 | 0.75 | 0.43 | 0 | 0 | 0 | 0 | 0.64 | 1.41 | 0.04 | 7.05 | 12.18 | 4.76 | 1.36 | 0 | 0 | 0 | 0 | 2.33 | 0 | 0 | 0 | 3.08 | 0 | 0 | 3.86 | 0 | 5.65 | 3.30 |
| 4.05 | 0.85 | 0.70 | 0.01 | 0.01 | 0 | 0 | 0.58 | 0.48 | 0 | 6.29 | 7.87 | 5.91 | 1.38 | 0 | 0 | 0 | 0 | 2.19 | 0 | 0 | 0 | 1.62 | 0 | 0 | 2.07 | 0 | 4.52 | 3.34 |
| 4.15 | 0.83 | 1.07 | 0.03 | 0.06 | 0 | 0 | 0.56 | 0.16 | 0 | 3.39 | 3.27 | 6.02 | 1.42 | 0 | 0 | 0 | 0 | 2.39 | 0 | 0 | 0 | 1.13 | 0 | 0 | 0.98 | 0 | 3.20 | 2.93 |
| 4.25 | 0.82 | 1.08 | 0.18 | 0.15 | 0.01 | 0.01 | 0.55 | 0.10 | 0 | 1.54 | 0.88 | 2.42 | 1.29 | 0 | 0 | 0 | 0 | 2.17 | 0 | 0 | 0 | 0.97 | 0 | 0 | 0.40 | 0 | 2.10 | 2.30 |
| 4.35 | 0.83 | 1.18 | 0.41 | 0.47 | 0.05 | 0.04 | 0.53 | 0 | 0 | 0.42 | 0.62 | 0.95 | 1.10 | 0 | 0 | 0 | 0 | 1.98 | 0 | 0 | 0 | 1.06 | 0 | 0 | 0.26 | 0 | 1.75 | 1.79 |
| 4.45 | 0.81 | 1.18 | 0.80 | 0.88 | 0.27 | 0.14 | 0.48 | 0.05 | 0 | 0.07 | 0.07 | 0.33 | 0.84 | 0 | 0 | 0 | 0 | 1.79 | 0 | 0 | 0 | 1.50 | 0 | 0 | 0.37 | 0 | 1.52 | 1.36 |
| 4.55 | 0.86 | 1.09 | 1.12 | 1.51 | 0.80 | 0.27 | 0.51 | 0.13 | 0 | 0.02 | 0.03 | 0.03 | 0.69 | 0 | 0 | 0 | 0 | 1.83 | 0 | 0 | 0 | 1.69 | 0 | 0 | 0.50 | 0 | 1.49 | 1.11 |
| 4.65 | 0.86 | 1.15 | 1.30 | 1.63 | 1.85 | 0.69 | 0.56 | 0.23 | 0 | 0.02 | 0 | 0.02 | 0.53 | 0 | 0 | 0 | 0 | 1.62 | 0 | 0 | 0 | 1.94 | 0 | 0 | 0.93 | 0 | 1.84 | 0.95 |
| 4.75 | 0.93 | 1.31 | 1.28 | 1.72 | 2.59 | 1.10 | 0.64 | 0.46 | 0 | 0.02 | 0 | 0 | 0.41 | 0 | 0 | 0 | 0 | 1.30 | 0 | 0 | 0 | 1.82 | 0 | 0 | 1.23 | 0 | 1.76 | 0.78 |
| 4.85 | 0.95 | 1.63 | 1.50 | 1.73 | 2.43 | 1.52 | 0.78 | 0.70 | 0 | 0 | 0 | 0 | 0.31 | 0 | 0 | 0 | 0 | 0.76 | 0 | 0 | 0 | 1.42 | 0 | 0 | 1.25 | 0 | 1.34 | 0.59 |
| 4.95 | 1.01 | 1.91 | 1.51 | 1.81 | 2.23 | 2.05 | 0.88 | 1.53 | 0 | 0 | 0 | 0 | 0.26 | 0 | 0 | 0 | 0 | 0.53 | 0 | 0 | 0 | 0.92 | 0 | 0 | 1.00 | 0 | 0.81 | 0.41 |
| 5.05 | 1.02 | 1.88 | 1.76 | 1.67 | 1.89 | 2.10 | 0.98 | 1.92 | 0 | 0 | 0 | 0 | 0.21 | 0 | 0 | 0 | 0 | 0.32 | 0 | 0 | 0 | 0.49 | 0 | 0 | 0.76 | 0 | 0.33 | 0.25 |
| 5.15 | 1.07 | 1.70 | 1.63 | 1.45 | 1.60 | 1.86 | 1.05 | 2.55 | 0 | 0 | 0 | 0 | 0.23 | 0 | 0 | 0 | 0 | 0.16 | 0 | 0 | 0 | 0.24 | 0 | 0 | 0.47 | 0 | 0.14 | 0.20 |
| 5.25 | 1.04 | 1.49 | 1.47 | 1.18 | 1.40 | 1.64 | 1.12 | 2.30 | 0 | 0 | 0 | 0 | 0.39 | 0 | 0 | 0 | 0 | 0.08 | 0 | 0 | 0 | 0.09 | 0 | 0 | 0.27 | 0 | 0.04 | 0.17 |
| 5.35 | 1.02 | 1.31 | 1.25 | 1.02 | 1.35 | 1.41 | 1.20 | 1.87 | 0 | 0 | 0 | 0 | 0.64 | 0 | 0 | 0 | 0 | 0.12 | 0 | 0 | 0 | 0.04 | 0 | 0 | 0.09 | 0 | 0.02 | 0.13 |
| 5.45 | 0.97 | 1.10 | 1.01 | 1.03 | 1.52 | 1.47 | 1.23 | 1.23 | 0 | 0 | 0 | 0 | 0.71 | 0 | 0 | 0 | 0 | 0.16 | 0 | 0 | 0 | 0.02 | 0 | 0 | 0.04 | 0 | 0 | 0.16 |
| 5.55 | 0.90 | 1.01 | 0.98 | 0.92 | 1.48 | 1.41 | 1.21 | 0.64 | 0 | 0 | 0 | 0 | 0.76 | 0 | 0.03 | 0.13 | 0 | 0.19 | 0 | 0.03 | 0.03 | 0 | 0 | 0 | 0.01 | 0 | 0 | 0.24 |
| 5.65 | 0.88 | 0.94 | 1.13 | 0.97 | 1.16 | 1.27 | 1.22 | 0.67 | 0 | 0 | 0 | 0 | 0.76 | 0 | 0.10 | 0.51 | 0.06 | 0.27 | 0 | 0.10 | 0.03 | 0 | 0 | 0.16 | 0.01 | 0 | 0 | 0.37 |
| 5.75 | 0.90 | 0.79 | 1.15 | 0.97 | 0.81 | 1.17 | 1.16 | 0.84 | 0 | 0 | 0 | 0 | 0.74 | 0 | 0.96 | 2.79 | 0.68 | 0.32 | 0 | 1.96 | 0.44 | 0 | 0 | 0.90 | 0 | 0 | 0 | 0.56 |
| 5.85 | 1.03 | 0.72 | 1.33 | 0.99 | 0.71 | 1.18 | 1.11 | 1.24 | 0 | 0 | 0 | 0 | 0.69 | 0 | 2.13 | 5.28 | 2.70 | 0.32 | 0.42 | 6.33 | 1.63 | 0 | 0 | 2.70 | 0 | 0 | 0 | 0.80 |
| 5.95 | 1.17 | 0.68 | 1.45 | 1.16 | 0.76 | 1.09 | 1.03 | 1.42 | 0 | 0 | 0 | 0 | 0.86 | 0 | 3.51 | 6.27 | 7.92 | 0.17 | 1.33 | 11.15 | 4.20 | 0 | 0 | 5.66 | 0 | 0 | 0 | 1.01 |

At 575 K:

| r (Å) | O–O | O–Na | O–P | O–V | O–As | O–Nb | O–Cs | Na–Na | Na–P | Na–V | Na–As | Na–Nb | Na–Cs | P–P | P–V | P–As | P–Nb | P–Cs | V–V | V–As | V–Nb | V–Cs | As–As | As–Nb | As–Cs | Nb–Nb | Nb–Cs | Cs–Cs |
| --- | --- | --- | --- | --- | --- | --- | --- | --- | --- | --- | --- | --- | --- | --- | --- | --- | --- | --- | --- | --- | --- | --- | --- | --- | --- | --- | --- | --- |
| 1.45 | 0 | 0 | 3.29 | 0 | 0 | 0 | 0 | 0 | 0 | 0 | 0 | 0 | 0 | 0 | 0 | 0 | 0 | 0 | 0 | 0 | 0 | 0 | 0 | 0 | 0 | 0 | 0 | 0 |
| 1.55 | 0 | 0 | 49.43 | 0.02 | 0.28 | 0 | 0 | 0 | 0 | 0 | 0 | 0 | 0 | 0 | 0 | 0 | 0 | 0 | 0 | 0 | 0 | 0 | 0 | 0 | 0 | 0 | 0 | 0 |
| 1.65 | 0 | 0 | 5.76 | 13.76 | 24.57 | 0 | 0 | 0 | 0 | 0 | 0 | 0 | 0 | 0 | 0 | 0 | 0 | 0 | 0 | 0 | 0 | 0 | 0 | 0 | 0 | 0 | 0 | 0 |
| 1.75 | 0 | 0 | 0 | 31.07 | 23.15 | 4.23 | 0 | 0 | 0 | 0 | 0 | 0 | 0 | 0 | 0 | 0 | 0 | 0 | 0 | 0 | 0 | 0 | 0 | 0 | 0 | 0 | 0 | 0 |
| 1.85 | 0 | 0 | 0 | 2.54 | 0.74 | 30.76 | 0 | 0 | 0 | 0 | 0 | 0 | 0 | 0 | 0 | 0 | 0 | 0 | 0 | 0 | 0 | 0 | 0 | 0 | 0 | 0 | 0 | 0 |
| 1.95 | 0 | 0.07 | 0 | 0 | 0 | 6.00 | 0 | 0 | 0 | 0 | 0 | 0 | 0 | 0 | 0 | 0 | 0 | 0 | 0 | 0 | 0 | 0 | 0 | 0 | 0 | 0 | 0 | 0 |
| 2.05 | 0 | 0.88 | 0 | 0 | 0 | 0.04 | 0 | 0 | 0 | 0 | 0 | 0 | 0 | 0 | 0 | 0 | 0 | 0 | 0 | 0 | 0 | 0 | 0 | 0 | 0 | 0 | 0 | 0 |
| 2.15 | 0 | 3.46 | 0 | 0 | 0 | 0 | 0 | 0 | 0 | 0 | 0 | 0 | 0 | 0 | 0 | 0 | 0 | 0 | 0 | 0 | 0 | 0 | 0 | 0 | 0 | 0 | 0 | 0 |
| 2.25 | 0 | 5.80 | 0 | 0 | 0 | 0 | 0 | 0 | 0 | 0 | 0 | 0 | 0 | 0 | 0 | 0 | 0 | 0 | 0 | 0 | 0 | 0 | 0 | 0 | 0 | 0 | 0 | 0 |
| 2.35 | 0.06 | 6.06 | 0 | 0 | 0 | 0 | 0 | 0 | 0 | 0 | 0 | 0 | 0 | 0 | 0 | 0 | 0 | 0 | 0 | 0 | 0 | 0 | 0 | 0 | 0 | 0 | 0 | 0 |
| 2.45 | 0.75 | 4.75 | 0 | 0 | 0 | 0 | 0.01 | 0 | 0 | 0 | 0 | 0 | 0 | 0 | 0 | 0 | 0 | 0 | 0 | 0 | 0 | 0 | 0 | 0 | 0 | 0 | 0 | 0 |
| 2.55 | 1.59 | 3.04 | 0 | 0 | 0 | 0 | 0.06 | 0 | 0 | 0 | 0 | 0 | 0 | 0 | 0 | 0 | 0 | 0 | 0 | 0 | 0 | 0 | 0 | 0 | 0 | 0 | 0 | 0 |
| 2.65 | 1.22 | 1.77 | 0 | 0 | 0 | 0 | 0.33 | 0 | 0.10 | 0 | 0 | 0 | 0 | 0 | 0 | 0 | 0 | 0 | 0 | 0 | 0 | 0 | 0 | 0 | 0 | 0 | 0 | 0 |
| 2.75 | 2.64 | 1.12 | 0 | 0 | 0 | 0 | 1.07 | 0 | 0.37 | 0.14 | 0 | 0 | 0 | 0 | 0 | 0 | 0 | 0 | 0 | 0 | 0 | 0 | 0 | 0 | 0 | 0 | 0 | 0 |
| 2.85 | 2.77 | 0.73 | 0 | 0 | 0 | 0 | 2.07 | 0 | 1.03 | 1.29 | 0 | 0 | 0.02 | 0 | 0 | 0 | 0 | 0 | 0 | 0 | 0 | 0 | 0 | 0 | 0 | 0 | 0 | 0 |
| 2.95 | 2.05 | 0.46 | 0 | 0 | 0 | 0 | 3.00 | 0 | 1.21 | 3.47 | 0 | 0 | 0.09 | 0 | 0 | 0 | 0 | 0 | 0 | 0 | 0 | 0 | 0 | 0 | 0 | 0 | 0 | 0 |
| 3.05 | 1.44 | 0.25 | 0 | 0 | 0 | 0 | 3.33 | 0.10 | 2.57 | 5.84 | 0.07 | 0 | 0.36 | 0 | 0 | 0 | 0 | 0.01 | 0 | 0 | 0 | 0.01 | 0 | 0 | 0 | 0 | 0 | 0 |
| 3.15 | 0.84 | 0.24 | 0 | 0 | 0 | 0 | 3.27 | 0.28 | 1.99 | 5.81 | 0.35 | 0 | 0.96 | 0 | 0 | 0 | 0 | 0.13 | 0 | 0 | 0 | 0.01 | 0 | 0 | 0.01 | 0 | 0 | 0 |
| 3.25 | 0.41 | 0.12 | 0 | 0 | 0 | 0 | 2.81 | 0.36 | 2.61 | 4.94 | 0.40 | 0 | 1.86 | 0 | 0 | 0 | 0 | 0.64 | 0 | 0 | 0 | 0.11 | 0 | 0 | 0.07 | 0 | 0.01 | 0 |
| 3.35 | 0.40 | 0.13 | 0 | 0 | 0 | 0 | 2.44 | 0.71 | 1.26 | 3.28 | 1.26 | 0.06 | 2.56 | 0 | 0 | 0 | 0 | 1.52 | 0 | 0 | 0 | 0.50 | 0 | 0 | 0.39 | 0 | 0.23 | 0.05 |
| 3.45 | 0.50 | 0.11 | 0 | 0 | 0 | 0 | 1.95 | 1.14 | 2.19 | 1.78 | 1.59 | 0.15 | 2.97 | 0 | 0 | 0 | 0 | 2.76 | 0 | 0 | 0 | 1.40 | 0 | 0 | 1.09 | 0 | 0.57 | 0.16 |
| 3.55 | 0.57 | 0.15 | 0 | 0 | 0 | 0 | 1.56 | 1.83 | 3.14 | 1.17 | 3.08 | 0.28 | 3.17 | 0 | 0 | 0 | 0 | 4.10 | 0 | 0 | 0 | 2.69 | 0 | 0 | 2.51 | 0 | 1.54 | 0.52 |
| 3.65 | 0.57 | 0.18 | 0 | 0 | 0 | 0 | 1.23 | 1.59 | 2.66 | 2.14 | 5.84 | 0.98 | 2.53 | 0 | 0 | 0 | 0 | 4.31 | 0 | 0 | 0 | 4.13 | 0 | 0 | 4.18 | 0 | 2.56 | 1.09 |
| 3.75 | 0.62 | 0.26 | 0 | 0 | 0 | 0 | 1.06 | 1.98 | 2.46 | 3.10 | 7.37 | 1.88 | 2.06 | 0 | 0 | 0 | 0 | 4.09 | 0 | 0 | 0 | 4.69 | 0 | 0 | 5.78 | 0 | 3.65 | 1.70 |
| 3.85 | 0.67 | 0.32 | 0 | 0 | 0 | 0 | 0.89 | 1.88 | 1.58 | 4.85 | 9.98 | 2.76 | 1.71 | 0 | 0 | 0 | 0 | 3.86 | 0 | 0 | 0 | 4.48 | 0 | 0 | 5.13 | 0 | 4.72 | 2.43 |
| 3.95 | 0.69 | 0.44 | 0 | 0.01 | 0.01 | 0 | 0.76 | 0.99 | 0.55 | 5.84 | 9.47 | 4.48 | 1.51 | 0 | 0 | 0 | 0 | 3.21 | 0 | 0 | 0 | 3.62 | 0 | 0 | 3.93 | 0 | 4.71 | 2.77 |
| 4.05 | 0.75 | 0.57 | 0.01 | 0.02 | 0 | 0 | 0.67 | 1.07 | 0.26 | 4.61 | 8.01 | 5.29 | 1.43 | 0 | 0 | 0 | 0 | 2.50 | 0 | 0 | 0 | 2.32 | 0 | 0 | 2.84 | 0 | 4.18 | 2.99 |
| 4.15 | 0.77 | 0.81 | 0.04 | 0.07 | 0.01 | 0.01 | 0.60 | 0.57 | 0.16 | 2.84 | 4.43 | 4.21 | 1.41 | 0 | 0 | 0 | 0 | 1.83 | 0 | 0 | 0 | 1.53 | 0 | 0 | 1.92 | 0 | 3.22 | 2.74 |
| 4.25 | 0.80 | 1.01 | 0.12 | 0.23 | 0.06 | 0.03 | 0.53 | 0.60 | 0 | 1.98 | 2.47 | 3.25 | 1.29 | 0 | 0 | 0 | 0 | 1.90 | 0 | 0 | 0 | 1.23 | 0 | 0 | 1.25 | 0 | 2.37 | 2.38 |
| 4.35 | 0.86 | 1.13 | 0.19 | 0.48 | 0.18 | 0.10 | 0.54 | 0.45 | 0 | 0.95 | 1.04 | 1.46 | 1.10 | 0 | 0 | 0 | 0 | 2.04 | 0 | 0 | 0 | 1.20 | 0 | 0 | 0.84 | 0 | 1.95 | 1.91 |
| 4.45 | 0.88 | 1.33 | 0.54 | 0.79 | 0.44 | 0.16 | 0.49 | 0.33 | 0 | 0.37 | 0.46 | 0.55 | 1.06 | 0 | 0 | 0 | 0 | 1.63 | 0 | 0 | 0 | 1.41 | 0 | 0 | 0.58 | 0 | 1.75 | 1.57 |
| 4.55 | 0.87 | 1.30 | 0.87 | 1.22 | 0.80 | 0.36 | 0.50 | 0.36 | 0 | 0.14 | 0.20 | 0.27 | 0.74 | 0 | 0 | 0 | 0 | 1.60 | 0 | 0 | 0 | 1.51 | 0 | 0 | 0.65 | 0 | 1.83 | 1.34 |
| 4.65 | 0.92 | 1.41 | 1.07 | 1.39 | 1.40 | 0.63 | 0.57 | 0.46 | 0 | 0.06 | 0.07 | 0.18 | 0.58 | 0 | 0 | 0 | 0 | 1.10 | 0 | 0 | 0 | 1.62 | 0 | 0 | 0.97 | 0 | 1.75 | 1.01 |
| 4.75 | 0.94 | 1.52 | 1.29 | 1.63 | 1.84 | 0.94 | 0.62 | 0.73 | 0 | 0.08 | 0.09 | 0.03 | 0.41 | 0 | 0 | 0 | 0 | 1.11 | 0 | 0 | 0 | 1.58 | 0 | 0 | 1.10 | 0 | 1.69 | 0.80 |
| 4.85 | 0.98 | 1.61 | 1.52 | 1.58 | 2.16 | 1.15 | 0.74 | 1.08 | 0 | 0.02 | 0 | 0.02 | 0.32 | 0 | 0 | 0 | 0 | 0.91 | 0 | 0 | 0 | 1.30 | 0 | 0 | 1.04 | 0 | 1.27 | 0.69 |
| 4.95 | 0.96 | 1.81 | 1.64 | 1.55 | 2.18 | 1.67 | 0.87 | 1.38 | 0 | 0 | 0 | 0.01 | 0.26 | 0 | 0 | 0 | 0 | 0.70 | 0 | 0 | 0 | 0.94 | 0 | 0 | 0.97 | 0 | 0.94 | 0.52 |
| 5.05 | 0.97 | 1.69 | 1.53 | 1.66 | 1.95 | 1.78 | 0.97 | 1.77 | 0 | 0 | 0 | 0 | 0.20 | 0 | 0 | 0 | 0 | 0.58 | 0 | 0 | 0 | 0.71 | 0 | 0 | 0.70 | 0 | 0.60 | 0.39 |
| 5.15 | 0.99 | 1.56 | 1.65 | 1.46 | 1.62 | 1.83 | 1.04 | 1.67 | 0 | 0 | 0.03 | 0 | 0.23 | 0 | 0 | 0 | 0 | 0.49 | 0 | 0 | 0 | 0.49 | 0 | 0 | 0.61 | 0 | 0.36 | 0.30 |
| 5.25 | 0.94 | 1.30 | 1.42 | 1.39 | 1.48 | 1.80 | 1.14 | 1.88 | 0 | 0 | 0 | 0 | 0.37 | 0 | 0 | 0 | 0 | 0.31 | 0 | 0 | 0 | 0.32 | 0 | 0 | 0.38 | 0 | 0.30 | 0.23 |
| 5.35 | 0.95 | 1.25 | 1.27 | 1.19 | 1.48 | 1.72 | 1.17 | 1.53 | 0 | 0 | 0 | 0 | 0.48 | 0 | 0 | 0 | 0 | 0.29 | 0 | 0 | 0 | 0.22 | 0 | 0 | 0.28 | 0 | 0.13 | 0.22 |
| 5.45 | 0.93 | 1.13 | 1.32 | 1.07 | 1.51 | 1.52 | 1.19 | 1.47 | 0 | 0 | 0 | 0 | 0.59 | 0 | 0 | 0 | 0.07 | 0.31 | 0 | 0.07 | 0.04 | 0.13 | 0 | 0.04 | 0.12 | 0 | 0.10 | 0.24 |
| 5.55 | 0.93 | 1.01 | 1.17 | 1.04 | 1.28 | 1.37 | 1.19 | 1.13 | 0 | 0 | 0 | 0 | 0.72 | 0 | 0.03 | 0.21 | 0.24 | 0.23 | 0.03 | 0.45 | 0.12 | 0.09 | 0 | 0.10 | 0.09 | 0 | 0.03 | 0.27 |
| 5.65 | 0.95 | 0.95 | 1.14 | 0.96 | 1.21 | 1.30 | 1.19 | 1.10 | 0 | 0 | 0 | 0 | 0.74 | 0 | 0.07 | 0.26 | 0.53 | 0.19 | 0.03 | 1.12 | 0.30 | 0.05 | 0 | 0.26 | 0.03 | 0 | 0.03 | 0.41 |
| 5.75 | 1.00 | 0.90 | 1.11 | 1.05 | 1.05 | 1.20 | 1.14 | 1.15 | 0 | 0 | 0 | 0 | 0.83 | 0 | 0.29 | 0.51 | 1.92 | 0.25 | 0.13 | 3.10 | 1.15 | 0.02 | 0 | 1.37 | 0 | 0 | 0.03 | 0.54 |
| 5.85 | 1.11 | 0.81 | 1.16 | 1.12 | 0.99 | 1.21 | 1.08 | 1.02 | 0 | 0 | 0.02 | 0 | 0.90 | 0 | 0.59 | 1.61 | 3.77 | 0.22 | 0.55 | 6.18 | 1.85 | 0 | 0 | 3.03 | 0 | 0 | 0.01 | 0.74 |
| 5.95 | 1.19 | 0.72 | 1.11 | 1.20 | 0.92 | 1.24 | 1.01 | 1.17 | 0 | 0 | 0 | 0.01 | 0.89 | 0 | 1.76 | 2.99 | 6.19 | 0.20 | 1.25 | 8.99 | 3.88 | 0.01 | 0 | 3.17 | 0 | 0.03 | 0 | 0.90 |

At 850 K:

| r (Å) | O–O | O–Na | O–P | O–V | O–As | O–Nb | O–Cs | Na–Na | Na–P | Na–V | Na–As | Na–Nb | Na–Cs | P–P | P–V | P–As | P–Nb | P–Cs | V–V | V–As | V–Nb | V–Cs | As–As | As–Nb | As–Cs | Nb–Nb | Nb–Cs | Cs–Cs |
| --- | --- | --- | --- | --- | --- | --- | --- | --- | --- | --- | --- | --- | --- | --- | --- | --- | --- | --- | --- | --- | --- | --- | --- | --- | --- | --- | --- | --- |
| 1.45 | 0 | 0 | 5.60 | 0 | 0 | 0 | 0 | 0 | 0 | 0 | 0 | 0 | 0 | 0 | 0 | 0 | 0 | 0 | 0 | 0 | 0 | 0 | 0 | 0 | 0 | 0 | 0 | 0 |
| 1.55 | 0 | 0 | 44.96 | 0.35 | 0.88 | 0 | 0 | 0 | 0 | 0 | 0 | 0 | 0 | 0 | 0 | 0 | 0 | 0 | 0 | 0 | 0 | 0 | 0 | 0 | 0 | 0 | 0 | 0 |
| 1.65 | 0 | 0 | 9.26 | 15.13 | 23.40 | 0.02 | 0 | 0 | 0 | 0 | 0 | 0 | 0 | 0 | 0 | 0 | 0 | 0 | 0 | 0 | 0 | 0 | 0 | 0 | 0 | 0 | 0 | 0 |
| 1.75 | 0 | 0 | 0.03 | 27.40 | 22.83 | 5.78 | 0 | 0 | 0 | 0 | 0 | 0 | 0 | 0 | 0 | 0 | 0 | 0 | 0 | 0 | 0 | 0 | 0 | 0 | 0 | 0 | 0 | 0 |
| 1.85 | 0 | 0 | 0 | 5.46 | 2.67 | 27.51 | 0 | 0 | 0 | 0 | 0 | 0 | 0 | 0 | 0 | 0 | 0 | 0 | 0 | 0 | 0 | 0 | 0 | 0 | 0 | 0 | 0 | 0 |
| 1.95 | 0 | 0.27 | 0 | 0.11 | 0.05 | 8.43 | 0 | 0 | 0 | 0 | 0 | 0 | 0 | 0 | 0 | 0 | 0 | 0 | 0 | 0 | 0 | 0 | 0 | 0 | 0 | 0 | 0 | 0 |
| 2.05 | 0 | 1.28 | 0 | 0 | 0 | 0.27 | 0 | 0 | 0 | 0 | 0 | 0 | 0 | 0 | 0 | 0 | 0 | 0 | 0 | 0 | 0 | 0 | 0 | 0 | 0 | 0 | 0 | 0 |
| 2.15 | 0 | 3.86 | 0 | 0 | 0 | 0 | 0 | 0 | 0 | 0 | 0 | 0 | 0 | 0 | 0 | 0 | 0 | 0 | 0 | 0 | 0 | 0 | 0 | 0 | 0 | 0 | 0 | 0 |
| 2.25 | 0.01 | 5.01 | 0 | 0 | 0 | 0 | 0 | 0 | 0 | 0 | 0 | 0 | 0 | 0 | 0 | 0 | 0 | 0 | 0 | 0 | 0 | 0 | 0 | 0 | 0 | 0 | 0 | 0 |
| 2.35 | 0.15 | 4.93 | 0 | 0 | 0 | 0 | 0.01 | 0 | 0 | 0 | 0 | 0 | 0 | 0 | 0 | 0 | 0 | 0 | 0 | 0 | 0 | 0 | 0 | 0 | 0 | 0 | 0 | 0 |
| 2.45 | 0.80 | 3.90 | 0 | 0 | 0 | 0 | 0.03 | 0 | 0 | 0 | 0 | 0 | 0 | 0 | 0 | 0 | 0 | 0 | 0 | 0 | 0 | 0 | 0 | 0 | 0 | 0 | 0 | 0 |
| 2.55 | 1.48 | 2.88 | 0 | 0 | 0 | 0 | 0.20 | 0 | 0 | 0 | 0 | 0 | 0 | 0 | 0 | 0 | 0 | 0 | 0 | 0 | 0 | 0 | 0 | 0 | 0 | 0 | 0 | 0 |
| 2.65 | 1.59 | 1.98 | 0 | 0 | 0 | 0 | 0.63 | 0 | 0 | 0.10 | 0 | 0 | 0.01 | 0 | 0 | 0 | 0 | 0 | 0 | 0 | 0 | 0 | 0 | 0 | 0 | 0 | 0 | 0 |
| 2.75 | 2.43 | 1.29 | 0 | 0 | 0 | 0 | 1.33 | 0 | 0.47 | 0.33 | 0 | 0 | 0.01 | 0 | 0 | 0 | 0 | 0 | 0 | 0 | 0 | 0 | 0 | 0 | 0 | 0 | 0 | 0 |
| 2.85 | 2.61 | 0.88 | 0 | 0 | 0 | 0 | 2.19 | 0.06 | 0.71 | 1.25 | 0.09 | 0 | 0.09 | 0 | 0 | 0 | 0 | 0 | 0 | 0 | 0 | 0 | 0 | 0 | 0 | 0 | 0 | 0 |
| 2.95 | 2.10 | 0.68 | 0 | 0 | 0 | 0 | 2.68 | 0.05 | 1.16 | 2.29 | 0 | 0 | 0.26 | 0 | 0 | 0 | 0 | 0 | 0 | 0 | 0 | 0 | 0 | 0 | 0 | 0 | 0 | 0 |
| 3.05 | 1.53 | 0.55 | 0 | 0 | 0 | 0 | 2.97 | 0.05 | 1.80 | 3.49 | 0.39 | 0.04 | 0.54 | 0 | 0 | 0 | 0 | 0.03 | 0 | 0 | 0 | 0.01 | 0 | 0 | 0 | 0 | 0 | 0 |
| 3.15 | 0.90 | 0.42 | 0 | 0 | 0 | 0 | 2.83 | 0.29 | 1.68 | 3.91 | 0.73 | 0.04 | 1.13 | 0 | 0 | 0 | 0 | 0.28 | 0 | 0 | 0 | 0.07 | 0 | 0 | 0.06 | 0 | 0.01 | 0.01 |
| 3.25 | 0.51 | 0.31 | 0 | 0 | 0 | 0 | 2.52 | 0.46 | 2.06 | 4.81 | 1.02 | 0.21 | 1.72 | 0 | 0 | 0 | 0 | 0.66 | 0 | 0 | 0 | 0.21 | 0 | 0 | 0.22 | 0 | 0.08 | 0.03 |
| 3.35 | 0.36 | 0.27 | 0 | 0 | 0 | 0 | 2.23 | 0.56 | 1.87 | 3.40 | 1.74 | 0.26 | 2.22 | 0 | 0 | 0 | 0 | 1.29 | 0 | 0 | 0 | 0.68 | 0 | 0 | 0.73 | 0 | 0.28 | 0.13 |
| 3.45 | 0.41 | 0.26 | 0 | 0 | 0 | 0 | 1.90 | 0.65 | 2.19 | 2.89 | 2.31 | 0.61 | 2.36 | 0 | 0 | 0 | 0 | 2.55 | 0 | 0 | 0 | 1.49 | 0 | 0 | 1.40 | 0 | 0.60 | 0.33 |
| 3.55 | 0.52 | 0.23 | 0 | 0 | 0 | 0 | 1.54 | 0.96 | 2.93 | 3.30 | 3.16 | 0.80 | 2.52 | 0 | 0 | 0 | 0 | 3.52 | 0 | 0 | 0 | 2.58 | 0 | 0 | 2.46 | 0 | 1.45 | 0.77 |
| 3.65 | 0.57 | 0.27 | 0 | 0 | 0 | 0 | 1.33 | 1.23 | 2.62 | 3.08 | 5.93 | 1.28 | 2.41 | 0 | 0 | 0 | 0 | 4.25 | 0 | 0 | 0 | 3.51 | 0 | 0 | 3.63 | 0 | 2.54 | 1.17 |
| 3.75 | 0.60 | 0.33 | 0 | 0 | 0 | 0 | 1.13 | 1.23 | 2.73 | 4.03 | 7.57 | 2.16 | 2.16 | 0 | 0 | 0 | 0 | 3.79 | 0 | 0 | 0 | 3.85 | 0 | 0 | 4.40 | 0 | 3.49 | 1.82 |
| 3.85 | 0.62 | 0.37 | 0.01 | 0.01 | 0.01 | 0 | 0.97 | 1.70 | 1.76 | 4.27 | 8.32 | 3.01 | 2.01 | 0 | 0 | 0 | 0 | 3.41 | 0 | 0 | 0 | 3.73 | 0 | 0 | 4.25 | 0 | 4.05 | 2.12 |
| 3.95 | 0.67 | 0.47 | 0.01 | 0.02 | 0.01 | 0.01 | 0.85 | 1.12 | 0.70 | 5.11 | 8.65 | 4.11 | 1.75 | 0 | 0 | 0 | 0 | 3.30 | 0 | 0 | 0 | 3.44 | 0 | 0 | 3.61 | 0 | 4.17 | 2.36 |
| 4.05 | 0.74 | 0.63 | 0.04 | 0.06 | 0.02 | 0.01 | 0.76 | 0.94 | 0.53 | 3.87 | 5.97 | 4.31 | 1.48 | 0 | 0 | 0 | 0 | 3.04 | 0 | 0 | 0 | 2.68 | 0 | 0 | 3.06 | 0 | 3.93 | 2.46 |
| 4.15 | 0.73 | 0.78 | 0.06 | 0.11 | 0.03 | 0.01 | 0.72 | 1.27 | 0.25 | 2.85 | 4.43 | 3.56 | 1.43 | 0 | 0 | 0 | 0 | 2.43 | 0 | 0 | 0 | 2.17 | 0 | 0 | 2.21 | 0 | 3.12 | 2.41 |
| 4.25 | 0.79 | 0.96 | 0.15 | 0.22 | 0.11 | 0.04 | 0.67 | 0.96 | 0.16 | 2.01 | 2.57 | 2.77 | 1.27 | 0 | 0 | 0 | 0 | 2.14 | 0 | 0 | 0 | 1.76 | 0 | 0 | 1.83 | 0 | 2.80 | 2.27 |
| 4.35 | 0.80 | 1.14 | 0.26 | 0.44 | 0.21 | 0.13 | 0.64 | 0.69 | 0.08 | 1.25 | 1.53 | 1.46 | 1.11 | 0 | 0 | 0 | 0 | 2.00 | 0 | 0 | 0 | 1.69 | 0 | 0 | 1.37 | 0 | 2.42 | 2.03 |
| 4.45 | 0.85 | 1.23 | 0.41 | 0.71 | 0.51 | 0.18 | 0.60 | 0.78 | 0.04 | 1.03 | 1.03 | 0.94 | 0.99 | 0 | 0 | 0 | 0 | 1.91 | 0 | 0 | 0 | 1.69 | 0 | 0 | 1.23 | 0 | 2.14 | 1.69 |
| 4.55 | 0.88 | 1.34 | 0.65 | 0.92 | 0.81 | 0.36 | 0.61 | 0.75 | 0.03 | 0.39 | 0.52 | 0.47 | 0.86 | 0 | 0 | 0 | 0 | 1.56 | 0 | 0 | 0 | 1.58 | 0 | 0 | 1.05 | 0 | 1.95 | 1.38 |
| 4.65 | 0.87 | 1.49 | 0.96 | 1.26 | 1.04 | 0.64 | 0.61 | 0.96 | 0.03 | 0.20 | 0.64 | 0.32 | 0.72 | 0 | 0 | 0 | 0 | 1.24 | 0 | 0 | 0 | 1.43 | 0 | 0 | 1.12 | 0 | 1.79 | 1.13 |
| 4.75 | 0.95 | 1.52 | 1.16 | 1.29 | 1.43 | 0.85 | 0.70 | 1.26 | 0.03 | 0.22 | 0.32 | 0.24 | 0.53 | 0 | 0 | 0 | 0 | 0.97 | 0 | 0 | 0 | 1.30 | 0 | 0 | 1.08 | 0 | 1.53 | 0.94 |
| 4.85 | 0.92 | 1.56 | 1.36 | 1.40 | 1.83 | 1.05 | 0.76 | 1.29 | 0 | 0.05 | 0.12 | 0.14 | 0.42 | 0 | 0 | 0 | 0 | 0.80 | 0 | 0 | 0 | 1.10 | 0 | 0 | 0.87 | 0 | 1.34 | 0.74 |
| 4.95 | 0.97 | 1.53 | 1.40 | 1.61 | 1.99 | 1.32 | 0.86 | 1.26 | 0.03 | 0.07 | 0.15 | 0.04 | 0.38 | 0 | 0 | 0 | 0 | 0.75 | 0 | 0 | 0 | 0.96 | 0 | 0 | 0.81 | 0 | 0.95 | 0.63 |
| 5.05 | 0.94 | 1.53 | 1.53 | 1.55 | 1.91 | 1.55 | 0.98 | 1.40 | 0 | 0.03 | 0.23 | 0.03 | 0.33 | 0 | 0 | 0 | 0 | 0.60 | 0 | 0 | 0 | 0.74 | 0 | 0 | 0.60 | 0 | 0.68 | 0.49 |
| 5.15 | 0.96 | 1.34 | 1.43 | 1.46 | 1.83 | 1.60 | 1.03 | 1.29 | 0 | 0.03 | 0.06 | 0.01 | 0.31 | 0 | 0 | 0 | 0 | 0.58 | 0 | 0.04 | 0 | 0.56 | 0 | 0.04 | 0.54 | 0 | 0.51 | 0.40 |
| 5.25 | 0.99 | 1.23 | 1.48 | 1.44 | 1.69 | 1.74 | 1.10 | 1.59 | 0 | 0.01 | 0.03 | 0 | 0.40 | 0 | 0 | 0 | 0 | 0.45 | 0 | 0 | 0.02 | 0.45 | 0 | 0 | 0.31 | 0 | 0.37 | 0.33 |
| 5.35 | 0.97 | 1.11 | 1.49 | 1.38 | 1.56 | 1.62 | 1.12 | 1.28 | 0 | 0 | 0 | 0 | 0.48 | 0 | 0.04 | 0 | 0 | 0.30 | 0 | 0.04 | 0 | 0.31 | 0 | 0 | 0.33 | 0 | 0.24 | 0.30 |
| 5.45 | 0.96 | 1.05 | 1.41 | 1.21 | 1.47 | 1.66 | 1.15 | 1.20 | 0 | 0 | 0.02 | 0 | 0.54 | 0 | 0 | 0.07 | 0.18 | 0.33 | 0 | 0.15 | 0.02 | 0.21 | 0 | 0.07 | 0.25 | 0 | 0.18 | 0.35 |
| 5.55 | 0.99 | 1.06 | 1.28 | 1.20 | 1.34 | 1.56 | 1.13 | 1.27 | 0 | 0 | 0 | 0 | 0.57 | 0 | 0.04 | 0.42 | 0.18 | 0.38 | 0.07 | 0.63 | 0.19 | 0.18 | 0 | 0.14 | 0.17 | 0 | 0.10 | 0.35 |
| 5.65 | 1.01 | 0.93 | 1.21 | 1.19 | 1.22 | 1.37 | 1.11 | 0.85 | 0 | 0 | 0.02 | 0 | 0.65 | 0 | 0.17 | 0.68 | 0.58 | 0.28 | 0.14 | 1.19 | 0.36 | 0.10 | 0 | 0.37 | 0.10 | 0 | 0.08 | 0.42 |
| 5.75 | 1.07 | 0.96 | 1.21 | 1.05 | 1.04 | 1.34 | 1.06 | 1.02 | 0 | 0 | 0 | 0 | 0.67 | 0 | 0.30 | 0.99 | 1.31 | 0.26 | 0.39 | 2.69 | 0.89 | 0.08 | 0 | 0.98 | 0.03 | 0 | 0.04 | 0.55 |
| 5.85 | 1.13 | 0.86 | 1.25 | 1.15 | 1.07 | 1.30 | 1.02 | 1.14 | 0 | 0 | 0.02 | 0.01 | 0.81 | 0 | 0.60 | 1.39 | 2.92 | 0.20 | 1.05 | 4.61 | 2.11 | 0.03 | 0 | 1.88 | 0.04 | 0 | 0.02 | 0.66 |
| 5.95 | 1.21 | 0.87 | 1.24 | 1.13 | 1.15 | 1.26 | 0.98 | 1.45 | 0 | 0 | 0.04 | 0 | 0.94 | 0 | 1.38 | 2.70 | 4.46 | 0.21 | 1.57 | 7.09 | 3.55 | 0.03 | 0 | 2.73 | 0.04 | 0 | 0.02 | 0.81 |

At 1125 K:

| r (Å) | O–O | O–Na | O–P | O–V | O–As | O–Nb | O–Cs | Na–Na | Na–P | Na–V | Na–As | Na–Nb | Na–Cs | P–P | P–V | P–As | P–Nb | P–Cs | V–V | V–As | V–Nb | V–Cs | As–As | As–Nb | As–Cs | Nb–Nb | Nb–Cs | Cs–Cs |
| --- | --- | --- | --- | --- | --- | --- | --- | --- | --- | --- | --- | --- | --- | --- | --- | --- | --- | --- | --- | --- | --- | --- | --- | --- | --- | --- | --- | --- |
| 1.45 | 0 | 0 | 8.54 | 0 | 0 | 0 | 0 | 0 | 0 | 0 | 0 | 0 | 0 | 0 | 0 | 0 | 0 | 0 | 0 | 0 | 0 | 0 | 0 | 0 | 0 | 0 | 0 | 0 |
| 1.55 | 0 | 0 | 40.95 | 0.65 | 1.22 | 0 | 0 | 0 | 0 | 0 | 0 | 0 | 0 | 0 | 0 | 0 | 0 | 0 | 0 | 0 | 0 | 0 | 0 | 0 | 0 | 0 | 0 | 0 |
| 1.65 | 0 | 0 | 12.06 | 15.34 | 23.76 | 0.15 | 0 | 0 | 0 | 0 | 0 | 0 | 0 | 0 | 0 | 0 | 0 | 0 | 0 | 0 | 0 | 0 | 0 | 0 | 0 | 0 | 0 | 0 |
| 1.75 | 0 | 0 | 0.53 | 26.89 | 23.14 | 7.28 | 0 | 0 | 0 | 0 | 0 | 0 | 0 | 0 | 0 | 0 | 0 | 0 | 0 | 0 | 0 | 0 | 0 | 0 | 0 | 0 | 0 | 0 |
| 1.85 | 0 | 0.07 | 0 | 6.83 | 3.41 | 25.10 | 0 | 0 | 0 | 0 | 0 | 0 | 0 | 0 | 0 | 0 | 0 | 0 | 0 | 0 | 0 | 0 | 0 | 0 | 0 | 0 | 0 | 0 |
| 1.95 | 0 | 0.44 | 0 | 0.46 | 0.20 | 9.87 | 0 | 0 | 0 | 0 | 0 | 0 | 0 | 0 | 0 | 0 | 0 | 0 | 0 | 0 | 0 | 0 | 0 | 0 | 0 | 0 | 0 | 0 |
| 2.05 | 0 | 1.85 | 0 | 0 | 0 | 1.04 | 0 | 0 | 0 | 0 | 0 | 0 | 0 | 0 | 0 | 0 | 0 | 0 | 0 | 0 | 0 | 0 | 0 | 0 | 0 | 0 | 0 | 0 |
| 2.15 | 0 | 3.27 | 0 | 0 | 0 | 0.02 | 0 | 0 | 0 | 0 | 0 | 0 | 0 | 0 | 0 | 0 | 0 | 0 | 0 | 0 | 0 | 0 | 0 | 0 | 0 | 0 | 0 | 0 |
| 2.25 | 0.01 | 4.50 | 0 | 0 | 0 | 0 | 0 | 0 | 0 | 0 | 0 | 0 | 0 | 0 | 0 | 0 | 0 | 0 | 0 | 0 | 0 | 0 | 0 | 0 | 0 | 0 | 0 | 0 |
| 2.35 | 0.22 | 4.16 | 0 | 0 | 0 | 0 | 0.01 | 0 | 0 | 0 | 0 | 0 | 0 | 0 | 0 | 0 | 0 | 0 | 0 | 0 | 0 | 0 | 0 | 0 | 0 | 0 | 0 | 0 |
| 2.45 | 0.95 | 3.37 | 0 | 0 | 0 | 0 | 0.08 | 0 | 0.12 | 0 | 0 | 0 | 0 | 0 | 0 | 0 | 0 | 0 | 0 | 0 | 0 | 0 | 0 | 0 | 0 | 0 | 0 | 0 |
| 2.55 | 1.45 | 2.76 | 0 | 0 | 0 | 0 | 0.35 | 0 | 0 | 0 | 0.11 | 0 | 0 | 0 | 0 | 0 | 0 | 0 | 0 | 0 | 0 | 0 | 0 | 0 | 0 | 0 | 0 | 0 |
| 2.65 | 1.83 | 2.02 | 0 | 0 | 0 | 0 | 0.90 | 0 | 0.32 | 0.05 | 0 | 0 | 0.01 | 0 | 0 | 0 | 0 | 0 | 0 | 0 | 0 | 0 | 0 | 0 | 0 | 0 | 0 | 0 |
| 2.75 | 2.28 | 1.40 | 0 | 0 | 0 | 0 | 1.66 | 0 | 0.70 | 0.30 | 0.10 | 0 | 0.04 | 0 | 0 | 0 | 0 | 0 | 0 | 0 | 0 | 0 | 0 | 0 | 0 | 0 | 0 | 0 |
| 2.85 | 2.61 | 1.05 | 0 | 0 | 0 | 0 | 2.17 | 0.06 | 1.20 | 0.92 | 0.28 | 0 | 0.16 | 0 | 0 | 0 | 0 | 0 | 0 | 0 | 0 | 0 | 0 | 0 | 0 | 0 | 0 | 0 |
| 2.95 | 2.19 | 0.87 | 0 | 0 | 0 | 0 | 2.58 | 0.06 | 2.69 | 1.51 | 0.77 | 0.09 | 0.32 | 0 | 0 | 0 | 0 | 0 | 0 | 0 | 0 | 0 | 0 | 0 | 0 | 0 | 0.01 | 0 |
| 3.05 | 1.49 | 0.63 | 0 | 0 | 0 | 0 | 2.56 | 0 | 1.30 | 2.06 | 1.46 | 0.12 | 0.61 | 0 | 0 | 0 | 0 | 0.03 | 0 | 0 | 0 | 0.02 | 0 | 0 | 0.05 | 0 | 0.02 | 0 |
| 3.15 | 0.96 | 0.55 | 0 | 0 | 0 | 0 | 2.43 | 0.10 | 2.66 | 2.68 | 1.29 | 0.34 | 0.97 | 0 | 0 | 0 | 0 | 0.23 | 0 | 0 | 0 | 0.08 | 0 | 0 | 0.09 | 0 | 0.01 | 0.02 |
| 3.25 | 0.53 | 0.43 | 0 | 0 | 0 | 0 | 2.26 | 0.14 | 1.86 | 3.35 | 2.13 | 0.39 | 1.41 | 0 | 0 | 0 | 0 | 0.99 | 0 | 0 | 0 | 0.36 | 0 | 0 | 0.35 | 0 | 0.13 | 0.09 |
| 3.35 | 0.41 | 0.48 | 0 | 0 | 0 | 0 | 1.95 | 0.22 | 1.68 | 3.45 | 2.95 | 0.74 | 1.66 | 0 | 0 | 0 | 0 | 1.26 | 0 | 0 | 0 | 0.81 | 0 | 0 | 0.83 | 0 | 0.28 | 0.23 |
| 3.45 | 0.38 | 0.51 | 0 | 0 | 0 | 0 | 1.73 | 0.50 | 1.84 | 3.64 | 3.42 | 0.60 | 2.05 | 0 | 0 | 0 | 0 | 2.50 | 0 | 0 | 0 | 1.47 | 0 | 0 | 1.35 | 0 | 0.82 | 0.49 |
| 3.55 | 0.45 | 0.42 | 0 | 0 | 0 | 0 | 1.51 | 0.84 | 2.51 | 3.46 | 4.96 | 1.38 | 2.32 | 0 | 0 | 0 | 0 | 2.91 | 0 | 0 | 0 | 2.46 | 0 | 0 | 2.39 | 0 | 1.29 | 0.91 |
| 3.65 | 0.50 | 0.43 | 0.01 | 0 | 0.01 | 0 | 1.29 | 0.75 | 1.70 | 3.45 | 5.03 | 2.06 | 2.23 | 0 | 0 | 0 | 0 | 3.56 | 0 | 0 | 0 | 3.03 | 0 | 0 | 3.12 | 0 | 1.97 | 1.31 |
| 3.75 | 0.57 | 0.51 | 0 | 0 | 0 | 0 | 1.15 | 1.32 | 2.04 | 4.69 | 7.12 | 2.51 | 2.15 | 0 | 0 | 0 | 0 | 3.57 | 0 | 0 | 0 | 3.33 | 0 | 0 | 3.13 | 0 | 3.09 | 1.68 |
| 3.85 | 0.60 | 0.50 | 0.03 | 0.02 | 0.01 | 0 | 1.04 | 1.05 | 1.48 | 4.70 | 6.70 | 3.36 | 1.96 | 0 | 0 | 0 | 0 | 3.53 | 0 | 0 | 0 | 3.44 | 0 | 0 | 3.60 | 0 | 3.33 | 2.00 |
| 3.95 | 0.67 | 0.66 | 0 | 0.03 | 0.01 | 0.01 | 0.95 | 1.03 | 1.11 | 4.69 | 6.03 | 3.53 | 1.79 | 0 | 0 | 0 | 0 | 2.84 | 0 | 0 | 0 | 3.11 | 0 | 0 | 3.43 | 0 | 3.69 | 2.08 |
| 4.05 | 0.69 | 0.69 | 0.05 | 0.06 | 0.03 | 0.03 | 0.88 | 1.77 | 0.88 | 3.63 | 4.97 | 3.63 | 1.69 | 0 | 0 | 0 | 0 | 2.88 | 0 | 0 | 0 | 2.95 | 0 | 0 | 3.08 | 0 | 3.65 | 2.12 |
| 4.15 | 0.70 | 0.82 | 0.09 | 0.11 | 0.10 | 0.06 | 0.80 | 1.29 | 0.35 | 2.82 | 3.06 | 3.13 | 1.56 | 0 | 0 | 0 | 0 | 2.79 | 0 | 0 | 0 | 2.59 | 0 | 0 | 2.50 | 0 | 3.23 | 2.21 |
| 4.25 | 0.75 | 0.99 | 0.13 | 0.18 | 0.18 | 0.06 | 0.76 | 1.31 | 0.34 | 2.36 | 3.04 | 1.90 | 1.32 | 0 | 0 | 0 | 0 | 2.58 | 0 | 0 | 0 | 2.19 | 0 | 0 | 2.18 | 0 | 3.00 | 1.99 |
| 4.35 | 0.78 | 1.07 | 0.30 | 0.31 | 0.31 | 0.14 | 0.75 | 1.19 | 0.08 | 1.93 | 1.36 | 1.46 | 1.21 | 0 | 0 | 0 | 0 | 2.49 | 0 | 0 | 0 | 1.89 | 0 | 0 | 1.94 | 0 | 2.85 | 1.83 |
| 4.45 | 0.79 | 1.20 | 0.31 | 0.51 | 0.45 | 0.23 | 0.71 | 1.22 | 0.08 | 1.01 | 1.22 | 0.95 | 1.04 | 0 | 0 | 0 | 0 | 2.00 | 0 | 0 | 0 | 1.90 | 0 | 0 | 1.70 | 0 | 2.54 | 1.69 |
| 4.55 | 0.83 | 1.29 | 0.61 | 0.71 | 0.68 | 0.36 | 0.77 | 1.04 | 0.07 | 0.84 | 0.87 | 0.55 | 0.86 | 0 | 0 | 0 | 0 | 1.56 | 0 | 0 | 0 | 1.71 | 0 | 0 | 1.37 | 0 | 2.31 | 1.41 |
| 4.65 | 0.84 | 1.41 | 0.76 | 0.83 | 0.99 | 0.46 | 0.77 | 1.07 | 0.10 | 0.51 | 1.01 | 0.52 | 0.82 | 0 | 0 | 0 | 0 | 1.46 | 0 | 0 | 0 | 1.34 | 0 | 0 | 1.26 | 0 | 1.97 | 1.28 |
| 4.75 | 0.85 | 1.49 | 0.95 | 1.15 | 1.26 | 0.73 | 0.79 | 1.38 | 0 | 0.49 | 0.70 | 0.33 | 0.68 | 0 | 0 | 0 | 0 | 1.01 | 0 | 0 | 0 | 1.11 | 0 | 0 | 1.12 | 0 | 1.60 | 1.10 |
| 4.85 | 0.88 | 1.56 | 1.10 | 1.31 | 1.40 | 0.95 | 0.86 | 1.15 | 0 | 0.26 | 0.55 | 0.19 | 0.64 | 0 | 0 | 0 | 0 | 0.89 | 0 | 0 | 0 | 1.05 | 0 | 0 | 0.81 | 0 | 1.37 | 0.92 |
| 4.95 | 0.89 | 1.38 | 1.16 | 1.37 | 1.66 | 1.12 | 0.94 | 1.21 | 0.12 | 0.15 | 0.43 | 0.18 | 0.51 | 0 | 0 | 0 | 0 | 0.88 | 0 | 0 | 0 | 0.93 | 0 | 0 | 0.71 | 0 | 0.96 | 0.73 |
| 5.05 | 0.96 | 1.29 | 1.44 | 1.46 | 1.63 | 1.31 | 0.98 | 1.38 | 0 | 0.09 | 0.27 | 0.04 | 0.49 | 0 | 0 | 0 | 0 | 0.73 | 0 | 0 | 0 | 0.75 | 0 | 0 | 0.63 | 0 | 0.89 | 0.62 |
| 5.15 | 0.97 | 1.21 | 1.43 | 1.53 | 1.72 | 1.45 | 1.04 | 1.19 | 0.03 | 0.11 | 0.11 | 0.07 | 0.44 | 0 | 0 | 0 | 0 | 0.70 | 0 | 0 | 0 | 0.61 | 0 | 0.04 | 0.42 | 0 | 0.52 | 0.52 |
| 5.25 | 1.01 | 1.06 | 1.44 | 1.56 | 1.66 | 1.63 | 1.07 | 1.24 | 0 | 0.08 | 0.19 | 0.08 | 0.46 | 0 | 0 | 0.08 | 0 | 0.55 | 0 | 0.08 | 0 | 0.48 | 0 | 0 | 0.43 | 0 | 0.49 | 0.49 |
| 5.35 | 1.02 | 0.98 | 1.35 | 1.50 | 1.46 | 1.61 | 1.11 | 1.09 | 0.03 | 0 | 0.11 | 0.04 | 0.43 | 0 | 0 | 0.16 | 0 | 0.45 | 0.04 | 0.08 | 0.02 | 0.46 | 0 | 0 | 0.36 | 0 | 0.41 | 0.40 |
| 5.45 | 1.04 | 0.89 | 1.47 | 1.44 | 1.66 | 1.54 | 1.08 | 0.98 | 0 | 0.05 | 0.10 | 0.03 | 0.50 | 0 | 0.04 | 0 | 0.19 | 0.49 | 0.19 | 0.23 | 0.02 | 0.32 | 0 | 0.19 | 0.25 | 0 | 0.24 | 0.40 |
| 5.55 | 1.07 | 0.86 | 1.40 | 1.41 | 1.39 | 1.58 | 1.08 | 1.37 | 0.07 | 0.01 | 0.07 | 0.04 | 0.53 | 0 | 0.15 | 0.37 | 0.22 | 0.38 | 0.15 | 0.66 | 0.17 | 0.21 | 0 | 0.29 | 0.24 | 0 | 0.21 | 0.46 |
| 5.65 | 1.10 | 0.92 | 1.46 | 1.30 | 1.32 | 1.48 | 1.04 | 0.88 | 0 | 0.04 | 0.12 | 0.02 | 0.61 | 0 | 0.53 | 0.71 | 0.53 | 0.28 | 0.46 | 1.55 | 0.48 | 0.20 | 0 | 0.53 | 0.21 | 0 | 0.14 | 0.49 |
| 5.75 | 1.13 | 0.86 | 1.37 | 1.27 | 1.29 | 1.47 | 0.98 | 0.74 | 0.02 | 0.06 | 0.05 | 0.01 | 0.70 | 0 | 0.55 | 1.57 | 1.30 | 0.25 | 0.71 | 2.32 | 0.77 | 0.17 | 0 | 1.19 | 0.17 | 0 | 0.11 | 0.54 |
| 5.85 | 1.14 | 0.90 | 1.35 | 1.20 | 1.16 | 1.37 | 0.97 | 0.92 | 0.04 | 0.01 | 0.04 | 0.04 | 0.75 | 0 | 0.96 | 2.77 | 2.01 | 0.22 | 1.26 | 3.63 | 1.30 | 0.10 | 0 | 2.04 | 0.13 | 0.07 | 0.07 | 0.64 |
| 5.95 | 1.19 | 0.90 | 1.22 | 1.14 | 1.13 | 1.34 | 0.95 | 1.15 | 0.06 | 0.01 | 0.04 | 0.03 | 0.89 | 0 | 1.41 | 2.05 | 2.96 | 0.22 | 1.85 | 4.09 | 2.28 | 0.10 | 0 | 2.30 | 0.09 | 0.09 | 0.05 | 0.76 |

At 1400 K:

| r (Å) | O–O | O–Na | O–P | O–V | O–As | O–Nb | O–Cs | Na–Na | Na–P | Na–V | Na–As | Na–Nb | Na–Cs | P–P | P–V | P–As | P–Nb | P–Cs | V–V | V–As | V–Nb | V–Cs | As–As | As–Nb | As–Cs | Nb–Nb | Nb–Cs | Cs–Cs |
| --- | --- | --- | --- | --- | --- | --- | --- | --- | --- | --- | --- | --- | --- | --- | --- | --- | --- | --- | --- | --- | --- | --- | --- | --- | --- | --- | --- | --- |
| 1.35 | 0 | 0 | 0.05 | 0 | 0 | 0 | 0 | 0 | 0 | 0 | 0 | 0 | 0 | 0 | 0 | 0 | 0 | 0 | 0 | 0 | 0 | 0 | 0 | 0 | 0 | 0 | 0 | 0 |
| 1.45 | 0 | 0 | 10.30 | 0 | 0 | 0 | 0 | 0 | 0 | 0 | 0 | 0 | 0 | 0 | 0 | 0 | 0 | 0 | 0 | 0 | 0 | 0 | 0 | 0 | 0 | 0 | 0 | 0 |
| 1.55 | 0 | 0 | 40.48 | 1.20 | 2.49 | 0 | 0 | 0 | 0 | 0 | 0 | 0 | 0 | 0 | 0 | 0 | 0 | 0 | 0 | 0 | 0 | 0 | 0 | 0 | 0 | 0 | 0 | 0 |
| 1.65 | 0 | 0 | 15.82 | 16.96 | 23.97 | 0.19 | 0 | 0 | 0 | 0 | 0 | 0 | 0 | 0 | 0 | 0 | 0 | 0 | 0 | 0 | 0 | 0 | 0 | 0 | 0 | 0 | 0 | 0 |
| 1.75 | 0 | 0.02 | 1.38 | 26.61 | 25.58 | 9.36 | 0 | 0 | 0 | 0 | 0 | 0 | 0 | 0 | 0 | 0 | 0 | 0 | 0 | 0 | 0 | 0 | 0 | 0 | 0 | 0 | 0 | 0 |
| 1.85 | 0 | 0.11 | 0.03 | 9.05 | 4.38 | 23.98 | 0 | 0 | 0 | 0 | 0 | 0 | 0 | 0 | 0 | 0 | 0 | 0 | 0 | 0 | 0 | 0 | 0 | 0 | 0 | 0 | 0 | 0 |
| 1.95 | 0 | 0.61 | 0 | 1.12 | 0.47 | 12.34 | 0 | 0 | 0 | 0 | 0 | 0 | 0 | 0 | 0 | 0 | 0 | 0 | 0 | 0 | 0 | 0 | 0 | 0 | 0 | 0 | 0 | 0 |
| 2.05 | 0 | 2.08 | 0 | 0.09 | 0 | 1.78 | 0 | 0 | 0 | 0 | 0 | 0 | 0 | 0 | 0 | 0 | 0 | 0 | 0 | 0 | 0 | 0 | 0 | 0 | 0 | 0 | 0 | 0 |
| 2.15 | 0 | 3.68 | 0 | 0 | 0 | 0.16 | 0 | 0.23 | 0 | 0 | 0 | 0 | 0 | 0 | 0 | 0 | 0 | 0 | 0 | 0 | 0 | 0 | 0 | 0 | 0 | 0 | 0 | 0 |
| 2.25 | 0.03 | 4.05 | 0 | 0 | 0 | 0.01 | 0.01 | 0 | 0 | 0 | 0 | 0 | 0 | 0 | 0 | 0 | 0 | 0 | 0 | 0 | 0 | 0 | 0 | 0 | 0 | 0 | 0 | 0 |
| 2.35 | 0.28 | 3.68 | 0 | 0 | 0 | 0 | 0.04 | 0.21 | 0 | 0 | 0 | 0 | 0 | 0 | 0 | 0 | 0 | 0 | 0 | 0 | 0 | 0 | 0 | 0 | 0 | 0 | 0 | 0 |
| 2.45 | 0.95 | 2.88 | 0 | 0 | 0 | 0 | 0.22 | 0.27 | 0.14 | 0.14 | 0 | 0 | 0 | 0 | 0 | 0 | 0 | 0 | 0 | 0 | 0 | 0 | 0 | 0 | 0 | 0 | 0 | 0 |
| 2.55 | 1.64 | 2.22 | 0 | 0 | 0 | 0 | 0.64 | 0.68 | 1.03 | 0.06 | 0.13 | 0 | 0.01 | 0 | 0 | 0 | 0 | 0 | 0 | 0 | 0 | 0 | 0 | 0 | 0 | 0 | 0 | 0 |
| 2.65 | 2.13 | 1.84 | 0 | 0 | 0 | 0 | 1.30 | 0.78 | 1.90 | 0.71 | 0.82 | 0.06 | 0.05 | 0 | 0 | 0 | 0 | 0 | 0 | 0 | 0 | 0 | 0 | 0 | 0 | 0 | 0 | 0 |
| 2.75 | 2.51 | 1.53 | 0 | 0 | 0 | 0 | 1.88 | 1.31 | 2.74 | 0.83 | 1.64 | 0.38 | 0.09 | 0 | 0 | 0 | 0 | 0 | 0 | 0 | 0 | 0 | 0 | 0 | 0 | 0 | 0 | 0 |
| 2.85 | 2.67 | 1.16 | 0 | 0 | 0 | 0.01 | 2.24 | 1.29 | 4.51 | 1.73 | 2.66 | 0.51 | 0.23 | 0 | 0 | 0 | 0 | 0 | 0 | 0 | 0 | 0 | 0 | 0 | 0.02 | 0 | 0 | 0 |
| 2.95 | 2.23 | 0.96 | 0 | 0 | 0 | 0 | 2.42 | 1.65 | 3.36 | 2.15 | 3.92 | 1.24 | 0.38 | 0 | 0 | 0 | 0 | 0.11 | 0 | 0 | 0 | 0.02 | 0 | 0 | 0.04 | 0 | 0.01 | 0 |
| 3.05 | 1.64 | 0.78 | 0 | 0 | 0 | 0 | 2.33 | 1.54 | 2.68 | 1.96 | 3.66 | 1.20 | 0.58 | 0 | 0 | 0 | 0 | 0.23 | 0 | 0 | 0 | 0.07 | 0 | 0 | 0.09 | 0 | 0.01 | 0.01 |
| 3.15 | 1.02 | 0.72 | 0 | 0 | 0 | 0 | 2.16 | 1.79 | 3.09 | 2.06 | 3.26 | 1.38 | 0.71 | 0 | 0 | 0 | 0 | 0.40 | 0 | 0 | 0 | 0.18 | 0 | 0 | 0.18 | 0 | 0.08 | 0.04 |
| 3.25 | 0.64 | 0.67 | 0 | 0 | 0 | 0 | 1.90 | 1.73 | 2.59 | 3.03 | 2.84 | 1.97 | 1.02 | 0 | 0 | 0 | 0 | 1.12 | 0 | 0 | 0 | 0.60 | 0 | 0 | 0.57 | 0 | 0.20 | 0.18 |
| 3.35 | 0.39 | 0.64 | 0 | 0.01 | 0 | 0 | 1.71 | 1.58 | 2.89 | 2.71 | 3.70 | 2.18 | 1.24 | 0 | 0 | 0 | 0 | 1.58 | 0 | 0 | 0 | 1.14 | 0 | 0 | 1.28 | 0 | 0.49 | 0.35 |
| 3.45 | 0.31 | 0.66 | 0.01 | 0 | 0 | 0 | 1.46 | 1.40 | 2.38 | 2.34 | 2.73 | 2.52 | 1.30 | 0 | 0 | 0 | 0 | 2.58 | 0 | 0 | 0 | 1.68 | 0 | 0 | 1.63 | 0 | 0.99 | 0.63 |
| 3.55 | 0.31 | 0.63 | 0 | 0 | 0.02 | 0 | 1.28 | 1.89 | 2.25 | 2.18 | 2.84 | 2.27 | 1.40 | 0 | 0 | 0 | 0 | 2.82 | 0 | 0 | 0 | 2.39 | 0 | 0 | 2.34 | 0 | 1.72 | 0.94 |
| 3.65 | 0.37 | 0.78 | 0 | 0.01 | 0 | 0.01 | 1.21 | 1.59 | 2.30 | 3.05 | 4.06 | 2.33 | 1.45 | 0 | 0 | 0 | 0 | 3.11 | 0 | 0 | 0 | 2.95 | 0 | 0 | 2.51 | 0 | 2.19 | 1.21 |
| 3.75 | 0.43 | 0.77 | 0.01 | 0 | 0.04 | 0.02 | 1.09 | 1.34 | 2.31 | 2.99 | 3.72 | 3.07 | 1.65 | 0 | 0 | 0 | 0 | 3.18 | 0 | 0 | 0 | 2.91 | 0 | 0 | 2.82 | 0 | 2.65 | 1.49 |
| 3.85 | 0.49 | 0.81 | 0.01 | 0.02 | 0.03 | 0.03 | 1.02 | 1.35 | 1.62 | 2.81 | 2.41 | 3.40 | 1.61 | 0 | 0 | 0 | 0 | 2.47 | 0 | 0 | 0 | 3.16 | 0 | 0 | 2.93 | 0 | 2.65 | 1.68 |
| 3.95 | 0.57 | 0.80 | 0.06 | 0.07 | 0.03 | 0.03 | 0.92 | 1.18 | 1.81 | 2.46 | 1.65 | 3.01 | 1.53 | 0 | 0 | 0 | 0 | 2.61 | 0 | 0 | 0 | 2.94 | 0 | 0 | 3.03 | 0 | 2.99 | 1.69 |
| 4.05 | 0.61 | 0.89 | 0.05 | 0.06 | 0.07 | 0.05 | 0.87 | 1.56 | 0.92 | 1.93 | 1.93 | 3.08 | 1.49 | 0 | 0 | 0 | 0 | 2.68 | 0 | 0 | 0 | 2.54 | 0 | 0 | 2.31 | 0 | 2.78 | 1.73 |
| 4.15 | 0.64 | 0.96 | 0.17 | 0.09 | 0.13 | 0.11 | 0.83 | 0.90 | 1.21 | 1.40 | 1.06 | 1.79 | 1.39 | 0 | 0 | 0 | 0 | 2.48 | 0 | 0 | 0 | 2.50 | 0 | 0 | 2.33 | 0 | 2.72 | 1.76 |
| 4.25 | 0.68 | 1.18 | 0.20 | 0.19 | 0.11 | 0.11 | 0.83 | 1.57 | 0.79 | 1.29 | 0.88 | 1.72 | 1.39 | 0 | 0 | 0 | 0 | 2.48 | 0 | 0 | 0.03 | 2.28 | 0 | 0 | 2.39 | 0 | 2.68 | 1.72 |
| 4.35 | 0.73 | 1.21 | 0.32 | 0.24 | 0.24 | 0.17 | 0.82 | 0.97 | 0.48 | 0.85 | 0.88 | 1.38 | 1.23 | 0 | 0 | 0 | 0 | 1.89 | 0 | 0 | 0 | 2.15 | 0 | 0 | 2.33 | 0 | 2.37 | 1.66 |
| 4.45 | 0.77 | 1.20 | 0.36 | 0.31 | 0.31 | 0.27 | 0.78 | 1.10 | 0.63 | 0.63 | 0.80 | 1.09 | 1.15 | 0 | 0 | 0 | 0 | 1.78 | 0 | 0 | 0 | 1.95 | 0 | 0 | 2.21 | 0 | 2.47 | 1.57 |
| 4.55 | 0.79 | 1.27 | 0.52 | 0.42 | 0.40 | 0.31 | 0.86 | 0.99 | 0.44 | 0.66 | 0.32 | 0.74 | 1.14 | 0 | 0 | 0 | 0 | 1.47 | 0 | 0 | 0 | 1.63 | 0 | 0 | 1.78 | 0 | 2.15 | 1.47 |
| 4.65 | 0.80 | 1.36 | 0.62 | 0.59 | 0.73 | 0.43 | 0.86 | 0.89 | 0.42 | 0.54 | 0.38 | 0.52 | 1.11 | 0 | 0 | 0 | 0 | 1.20 | 0 | 0 | 0 | 1.60 | 0 | 0 | 1.51 | 0 | 1.97 | 1.38 |
| 4.75 | 0.80 | 1.35 | 0.77 | 0.67 | 0.72 | 0.61 | 0.93 | 0.78 | 0.44 | 0.48 | 0.73 | 0.29 | 0.96 | 0 | 0 | 0 | 0 | 1.02 | 0 | 0 | 0 | 1.37 | 0 | 0 | 1.27 | 0 | 1.63 | 1.24 |
| 4.85 | 0.92 | 1.32 | 0.92 | 0.78 | 0.95 | 0.67 | 0.99 | 0.97 | 0.46 | 0.44 | 0.46 | 0.37 | 0.88 | 0 | 0 | 0 | 0 | 1.04 | 0.05 | 0 | 0.03 | 1.15 | 0 | 0 | 1.07 | 0 | 1.22 | 1.08 |
| 4.95 | 0.87 | 1.21 | 1.05 | 1.02 | 1.02 | 0.93 | 1.05 | 0.88 | 0.24 | 0.47 | 0.34 | 0.48 | 0.86 | 0 | 0 | 0 | 0.10 | 0.71 | 0.05 | 0.05 | 0.10 | 0.90 | 0 | 0.05 | 0.90 | 0 | 1.15 | 1.00 |
| 5.05 | 0.89 | 1.11 | 1.19 | 1.12 | 1.10 | 1.08 | 1.10 | 0.83 | 0.20 | 0.46 | 0.62 | 0.38 | 0.83 | 0 | 0.10 | 0.19 | 0.15 | 0.70 | 0 | 0.10 | 0.05 | 0.75 | 0 | 0 | 0.81 | 0.05 | 0.95 | 0.91 |
| 5.15 | 0.94 | 1.10 | 1.21 | 1.22 | 1.11 | 1.16 | 1.16 | 1.13 | 0.12 | 0.53 | 0.25 | 0.38 | 0.77 | 0 | 0.14 | 0.09 | 0.09 | 0.68 | 0.09 | 0.23 | 0.02 | 0.63 | 0 | 0.19 | 0.71 | 0 | 0.87 | 0.83 |
| 5.25 | 0.97 | 0.97 | 1.28 | 1.35 | 1.17 | 1.18 | 1.12 | 1.02 | 0.45 | 0.62 | 0.33 | 0.35 | 0.79 | 0 | 0.14 | 0.27 | 0.18 | 0.54 | 0.18 | 0 | 0.14 | 0.56 | 0 | 0.36 | 0.50 | 0.04 | 0.63 | 0.74 |
| 5.35 | 0.98 | 0.89 | 1.33 | 1.37 | 1.36 | 1.32 | 1.15 | 0.71 | 0.52 | 0.60 | 0.52 | 0.30 | 0.86 | 0 | 0.35 | 0.17 | 0.30 | 0.52 | 0.30 | 0.22 | 0.46 | 0.53 | 0 | 0.35 | 0.56 | 0.18 | 0.55 | 0.75 |
| 5.45 | 1.02 | 0.86 | 1.43 | 1.45 | 1.55 | 1.40 | 1.11 | 0.75 | 0.28 | 0.64 | 0.42 | 0.34 | 0.80 | 0 | 0.29 | 0.17 | 0.50 | 0.54 | 0.38 | 0.38 | 0.33 | 0.50 | 0 | 0.21 | 0.40 | 0.08 | 0.47 | 0.72 |
| 5.55 | 1.06 | 0.83 | 1.43 | 1.39 | 1.44 | 1.40 | 1.12 | 0.90 | 0.54 | 0.53 | 0.38 | 0.22 | 0.85 | 0 | 0.65 | 0.97 | 0.61 | 0.49 | 0.32 | 0.81 | 0.67 | 0.41 | 0 | 0.69 | 0.39 | 0.24 | 0.40 | 0.71 |
| 5.65 | 1.09 | 0.74 | 1.30 | 1.42 | 1.44 | 1.49 | 1.04 | 0.88 | 0.47 | 0.49 | 0.47 | 0.52 | 0.80 | 0 | 0.78 | 0.62 | 1.09 | 0.33 | 0.12 | 0.78 | 0.78 | 0.36 | 0 | 0.51 | 0.44 | 0.20 | 0.41 | 0.70 |
| 5.75 | 1.10 | 0.77 | 1.39 | 1.51 | 1.52 | 1.63 | 0.99 | 0.94 | 0.60 | 0.52 | 0.40 | 0.33 | 0.86 | 0 | 0.83 | 1.43 | 1.32 | 0.34 | 0.41 | 1.92 | 1.07 | 0.43 | 0 | 1.36 | 0.34 | 0.30 | 0.35 | 0.70 |
| 5.85 | 1.15 | 0.81 | 1.39 | 1.47 | 1.45 | 1.47 | 0.95 | 0.81 | 0.34 | 0.56 | 0.58 | 0.46 | 0.82 | 0 | 1.39 | 1.96 | 1.50 | 0.39 | 0.88 | 1.75 | 1.24 | 0.32 | 0 | 1.38 | 0.28 | 0.44 | 0.31 | 0.69 |
| 5.95 | 1.16 | 0.75 | 1.44 | 1.39 | 1.44 | 1.48 | 0.92 | 0.80 | 0.77 | 0.63 | 0.47 | 0.54 | 0.82 | 0 | 1.23 | 2.61 | 2.68 | 0.34 | 0.95 | 2.32 | 1.90 | 0.37 | 0 | 1.37 | 0.30 | 0.56 | 0.29 | 0.75 |

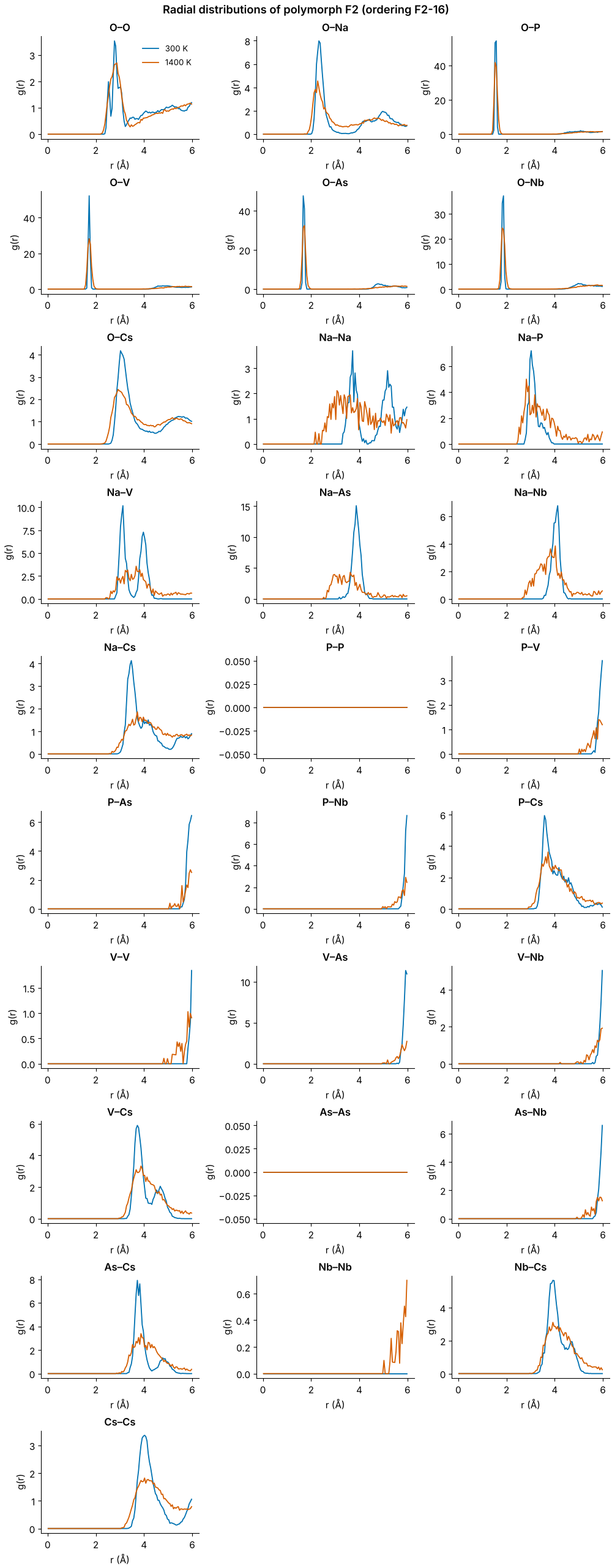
The radial distribution of each pair of elements in polymorph F2 (ordering F2-16), at 300 and 1400 K.

The number of neighbours is the integral of 4πr²ρ g(r) out to the minimum after the first peak, on the finer steps. A peak under 0.8 doesn't count, and a pair is left out unless g(r), smoothed, then falls to under 1 and under 0.6 of the peak within the range gathered.

| T (K) | Pair | Peak (Å) | Height | Minimum (Å) | Of the second round the first | Of the first round the second |
| --- | --- | --- | --- | --- | --- | --- |
| 300 | O–O | 2.78 | 3.5 | 3.30 | 3.12 | 3.12 |
| 575 | O–O | 2.83 | 3.0 | 3.35 | 3.18 | 3.18 |
| 850 | O–O | 2.83 | 2.7 | 3.40 | 3.22 | 3.22 |
| 1125 | O–O | 2.83 | 2.8 | 3.45 | 3.25 | 3.25 |
| 1400 | O–O | 2.88 | 2.7 | 3.50 | 3.21 | 3.21 |
| 300 | O–Na | 2.33 | 8.0 | 3.55 | 0.62 | 4.97 |
| 575 | O–Na | 2.27 | 6.4 | 3.45 | 0.60 | 4.82 |
| 850 | O–Na | 2.27 | 5.2 | 3.55 | 0.61 | 4.85 |
| 1125 | O–Na | 2.27 | 4.8 | 3.60 | 0.60 | 4.83 |
| 1400 | O–Na | 2.27 | 4.6 | 3.35 | 0.51 | 4.04 |
| 300 | O–P | 1.58 | 54.2 | 1.80 | 0.17 | 4.00 |
| 575 | O–P | 1.58 | 49.4 | 1.85 | 0.17 | 4.00 |
| 850 | O–P | 1.58 | 45.9 | 1.90 | 0.17 | 4.00 |
| 1125 | O–P | 1.53 | 42.0 | 1.95 | 0.17 | 4.00 |
| 1400 | O–P | 1.53 | 41.7 | 2.00 | 0.17 | 4.00 |
| 300 | O–V | 1.73 | 52.1 | 2.00 | 0.33 | 4.00 |
| 575 | O–V | 1.73 | 41.8 | 2.05 | 0.33 | 4.00 |
| 850 | O–V | 1.73 | 32.9 | 2.15 | 0.33 | 4.00 |
| 1125 | O–V | 1.73 | 31.1 | 2.15 | 0.33 | 4.00 |
| 1400 | O–V | 1.73 | 28.1 | 2.25 | 0.33 | 4.00 |
| 300 | O–As | 1.68 | 47.6 | 1.95 | 0.17 | 4.00 |
| 575 | O–As | 1.68 | 39.4 | 2.00 | 0.17 | 4.00 |
| 850 | O–As | 1.68 | 33.1 | 2.15 | 0.17 | 4.00 |
| 1125 | O–As | 1.73 | 31.1 | 2.10 | 0.17 | 4.00 |
| 1400 | O–As | 1.73 | 32.4 | 2.15 | 0.17 | 4.00 |
| 300 | O–Nb | 1.88 | 37.2 | 2.15 | 0.33 | 4.00 |
| 575 | O–Nb | 1.88 | 30.9 | 2.25 | 0.33 | 4.00 |
| 850 | O–Nb | 1.88 | 27.8 | 2.25 | 0.33 | 4.00 |
| 1125 | O–Nb | 1.88 | 26.3 | 2.30 | 0.33 | 4.00 |
| 1400 | O–Nb | 1.83 | 24.4 | 2.40 | 0.33 | 4.00 |
| 300 | O–Cs | 3.03 | 4.2 | 4.50 | 5.81 | 9.30 |
| 575 | O–Cs | 3.08 | 3.4 | 4.50 | 5.74 | 9.18 |
| 850 | O–Cs | 3.08 | 3.0 | 4.45 | 5.55 | 8.89 |
| 1125 | O–Cs | 2.98 | 2.7 | 4.45 | 5.33 | 8.53 |
| 1400 | O–Cs | 2.93 | 2.4 | 4.45 | 4.69 | 7.50 |
| 300 | Na–Na | 3.73 | 3.7 | 4.40 | 0.67 | 0.67 |
| 575 | Na–Na | 3.83 | 2.3 | 4.50 | 0.70 | 0.70 |
| 850 | Na–Na | 3.83 | 2.0 | 4.45 | 0.64 | 0.64 |
| 1125 | Na–Na | 4.08 | 2.1 | 5.75 | 1.93 | 1.93 |
| 1400 | Na–Na | 3.08 | 2.1 | 5.45 | 1.68 | 1.68 |
| 300 | Na–P | 3.03 | 7.2 | 4.10 | 0.33 | 1.00 |
| 850 | Na–P | 3.58 | 3.3 | 5.10 | 0.33 | 1.00 |
| 1400 | Na–P | 2.83 | 5.0 | 5.10 | 0.52 | 1.55 |
| 300 | Na–V | 3.12 | 10.2 | 3.60 | 0.67 | 1.00 |
| 300 | Na–As | 3.88 | 15.1 | 4.70 | 1.00 | 3.00 |
| 575 | Na–As | 3.88 | 11.4 | 4.95 | 1.00 | 3.00 |
| 850 | Na–As | 3.93 | 9.1 | 5.80 | 1.00 | 3.00 |
| 1125 | Na–As | 3.88 | 7.7 | 5.85 | 1.00 | 3.00 |
| 300 | Na–Nb | 4.12 | 6.8 | 4.80 | 1.00 | 1.50 |
| 575 | Na–Nb | 4.08 | 5.4 | 5.10 | 1.00 | 1.50 |
| 850 | Na–Nb | 4.03 | 4.7 | 5.35 | 1.00 | 1.50 |
| 1125 | Na–Nb | 4.03 | 3.7 | 5.75 | 1.00 | 1.50 |
| 1400 | Na–Nb | 3.83 | 3.6 | 5.55 | 1.17 | 1.75 |
| 300 | Na–Cs | 3.48 | 4.1 | 5.10 | 7.51 | 1.50 |
| 575 | Na–Cs | 3.53 | 3.4 | 5.10 | 7.40 | 1.48 |
| 850 | Na–Cs | 3.53 | 2.7 | 5.10 | 7.36 | 1.47 |
| 1125 | Na–Cs | 3.53 | 2.4 | 5.20 | 7.44 | 1.49 |
| 1400 | Na–Cs | 3.73 | 1.9 | 5.20 | 6.60 | 1.32 |
| 300 | P–Cs | 3.58 | 5.9 | 5.30 | 11.99 | 0.80 |
| 1400 | P–Cs | 3.73 | 3.6 | 5.75 | 10.55 | 0.70 |
| 300 | V–Cs | 3.73 | 5.9 | 4.30 | 6.99 | 0.93 |
| 300 | As–Cs | 3.73 | 7.9 | 4.35 | 7.97 | 0.53 |
| 850 | As–Cs | 3.83 | 4.6 | 5.85 | 10.97 | 0.73 |
| 300 | Nb–Cs | 3.93 | 5.7 | 5.65 | 12.50 | 1.67 |
| 300 | Cs–Cs | 4.03 | 3.4 | 5.40 | 8.20 | 8.20 |
| 575 | Cs–Cs | 4.08 | 3.0 | 5.35 | 8.10 | 8.10 |
| 850 | Cs–Cs | 4.12 | 2.5 | 5.35 | 7.99 | 7.99 |
| 1125 | Cs–Cs | 4.12 | 2.2 | 5.45 | 8.02 | 8.02 |
| 1400 | Cs–Cs | 4.17 | 1.8 | 5.85 | 8.89 | 8.89 |

#### Vibrational spectra

Each element's spectrum is the power of the Fourier transform of its velocities, in overlapping windows of 4 ps, with the frequencies corrected for the time step. For comparison the 1152 harmonic modes of the same box were found at 0 K by finite displacements, up to 30.8 THz, and none is imaginary beyond 0.3i THz. The difference between the two is from expansion and anharmonic motion.

The spectrum of O in 1/THz, smoothed by a Gaussian of σ = 0.30 THz, up to 35.2 THz and without the empty rows:

| THz | Harmonic | 300 K | 575 K | 850 K | 1125 K | 1400 K |
| --- | --- | --- | --- | --- | --- | --- |
| 0.25 | 0.002 | 0.005 | 0.007 | 0.009 | 0.017 | 0.031 |
| 0.75 | 0.014 | 0.020 | 0.024 | 0.028 | 0.038 | 0.055 |
| 1.25 | 0.032 | 0.037 | 0.044 | 0.048 | 0.058 | 0.069 |
| 1.75 | 0.048 | 0.050 | 0.062 | 0.066 | 0.073 | 0.077 |
| 2.25 | 0.048 | 0.062 | 0.078 | 0.083 | 0.084 | 0.083 |
| 2.75 | 0.067 | 0.086 | 0.099 | 0.100 | 0.094 | 0.086 |
| 3.25 | 0.111 | 0.113 | 0.116 | 0.108 | 0.095 | 0.081 |
| 3.75 | 0.133 | 0.123 | 0.114 | 0.101 | 0.080 | 0.068 |
| 4.25 | 0.137 | 0.104 | 0.090 | 0.077 | 0.060 | 0.053 |
| 4.75 | 0.079 | 0.069 | 0.057 | 0.050 | 0.042 | 0.040 |
| 5.25 | 0.040 | 0.039 | 0.033 | 0.031 | 0.029 | 0.029 |
| 5.75 | 0.022 | 0.021 | 0.022 | 0.022 | 0.021 | 0.022 |
| 6.25 | 0.009 | 0.015 | 0.017 | 0.017 | 0.017 | 0.018 |
| 6.75 | 0.008 | 0.011 | 0.014 | 0.014 | 0.015 | 0.017 |
| 7.25 | 0.007 | 0.010 | 0.012 | 0.014 | 0.016 | 0.019 |
| 7.75 | 0.006 | 0.012 | 0.015 | 0.019 | 0.022 | 0.028 |
| 8.25 | 0.042 | 0.044 | 0.043 | 0.044 | 0.048 | 0.051 |
| 8.75 | 0.105 | 0.103 | 0.093 | 0.088 | 0.089 | 0.083 |
| 9.25 | 0.103 | 0.109 | 0.102 | 0.101 | 0.102 | 0.093 |
| 9.75 | 0.099 | 0.094 | 0.082 | 0.085 | 0.082 | 0.083 |
| 10.25 | 0.059 | 0.064 | 0.059 | 0.065 | 0.065 | 0.073 |
| 10.75 | 0.052 | 0.060 | 0.058 | 0.064 | 0.066 | 0.067 |
| 11.25 | 0.055 | 0.058 | 0.053 | 0.055 | 0.056 | 0.054 |
| 11.75 | 0.063 | 0.057 | 0.055 | 0.056 | 0.056 | 0.049 |
| 12.25 | 0.051 | 0.051 | 0.047 | 0.046 | 0.043 | 0.037 |
| 12.75 | 0.024 | 0.022 | 0.016 | 0.018 | 0.018 | 0.020 |
| 13.25 | 0.004 | 0.006 | 0.005 | 0.007 | 0.009 | 0.011 |
| 13.75 | 0.000 | 0.002 | 0.003 | 0.005 | 0.006 | 0.007 |
| 14.25 | 0.000 | 0.001 | 0.002 | 0.003 | 0.005 | 0.006 |
| 14.75 | 0.000 | 0.001 | 0.002 | 0.003 | 0.004 | 0.005 |
| 15.25 | 0.000 | 0.001 | 0.002 | 0.003 | 0.005 | 0.006 |
| 15.75 | 0.000 | 0.002 | 0.003 | 0.005 | 0.007 | 0.009 |
| 16.25 | 0.007 | 0.011 | 0.013 | 0.016 | 0.018 | 0.017 |
| 16.75 | 0.034 | 0.031 | 0.027 | 0.025 | 0.025 | 0.021 |
| 17.25 | 0.022 | 0.018 | 0.013 | 0.012 | 0.012 | 0.013 |
| 17.75 | 0.002 | 0.003 | 0.003 | 0.004 | 0.005 | 0.006 |
| 18.25 | 0.000 | 0.001 | 0.002 | 0.002 | 0.004 | 0.005 |
| 18.75 | 0.000 | 0.001 | 0.001 | 0.002 | 0.004 | 0.006 |
| 19.25 | 0.000 | 0.001 | 0.002 | 0.003 | 0.004 | 0.007 |
| 19.75 | 0.000 | 0.001 | 0.002 | 0.004 | 0.007 | 0.011 |
| 20.25 | 0.000 | 0.001 | 0.003 | 0.006 | 0.013 | 0.020 |
| 20.75 | 0.000 | 0.003 | 0.010 | 0.017 | 0.028 | 0.032 |
| 21.25 | 0.011 | 0.019 | 0.032 | 0.038 | 0.041 | 0.037 |
| 21.75 | 0.046 | 0.044 | 0.046 | 0.037 | 0.035 | 0.035 |
| 22.25 | 0.052 | 0.036 | 0.029 | 0.026 | 0.031 | 0.037 |
| 22.75 | 0.021 | 0.014 | 0.021 | 0.032 | 0.041 | 0.045 |
| 23.25 | 0.007 | 0.021 | 0.048 | 0.055 | 0.055 | 0.051 |
| 23.75 | 0.046 | 0.062 | 0.079 | 0.074 | 0.064 | 0.053 |
| 24.25 | 0.097 | 0.091 | 0.088 | 0.076 | 0.056 | 0.041 |
| 24.75 | 0.112 | 0.078 | 0.057 | 0.040 | 0.029 | 0.022 |
| 25.25 | 0.043 | 0.027 | 0.018 | 0.014 | 0.013 | 0.012 |
| 25.75 | 0.009 | 0.006 | 0.006 | 0.007 | 0.009 | 0.010 |
| 26.25 | 0.001 | 0.002 | 0.004 | 0.006 | 0.010 | 0.011 |
| 26.75 | 0.001 | 0.005 | 0.007 | 0.009 | 0.012 | 0.009 |
| 27.25 | 0.014 | 0.014 | 0.012 | 0.009 | 0.008 | 0.007 |
| 27.75 | 0.012 | 0.008 | 0.006 | 0.004 | 0.006 | 0.006 |
| 28.25 | 0.001 | 0.002 | 0.002 | 0.003 | 0.006 | 0.007 |
| 28.75 | 0.000 | 0.001 | 0.003 | 0.005 | 0.008 | 0.008 |
| 29.25 | 0.001 | 0.004 | 0.008 | 0.010 | 0.009 | 0.007 |
| 29.75 | 0.010 | 0.013 | 0.014 | 0.011 | 0.007 | 0.006 |
| 30.25 | 0.017 | 0.016 | 0.010 | 0.006 | 0.004 | 0.004 |
| 30.75 | 0.014 | 0.007 | 0.003 | 0.002 | 0.002 | 0.002 |
| 31.25 | 0.003 | 0.001 | 0.001 | 0.001 | 0.001 | 0.001 |
| 31.75 | 0.000 | 0.000 | 0.001 | 0.001 | 0.001 | 0.001 |
| 32.25 | 0.000 | 0.000 | 0.000 | 0.001 | 0.001 | 0.001 |
| 32.75 | 0.000 | 0.000 | 0.000 | 0.000 | 0.000 | 0.001 |

The spectrum of Na in 1/THz, smoothed by a Gaussian of σ = 0.30 THz, up to 35.2 THz and without the empty rows:

| THz | Harmonic | 300 K | 575 K | 850 K | 1125 K | 1400 K |
| --- | --- | --- | --- | --- | --- | --- |
| 0.25 | 0.003 | 0.005 | 0.006 | 0.008 | 0.014 | 0.037 |
| 0.75 | 0.013 | 0.018 | 0.021 | 0.026 | 0.034 | 0.060 |
| 1.25 | 0.022 | 0.026 | 0.029 | 0.037 | 0.044 | 0.074 |
| 1.75 | 0.021 | 0.026 | 0.031 | 0.040 | 0.053 | 0.090 |
| 2.25 | 0.020 | 0.026 | 0.038 | 0.049 | 0.070 | 0.113 |
| 2.75 | 0.029 | 0.038 | 0.053 | 0.068 | 0.101 | 0.142 |
| 3.25 | 0.052 | 0.059 | 0.073 | 0.095 | 0.137 | 0.164 |
| 3.75 | 0.059 | 0.071 | 0.094 | 0.128 | 0.170 | 0.171 |
| 4.25 | 0.058 | 0.091 | 0.123 | 0.170 | 0.192 | 0.166 |
| 4.75 | 0.080 | 0.147 | 0.174 | 0.217 | 0.202 | 0.157 |
| 5.25 | 0.221 | 0.246 | 0.248 | 0.249 | 0.203 | 0.138 |
| 5.75 | 0.416 | 0.343 | 0.298 | 0.239 | 0.185 | 0.118 |
| 6.25 | 0.347 | 0.325 | 0.273 | 0.198 | 0.155 | 0.105 |
| 6.75 | 0.308 | 0.226 | 0.197 | 0.138 | 0.115 | 0.089 |
| 7.25 | 0.201 | 0.143 | 0.114 | 0.093 | 0.081 | 0.073 |
| 7.75 | 0.089 | 0.074 | 0.064 | 0.059 | 0.056 | 0.059 |
| 8.25 | 0.009 | 0.032 | 0.038 | 0.037 | 0.036 | 0.043 |
| 8.75 | 0.012 | 0.022 | 0.025 | 0.028 | 0.026 | 0.033 |
| 9.25 | 0.012 | 0.019 | 0.019 | 0.022 | 0.021 | 0.026 |
| 9.75 | 0.010 | 0.014 | 0.016 | 0.018 | 0.016 | 0.021 |
| 10.25 | 0.005 | 0.010 | 0.012 | 0.014 | 0.014 | 0.017 |
| 10.75 | 0.003 | 0.008 | 0.009 | 0.011 | 0.011 | 0.015 |
| 11.25 | 0.003 | 0.006 | 0.007 | 0.009 | 0.010 | 0.013 |
| 11.75 | 0.003 | 0.006 | 0.007 | 0.008 | 0.009 | 0.011 |
| 12.25 | 0.003 | 0.006 | 0.007 | 0.007 | 0.008 | 0.009 |
| 12.75 | 0.001 | 0.004 | 0.005 | 0.005 | 0.006 | 0.007 |
| 13.25 | 0.000 | 0.002 | 0.003 | 0.004 | 0.004 | 0.006 |
| 13.75 | 0.000 | 0.001 | 0.002 | 0.003 | 0.003 | 0.005 |
| 14.25 | 0.000 | 0.001 | 0.002 | 0.002 | 0.003 | 0.004 |
| 14.75 | 0.000 | 0.001 | 0.001 | 0.002 | 0.002 | 0.003 |
| 15.25 | 0.000 | 0.001 | 0.001 | 0.002 | 0.002 | 0.003 |
| 15.75 | 0.000 | 0.001 | 0.001 | 0.001 | 0.002 | 0.002 |
| 16.25 | 0.000 | 0.000 | 0.001 | 0.001 | 0.002 | 0.002 |
| 16.75 | 0.000 | 0.001 | 0.001 | 0.001 | 0.002 | 0.002 |
| 17.25 | 0.000 | 0.000 | 0.001 | 0.001 | 0.001 | 0.002 |
| 17.75 | 0.000 | 0.000 | 0.001 | 0.001 | 0.001 | 0.001 |
| 18.25 | 0.000 | 0.000 | 0.000 | 0.001 | 0.001 | 0.001 |
| 18.75 | 0.000 | 0.000 | 0.000 | 0.001 | 0.001 | 0.001 |
| 19.25 | 0.000 | 0.000 | 0.000 | 0.001 | 0.001 | 0.001 |
| 19.75 | 0.000 | 0.000 | 0.000 | 0.000 | 0.001 | 0.001 |
| 20.25 | 0.000 | 0.000 | 0.000 | 0.000 | 0.000 | 0.001 |
| 20.75 | 0.000 | 0.000 | 0.000 | 0.000 | 0.000 | 0.001 |
| 21.25 | 0.000 | 0.000 | 0.000 | 0.000 | 0.000 | 0.001 |
| 21.75 | 0.000 | 0.000 | 0.000 | 0.000 | 0.000 | 0.001 |
| 22.25 | 0.000 | 0.000 | 0.000 | 0.000 | 0.000 | 0.001 |
| 22.75 | 0.000 | 0.000 | 0.000 | 0.000 | 0.000 | 0.001 |
| 23.25 | 0.000 | 0.000 | 0.000 | 0.000 | 0.000 | 0.001 |
| 23.75 | 0.000 | 0.000 | 0.000 | 0.000 | 0.000 | 0.001 |
| 24.25 | 0.000 | 0.000 | 0.001 | 0.001 | 0.001 | 0.000 |
| 24.75 | 0.001 | 0.000 | 0.000 | 0.000 | 0.000 | 0.000 |

The spectrum of P in 1/THz, smoothed by a Gaussian of σ = 0.30 THz, up to 35.2 THz and without the empty rows:

| THz | Harmonic | 300 K | 575 K | 850 K | 1125 K | 1400 K |
| --- | --- | --- | --- | --- | --- | --- |
| 0.25 | 0.003 | 0.006 | 0.007 | 0.008 | 0.011 | 0.018 |
| 0.75 | 0.015 | 0.022 | 0.028 | 0.027 | 0.032 | 0.040 |
| 1.25 | 0.029 | 0.034 | 0.045 | 0.043 | 0.048 | 0.052 |
| 1.75 | 0.034 | 0.039 | 0.050 | 0.050 | 0.055 | 0.058 |
| 2.25 | 0.034 | 0.038 | 0.045 | 0.052 | 0.058 | 0.062 |
| 2.75 | 0.033 | 0.043 | 0.054 | 0.061 | 0.065 | 0.065 |
| 3.25 | 0.066 | 0.067 | 0.080 | 0.080 | 0.076 | 0.072 |
| 3.75 | 0.086 | 0.096 | 0.105 | 0.100 | 0.080 | 0.067 |
| 4.25 | 0.137 | 0.106 | 0.101 | 0.103 | 0.071 | 0.062 |
| 4.75 | 0.112 | 0.087 | 0.079 | 0.074 | 0.051 | 0.048 |
| 5.25 | 0.037 | 0.044 | 0.042 | 0.041 | 0.034 | 0.036 |
| 5.75 | 0.026 | 0.022 | 0.020 | 0.023 | 0.022 | 0.023 |
| 6.25 | 0.008 | 0.012 | 0.014 | 0.016 | 0.015 | 0.014 |
| 6.75 | 0.002 | 0.009 | 0.012 | 0.010 | 0.010 | 0.010 |
| 7.25 | 0.010 | 0.010 | 0.009 | 0.007 | 0.007 | 0.008 |
| 7.75 | 0.011 | 0.007 | 0.006 | 0.005 | 0.005 | 0.006 |
| 8.25 | 0.001 | 0.004 | 0.004 | 0.004 | 0.004 | 0.005 |
| 8.75 | 0.002 | 0.003 | 0.003 | 0.003 | 0.003 | 0.004 |
| 9.25 | 0.002 | 0.003 | 0.003 | 0.003 | 0.003 | 0.004 |
| 9.75 | 0.002 | 0.002 | 0.002 | 0.002 | 0.002 | 0.003 |
| 10.25 | 0.001 | 0.001 | 0.001 | 0.002 | 0.002 | 0.002 |
| 10.75 | 0.000 | 0.001 | 0.001 | 0.001 | 0.002 | 0.002 |
| 11.25 | 0.000 | 0.001 | 0.001 | 0.001 | 0.001 | 0.002 |
| 11.75 | 0.001 | 0.001 | 0.001 | 0.001 | 0.002 | 0.002 |
| 12.25 | 0.002 | 0.002 | 0.001 | 0.002 | 0.002 | 0.002 |
| 12.75 | 0.001 | 0.001 | 0.001 | 0.002 | 0.002 | 0.002 |
| 13.25 | 0.000 | 0.001 | 0.001 | 0.002 | 0.002 | 0.002 |
| 13.75 | 0.000 | 0.001 | 0.001 | 0.002 | 0.003 | 0.003 |
| 14.25 | 0.000 | 0.001 | 0.002 | 0.003 | 0.004 | 0.005 |
| 14.75 | 0.000 | 0.001 | 0.002 | 0.004 | 0.006 | 0.007 |
| 15.25 | 0.000 | 0.003 | 0.004 | 0.008 | 0.011 | 0.013 |
| 15.75 | 0.001 | 0.008 | 0.014 | 0.024 | 0.031 | 0.037 |
| 16.25 | 0.046 | 0.070 | 0.087 | 0.102 | 0.116 | 0.099 |
| 16.75 | 0.228 | 0.207 | 0.195 | 0.182 | 0.173 | 0.132 |
| 17.25 | 0.143 | 0.123 | 0.094 | 0.090 | 0.083 | 0.081 |
| 17.75 | 0.013 | 0.021 | 0.017 | 0.021 | 0.023 | 0.029 |
| 18.25 | 0.000 | 0.004 | 0.005 | 0.008 | 0.011 | 0.013 |
| 18.75 | 0.000 | 0.001 | 0.003 | 0.005 | 0.007 | 0.008 |
| 19.25 | 0.000 | 0.001 | 0.002 | 0.004 | 0.005 | 0.006 |
| 19.75 | 0.000 | 0.001 | 0.002 | 0.003 | 0.004 | 0.005 |
| 20.25 | 0.000 | 0.001 | 0.001 | 0.002 | 0.003 | 0.004 |
| 20.75 | 0.000 | 0.001 | 0.001 | 0.002 | 0.003 | 0.003 |
| 21.25 | 0.000 | 0.001 | 0.001 | 0.002 | 0.002 | 0.003 |
| 21.75 | 0.000 | 0.001 | 0.001 | 0.002 | 0.002 | 0.003 |
| 22.25 | 0.000 | 0.001 | 0.001 | 0.001 | 0.002 | 0.003 |
| 22.75 | 0.000 | 0.000 | 0.001 | 0.001 | 0.002 | 0.003 |
| 23.25 | 0.000 | 0.000 | 0.001 | 0.002 | 0.003 | 0.003 |
| 23.75 | 0.000 | 0.001 | 0.001 | 0.002 | 0.003 | 0.004 |
| 24.25 | 0.001 | 0.002 | 0.001 | 0.002 | 0.004 | 0.005 |
| 24.75 | 0.001 | 0.002 | 0.001 | 0.002 | 0.004 | 0.006 |
| 25.25 | 0.001 | 0.001 | 0.001 | 0.002 | 0.005 | 0.008 |
| 25.75 | 0.000 | 0.001 | 0.001 | 0.003 | 0.006 | 0.011 |
| 26.25 | 0.000 | 0.001 | 0.002 | 0.004 | 0.009 | 0.016 |
| 26.75 | 0.000 | 0.001 | 0.003 | 0.006 | 0.015 | 0.026 |
| 27.25 | 0.001 | 0.002 | 0.005 | 0.010 | 0.027 | 0.037 |
| 27.75 | 0.000 | 0.003 | 0.008 | 0.017 | 0.051 | 0.064 |
| 28.25 | 0.000 | 0.005 | 0.013 | 0.031 | 0.085 | 0.112 |
| 28.75 | 0.000 | 0.015 | 0.038 | 0.090 | 0.137 | 0.151 |
| 29.25 | 0.025 | 0.081 | 0.153 | 0.213 | 0.185 | 0.145 |
| 29.75 | 0.199 | 0.273 | 0.300 | 0.231 | 0.151 | 0.113 |
| 30.25 | 0.344 | 0.324 | 0.209 | 0.111 | 0.074 | 0.070 |
| 30.75 | 0.285 | 0.138 | 0.065 | 0.037 | 0.033 | 0.035 |
| 31.25 | 0.051 | 0.021 | 0.018 | 0.018 | 0.017 | 0.018 |
| 31.75 | 0.001 | 0.006 | 0.009 | 0.010 | 0.009 | 0.010 |
| 32.25 | 0.000 | 0.004 | 0.005 | 0.006 | 0.005 | 0.007 |
| 32.75 | 0.000 | 0.002 | 0.003 | 0.003 | 0.003 | 0.004 |
| 33.25 | 0.000 | 0.001 | 0.002 | 0.002 | 0.002 | 0.003 |
| 33.75 | 0.000 | 0.001 | 0.001 | 0.001 | 0.002 | 0.002 |
| 34.25 | 0.000 | 0.000 | 0.001 | 0.001 | 0.001 | 0.001 |
| 34.75 | 0.000 | 0.000 | 0.000 | 0.001 | 0.001 | 0.001 |
| 35.25 | 0.000 | 0.000 | 0.000 | 0.000 | 0.000 | 0.001 |

The spectrum of V in 1/THz, smoothed by a Gaussian of σ = 0.30 THz, up to 35.2 THz and without the empty rows:

| THz | Harmonic | 300 K | 575 K | 850 K | 1125 K | 1400 K |
| --- | --- | --- | --- | --- | --- | --- |
| 0.25 | 0.005 | 0.006 | 0.008 | 0.009 | 0.013 | 0.026 |
| 0.75 | 0.022 | 0.028 | 0.031 | 0.033 | 0.043 | 0.060 |
| 1.25 | 0.046 | 0.052 | 0.055 | 0.054 | 0.067 | 0.079 |
| 1.75 | 0.059 | 0.070 | 0.077 | 0.077 | 0.084 | 0.088 |
| 2.25 | 0.068 | 0.074 | 0.089 | 0.094 | 0.092 | 0.095 |
| 2.75 | 0.088 | 0.090 | 0.099 | 0.108 | 0.104 | 0.103 |
| 3.25 | 0.120 | 0.116 | 0.120 | 0.120 | 0.119 | 0.103 |
| 3.75 | 0.120 | 0.137 | 0.139 | 0.130 | 0.113 | 0.090 |
| 4.25 | 0.148 | 0.132 | 0.121 | 0.100 | 0.085 | 0.073 |
| 4.75 | 0.108 | 0.087 | 0.069 | 0.058 | 0.055 | 0.052 |
| 5.25 | 0.041 | 0.037 | 0.034 | 0.032 | 0.033 | 0.034 |
| 5.75 | 0.016 | 0.020 | 0.022 | 0.022 | 0.023 | 0.024 |
| 6.25 | 0.012 | 0.017 | 0.018 | 0.017 | 0.016 | 0.017 |
| 6.75 | 0.015 | 0.014 | 0.013 | 0.013 | 0.012 | 0.013 |
| 7.25 | 0.012 | 0.008 | 0.008 | 0.009 | 0.010 | 0.011 |
| 7.75 | 0.002 | 0.005 | 0.006 | 0.008 | 0.008 | 0.010 |
| 8.25 | 0.001 | 0.004 | 0.005 | 0.007 | 0.008 | 0.010 |
| 8.75 | 0.005 | 0.006 | 0.007 | 0.009 | 0.010 | 0.012 |
| 9.25 | 0.011 | 0.011 | 0.010 | 0.013 | 0.014 | 0.017 |
| 9.75 | 0.017 | 0.019 | 0.017 | 0.021 | 0.024 | 0.032 |
| 10.25 | 0.044 | 0.056 | 0.055 | 0.060 | 0.066 | 0.072 |
| 10.75 | 0.133 | 0.136 | 0.120 | 0.124 | 0.123 | 0.108 |
| 11.25 | 0.132 | 0.129 | 0.102 | 0.097 | 0.089 | 0.074 |
| 11.75 | 0.067 | 0.053 | 0.039 | 0.035 | 0.034 | 0.034 |
| 12.25 | 0.007 | 0.011 | 0.011 | 0.014 | 0.015 | 0.017 |
| 12.75 | 0.001 | 0.004 | 0.005 | 0.008 | 0.009 | 0.011 |
| 13.25 | 0.000 | 0.002 | 0.004 | 0.005 | 0.006 | 0.008 |
| 13.75 | 0.000 | 0.002 | 0.003 | 0.004 | 0.005 | 0.006 |
| 14.25 | 0.000 | 0.001 | 0.002 | 0.003 | 0.004 | 0.004 |
| 14.75 | 0.000 | 0.001 | 0.002 | 0.003 | 0.003 | 0.003 |
| 15.25 | 0.000 | 0.001 | 0.002 | 0.002 | 0.002 | 0.003 |
| 15.75 | 0.000 | 0.001 | 0.001 | 0.002 | 0.002 | 0.002 |
| 16.25 | 0.000 | 0.001 | 0.001 | 0.001 | 0.002 | 0.002 |
| 16.75 | 0.000 | 0.001 | 0.001 | 0.001 | 0.002 | 0.002 |
| 17.25 | 0.000 | 0.000 | 0.001 | 0.001 | 0.002 | 0.002 |
| 17.75 | 0.000 | 0.000 | 0.001 | 0.001 | 0.002 | 0.002 |
| 18.25 | 0.000 | 0.000 | 0.001 | 0.001 | 0.002 | 0.003 |
| 18.75 | 0.000 | 0.000 | 0.001 | 0.002 | 0.002 | 0.004 |
| 19.25 | 0.000 | 0.000 | 0.001 | 0.002 | 0.003 | 0.006 |
| 19.75 | 0.000 | 0.001 | 0.001 | 0.003 | 0.004 | 0.009 |
| 20.25 | 0.000 | 0.001 | 0.002 | 0.004 | 0.008 | 0.015 |
| 20.75 | 0.000 | 0.001 | 0.003 | 0.008 | 0.014 | 0.027 |
| 21.25 | 0.001 | 0.004 | 0.009 | 0.016 | 0.023 | 0.041 |
| 21.75 | 0.006 | 0.011 | 0.015 | 0.023 | 0.035 | 0.057 |
| 22.25 | 0.014 | 0.015 | 0.018 | 0.034 | 0.060 | 0.080 |
| 22.75 | 0.008 | 0.015 | 0.037 | 0.071 | 0.104 | 0.105 |
| 23.25 | 0.016 | 0.055 | 0.115 | 0.134 | 0.131 | 0.107 |
| 23.75 | 0.129 | 0.170 | 0.189 | 0.155 | 0.126 | 0.092 |
| 24.25 | 0.235 | 0.186 | 0.156 | 0.125 | 0.088 | 0.062 |
| 24.75 | 0.162 | 0.119 | 0.090 | 0.069 | 0.043 | 0.033 |
| 25.25 | 0.086 | 0.060 | 0.036 | 0.024 | 0.019 | 0.018 |
| 25.75 | 0.038 | 0.017 | 0.011 | 0.010 | 0.010 | 0.009 |
| 26.25 | 0.002 | 0.004 | 0.005 | 0.005 | 0.005 | 0.005 |
| 26.75 | 0.000 | 0.002 | 0.002 | 0.003 | 0.003 | 0.003 |
| 27.25 | 0.000 | 0.001 | 0.001 | 0.002 | 0.002 | 0.002 |
| 27.75 | 0.000 | 0.001 | 0.001 | 0.001 | 0.001 | 0.002 |
| 28.25 | 0.000 | 0.000 | 0.001 | 0.001 | 0.001 | 0.001 |
| 28.75 | 0.000 | 0.000 | 0.001 | 0.001 | 0.001 | 0.001 |
| 29.25 | 0.000 | 0.000 | 0.000 | 0.001 | 0.001 | 0.001 |

The spectrum of As in 1/THz, smoothed by a Gaussian of σ = 0.30 THz, up to 35.2 THz and without the empty rows:

| THz | Harmonic | 300 K | 575 K | 850 K | 1125 K | 1400 K |
| --- | --- | --- | --- | --- | --- | --- |
| 0.25 | 0.008 | 0.010 | 0.010 | 0.012 | 0.019 | 0.041 |
| 0.75 | 0.033 | 0.041 | 0.038 | 0.049 | 0.060 | 0.093 |
| 1.25 | 0.056 | 0.069 | 0.066 | 0.090 | 0.097 | 0.122 |
| 1.75 | 0.071 | 0.098 | 0.108 | 0.124 | 0.130 | 0.147 |
| 2.25 | 0.111 | 0.130 | 0.152 | 0.142 | 0.145 | 0.149 |
| 2.75 | 0.153 | 0.182 | 0.186 | 0.169 | 0.156 | 0.140 |
| 3.25 | 0.231 | 0.224 | 0.196 | 0.169 | 0.144 | 0.117 |
| 3.75 | 0.233 | 0.172 | 0.141 | 0.126 | 0.104 | 0.091 |
| 4.25 | 0.112 | 0.099 | 0.079 | 0.083 | 0.069 | 0.066 |
| 4.75 | 0.051 | 0.058 | 0.045 | 0.049 | 0.043 | 0.044 |
| 5.25 | 0.023 | 0.030 | 0.026 | 0.029 | 0.028 | 0.029 |
| 5.75 | 0.011 | 0.016 | 0.016 | 0.019 | 0.018 | 0.021 |
| 6.25 | 0.007 | 0.012 | 0.012 | 0.013 | 0.014 | 0.016 |
| 6.75 | 0.006 | 0.008 | 0.009 | 0.009 | 0.011 | 0.012 |
| 7.25 | 0.003 | 0.005 | 0.006 | 0.007 | 0.008 | 0.009 |
| 7.75 | 0.001 | 0.003 | 0.004 | 0.005 | 0.006 | 0.008 |
| 8.25 | 0.001 | 0.003 | 0.004 | 0.005 | 0.006 | 0.007 |
| 8.75 | 0.004 | 0.005 | 0.005 | 0.006 | 0.007 | 0.008 |
| 9.25 | 0.003 | 0.005 | 0.005 | 0.006 | 0.008 | 0.009 |
| 9.75 | 0.004 | 0.004 | 0.005 | 0.007 | 0.009 | 0.011 |
| 10.25 | 0.003 | 0.005 | 0.007 | 0.009 | 0.012 | 0.014 |
| 10.75 | 0.007 | 0.011 | 0.014 | 0.017 | 0.024 | 0.027 |
| 11.25 | 0.033 | 0.045 | 0.051 | 0.054 | 0.068 | 0.065 |
| 11.75 | 0.178 | 0.165 | 0.157 | 0.147 | 0.156 | 0.130 |
| 12.25 | 0.201 | 0.172 | 0.145 | 0.132 | 0.134 | 0.112 |
| 12.75 | 0.030 | 0.043 | 0.037 | 0.041 | 0.045 | 0.047 |
| 13.25 | 0.001 | 0.006 | 0.008 | 0.011 | 0.015 | 0.016 |
| 13.75 | 0.000 | 0.003 | 0.004 | 0.005 | 0.007 | 0.008 |
| 14.25 | 0.000 | 0.002 | 0.002 | 0.004 | 0.005 | 0.006 |
| 14.75 | 0.000 | 0.001 | 0.002 | 0.003 | 0.004 | 0.004 |
| 15.25 | 0.000 | 0.001 | 0.002 | 0.002 | 0.003 | 0.003 |
| 15.75 | 0.000 | 0.001 | 0.001 | 0.002 | 0.002 | 0.002 |
| 16.25 | 0.000 | 0.001 | 0.001 | 0.002 | 0.002 | 0.002 |
| 16.75 | 0.000 | 0.000 | 0.001 | 0.001 | 0.002 | 0.002 |
| 17.25 | 0.000 | 0.000 | 0.001 | 0.001 | 0.002 | 0.002 |
| 17.75 | 0.000 | 0.000 | 0.001 | 0.001 | 0.002 | 0.002 |
| 18.25 | 0.000 | 0.000 | 0.001 | 0.001 | 0.002 | 0.002 |
| 18.75 | 0.000 | 0.000 | 0.001 | 0.001 | 0.002 | 0.002 |
| 19.25 | 0.000 | 0.000 | 0.001 | 0.002 | 0.003 | 0.003 |
| 19.75 | 0.000 | 0.001 | 0.001 | 0.002 | 0.003 | 0.004 |
| 20.25 | 0.000 | 0.001 | 0.002 | 0.003 | 0.005 | 0.007 |
| 20.75 | 0.000 | 0.001 | 0.002 | 0.004 | 0.008 | 0.012 |
| 21.25 | 0.000 | 0.001 | 0.003 | 0.006 | 0.013 | 0.018 |
| 21.75 | 0.001 | 0.003 | 0.007 | 0.012 | 0.023 | 0.031 |
| 22.25 | 0.003 | 0.006 | 0.013 | 0.027 | 0.041 | 0.052 |
| 22.75 | 0.003 | 0.010 | 0.037 | 0.060 | 0.070 | 0.068 |
| 23.25 | 0.016 | 0.040 | 0.106 | 0.100 | 0.089 | 0.067 |
| 23.75 | 0.105 | 0.104 | 0.128 | 0.100 | 0.077 | 0.056 |
| 24.25 | 0.162 | 0.109 | 0.083 | 0.064 | 0.047 | 0.038 |
| 24.75 | 0.096 | 0.056 | 0.037 | 0.031 | 0.022 | 0.019 |
| 25.25 | 0.027 | 0.021 | 0.014 | 0.013 | 0.010 | 0.010 |
| 25.75 | 0.008 | 0.006 | 0.006 | 0.006 | 0.006 | 0.005 |
| 26.25 | 0.000 | 0.002 | 0.003 | 0.003 | 0.003 | 0.003 |
| 26.75 | 0.000 | 0.001 | 0.002 | 0.002 | 0.002 | 0.002 |
| 27.25 | 0.000 | 0.001 | 0.001 | 0.001 | 0.001 | 0.001 |
| 27.75 | 0.000 | 0.000 | 0.001 | 0.001 | 0.001 | 0.001 |
| 28.25 | 0.000 | 0.000 | 0.000 | 0.001 | 0.001 | 0.001 |
| 28.75 | 0.000 | 0.000 | 0.000 | 0.000 | 0.001 | 0.001 |

The spectrum of Nb in 1/THz, smoothed by a Gaussian of σ = 0.30 THz, up to 35.2 THz and without the empty rows:

| THz | Harmonic | 300 K | 575 K | 850 K | 1125 K | 1400 K |
| --- | --- | --- | --- | --- | --- | --- |
| 0.25 | 0.009 | 0.010 | 0.013 | 0.017 | 0.021 | 0.050 |
| 0.75 | 0.040 | 0.050 | 0.057 | 0.066 | 0.072 | 0.115 |
| 1.25 | 0.083 | 0.098 | 0.107 | 0.115 | 0.124 | 0.148 |
| 1.75 | 0.110 | 0.129 | 0.139 | 0.151 | 0.154 | 0.160 |
| 2.25 | 0.112 | 0.138 | 0.155 | 0.171 | 0.167 | 0.163 |
| 2.75 | 0.173 | 0.188 | 0.217 | 0.201 | 0.191 | 0.160 |
| 3.25 | 0.270 | 0.242 | 0.230 | 0.194 | 0.166 | 0.134 |
| 3.75 | 0.220 | 0.182 | 0.147 | 0.131 | 0.113 | 0.096 |
| 4.25 | 0.104 | 0.094 | 0.077 | 0.079 | 0.070 | 0.066 |
| 4.75 | 0.041 | 0.044 | 0.040 | 0.047 | 0.043 | 0.044 |
| 5.25 | 0.013 | 0.020 | 0.025 | 0.028 | 0.027 | 0.030 |
| 5.75 | 0.012 | 0.015 | 0.018 | 0.019 | 0.020 | 0.022 |
| 6.25 | 0.008 | 0.012 | 0.014 | 0.015 | 0.016 | 0.017 |
| 6.75 | 0.006 | 0.008 | 0.010 | 0.012 | 0.014 | 0.016 |
| 7.25 | 0.005 | 0.007 | 0.009 | 0.010 | 0.014 | 0.017 |
| 7.75 | 0.005 | 0.008 | 0.010 | 0.013 | 0.017 | 0.023 |
| 8.25 | 0.039 | 0.040 | 0.030 | 0.032 | 0.038 | 0.044 |
| 8.75 | 0.124 | 0.123 | 0.095 | 0.093 | 0.097 | 0.082 |
| 9.25 | 0.118 | 0.131 | 0.119 | 0.120 | 0.111 | 0.089 |
| 9.75 | 0.069 | 0.066 | 0.056 | 0.053 | 0.049 | 0.048 |
| 10.25 | 0.011 | 0.014 | 0.013 | 0.015 | 0.017 | 0.020 |
| 10.75 | 0.001 | 0.004 | 0.005 | 0.007 | 0.009 | 0.010 |
| 11.25 | 0.001 | 0.003 | 0.004 | 0.005 | 0.006 | 0.007 |
| 11.75 | 0.001 | 0.002 | 0.003 | 0.004 | 0.005 | 0.006 |
| 12.25 | 0.000 | 0.002 | 0.002 | 0.003 | 0.004 | 0.005 |
| 12.75 | 0.000 | 0.001 | 0.002 | 0.002 | 0.003 | 0.003 |
| 13.25 | 0.000 | 0.001 | 0.001 | 0.002 | 0.002 | 0.002 |
| 13.75 | 0.000 | 0.001 | 0.001 | 0.001 | 0.002 | 0.002 |
| 14.25 | 0.000 | 0.000 | 0.001 | 0.001 | 0.001 | 0.002 |
| 14.75 | 0.000 | 0.000 | 0.001 | 0.001 | 0.001 | 0.002 |
| 15.25 | 0.000 | 0.000 | 0.001 | 0.001 | 0.001 | 0.002 |
| 15.75 | 0.000 | 0.000 | 0.001 | 0.001 | 0.001 | 0.002 |
| 16.25 | 0.000 | 0.000 | 0.001 | 0.001 | 0.001 | 0.002 |
| 16.75 | 0.000 | 0.000 | 0.001 | 0.001 | 0.002 | 0.002 |
| 17.25 | 0.000 | 0.000 | 0.001 | 0.001 | 0.002 | 0.003 |
| 17.75 | 0.000 | 0.001 | 0.001 | 0.002 | 0.003 | 0.004 |
| 18.25 | 0.000 | 0.001 | 0.001 | 0.002 | 0.004 | 0.005 |
| 18.75 | 0.000 | 0.001 | 0.002 | 0.003 | 0.005 | 0.007 |
| 19.25 | 0.000 | 0.001 | 0.002 | 0.004 | 0.007 | 0.013 |
| 19.75 | 0.000 | 0.001 | 0.004 | 0.006 | 0.013 | 0.025 |
| 20.25 | 0.000 | 0.002 | 0.007 | 0.012 | 0.034 | 0.050 |
| 20.75 | 0.001 | 0.009 | 0.027 | 0.048 | 0.080 | 0.082 |
| 21.25 | 0.035 | 0.057 | 0.097 | 0.115 | 0.112 | 0.084 |
| 21.75 | 0.145 | 0.133 | 0.134 | 0.099 | 0.076 | 0.053 |
| 22.25 | 0.157 | 0.103 | 0.072 | 0.043 | 0.032 | 0.026 |
| 22.75 | 0.060 | 0.030 | 0.019 | 0.016 | 0.015 | 0.015 |
| 23.25 | 0.004 | 0.006 | 0.007 | 0.009 | 0.010 | 0.010 |
| 23.75 | 0.002 | 0.004 | 0.007 | 0.008 | 0.008 | 0.007 |
| 24.25 | 0.005 | 0.005 | 0.006 | 0.006 | 0.005 | 0.004 |
| 24.75 | 0.006 | 0.005 | 0.004 | 0.003 | 0.003 | 0.003 |
| 25.25 | 0.004 | 0.003 | 0.002 | 0.002 | 0.002 | 0.002 |
| 25.75 | 0.001 | 0.001 | 0.001 | 0.001 | 0.001 | 0.001 |
| 26.25 | 0.000 | 0.000 | 0.000 | 0.001 | 0.001 | 0.001 |
| 26.75 | 0.000 | 0.000 | 0.000 | 0.000 | 0.000 | 0.001 |

The spectrum of Cs in 1/THz, smoothed by a Gaussian of σ = 0.30 THz, up to 35.2 THz and without the empty rows:

| THz | Harmonic | 300 K | 575 K | 850 K | 1125 K | 1400 K |
| --- | --- | --- | --- | --- | --- | --- |
| 0.25 | 0.019 | 0.035 | 0.044 | 0.055 | 0.091 | 0.191 |
| 0.75 | 0.145 | 0.192 | 0.222 | 0.249 | 0.303 | 0.354 |
| 1.25 | 0.411 | 0.439 | 0.446 | 0.453 | 0.448 | 0.407 |
| 1.75 | 0.539 | 0.523 | 0.506 | 0.485 | 0.439 | 0.360 |
| 2.25 | 0.432 | 0.385 | 0.382 | 0.353 | 0.312 | 0.251 |
| 2.75 | 0.222 | 0.203 | 0.191 | 0.181 | 0.170 | 0.153 |
| 3.25 | 0.105 | 0.100 | 0.090 | 0.090 | 0.089 | 0.089 |
| 3.75 | 0.059 | 0.054 | 0.049 | 0.050 | 0.051 | 0.053 |
| 4.25 | 0.032 | 0.029 | 0.027 | 0.029 | 0.031 | 0.033 |
| 4.75 | 0.015 | 0.015 | 0.015 | 0.017 | 0.018 | 0.021 |
| 5.25 | 0.006 | 0.008 | 0.009 | 0.010 | 0.011 | 0.013 |
| 5.75 | 0.003 | 0.005 | 0.005 | 0.007 | 0.007 | 0.008 |
| 6.25 | 0.002 | 0.003 | 0.004 | 0.004 | 0.005 | 0.005 |
| 6.75 | 0.001 | 0.002 | 0.002 | 0.003 | 0.003 | 0.004 |
| 7.25 | 0.000 | 0.001 | 0.001 | 0.002 | 0.002 | 0.003 |
| 7.75 | 0.000 | 0.001 | 0.001 | 0.001 | 0.002 | 0.002 |
| 8.25 | 0.000 | 0.001 | 0.001 | 0.001 | 0.001 | 0.001 |
| 8.75 | 0.001 | 0.001 | 0.001 | 0.001 | 0.001 | 0.001 |
| 9.25 | 0.000 | 0.001 | 0.001 | 0.001 | 0.001 | 0.001 |
| 9.75 | 0.000 | 0.000 | 0.000 | 0.001 | 0.001 | 0.001 |
| 10.25 | 0.000 | 0.000 | 0.000 | 0.000 | 0.000 | 0.001 |

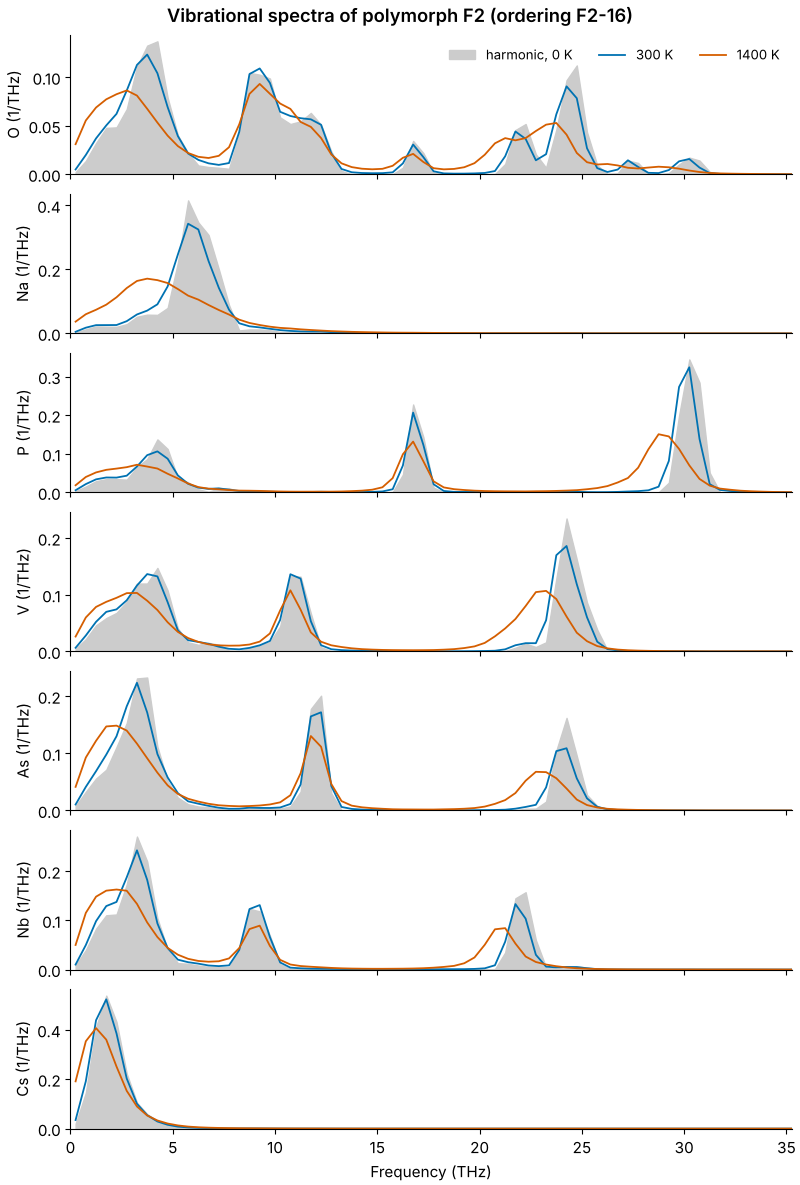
Each element's vibrational spectrum in polymorph F2 (ordering F2-16), from its velocities at 300 and 1400 K, over the harmonic spectrum of the same box at 0 K (grey). Each curve has an area of 1.

Each element's mean frequency is the first moment of its spectrum before smoothing, from 0.2 THz to a quarter above the highest harmonic mode. Broad tails count in it, so it can rise while the peaks fall. The table has it in THz, with the error from the scatter between parts of the run, and its change from the harmonic one.

| Element | Harmonic | 300 K | 575 K | 850 K | 1125 K | 1400 K |
| --- | --- | --- | --- | --- | --- | --- |
| O | 11.63 | 11.27 ± 0.08 (−3.1%) | 11.29 ± 0.01 (−2.9%) | 11.18 ± 0.04 (−3.8%) | 11.25 ± 0.05 (−3.2%) | 11.04 ± 0.14 (−5.1%) |
| Na | 5.90 | 5.82 ± 0.03 (−1.4%) | 5.68 ± 0.03 (−3.7%) | 5.47 ± 0.04 (−7.3%) | 5.21 ± 0.04 (−11.7%) | 4.93 ± 0.06 (−16.4%) |
| P | 18.74 | 18.43 ± 0.25 (−1.6%) | 17.61 ± 0.39 (−6.0%) | 17.21 ± 0.23 (−8.2%) | 17.57 ± 0.34 (−6.2%) | 17.55 ± 0.31 (−6.3%) |
| V | 12.38 | 12.00 ± 0.24 (−3.1%) | 12.02 ± 0.17 (−2.9%) | 12.00 ± 0.10 (−3.1%) | 11.84 ± 0.27 (−4.3%) | 11.65 ± 0.10 (−5.9%) |
| As | 9.65 | 9.04 ± 0.21 (−6.3%) | 9.69 ± 0.15 (+0.4%) | 9.58 ± 0.30 (−0.7%) | 9.59 ± 0.24 (−0.6%) | 9.06 ± 0.17 (−6.2%) |
| Nb | 8.18 | 7.67 ± 0.10 (−6.2%) | 7.73 ± 0.21 (−5.5%) | 7.62 ± 0.03 (−6.8%) | 7.88 ± 0.12 (−3.6%) | 7.56 ± 0.28 (−7.5%) |
| Cs | 2.01 | 1.96 ± 0.01 (−2.6%) | 1.92 ± 0.01 (−4.5%) | 1.91 ± 0.01 (−5.0%) | 1.86 ± 0.01 (−7.7%) | 1.77 ± 0.01 (−12.1%) |

In the runs beside the melt the potential warned, for 2% of the configurations, that two atoms were unusually close.

### Over the orderings

Averaged over these orderings, with their spread and their mean error in quadrature, the volume at 300 K is 21.534 ± 0.014 Å³ per atom, the volume's expansion is 109 ± 9 × 10⁻⁶/K and the heat capacity is 3.32 ± 0.09 k per atom.

## The melt of Cs15Na3Nb2V2AsPO24

Classical molecular dynamics of the melt in a learned interatomic potential, with diffusion from mean squared displacements and viscosity from the Green–Kubo relation. A melt has no memory of a polymorph, so this holds for the composition. The box holds 384 atoms for 82 ps, so the melt cannot part into two liquids or lose a gas as a real one might, and diffusion in so small a box is somewhat too slow. The nuclei are classical, and the potential has no explicit electrons.

A box of 384 atoms was melted at 2440 K and drawn out into a cube. Copies were run at 1.05, 1.2 and 1.35 times 1600 K, from which a slab of polymorph F2 showed signs of melting beside its melt in the runs on the crystal. The melting point may lie well below that. Each settled for 12 ps and was measured for 20 ps at zero pressure, and then ran for 50 ps at its mean volume with a weak thermostat. The time step was 2 fs.

A run is left out if it swelled to over 2.5 times the volume of the crystal at rest, as when something boils off, or if its volume drifted steadily by over 6% from the first three tenths of the measured stretch to the last three. So is any run hotter than one that swelled.

| T (K) | Volume over the crystal's | Drift (%) | Kept |
| --- | --- | --- | --- |
| 1680 | 1.43 ± 0.01 | 2.1 | yes |
| 1920 | 1.51 ± 0.03 | -3.4 | yes |
| 2160 | 1.63 ± 0.05 | 4.7 | yes |

At 1920 and 2160 K the volume still changed by over 3%, so the values there are rough.

### Density and heat capacity

The enthalpy is measured from the crystal at rest, whose volume is 21.02 Å³ per atom. Errors are from five blocks, and are doubled, since a melt's blocks are correlated. The density is 1.66054 × 59.169/V, where 59.169 is the mean atomic mass.

| T set (K) | T found (K) | Enthalpy (meV/atom) | V (Å³/atom) | Density (g/cm³) |
| --- | --- | --- | --- | --- |
| 1680 | 1653 | 561.1 ± 3.6 | 30.05 ± 0.26 | 3.270 ± 0.028 |
| 1920 | 1879 | 634.2 ± 1.4 | 31.72 ± 0.58 | 3.098 ± 0.057 |
| 2160 | 2157 | 720.5 ± 5.1 | 34.20 ± 0.97 | 2.873 ± 0.081 |

A melt that is still settling, or boiling, shows a drift. These are successive tenths of each measured stretch, as the enthalpy and V.

| Tenth | 1680 K | 1920 K | 2160 K |
| --- | --- | --- | --- |
| 1 | 552.8, 29.93 | 639.9, 32.39 | 726.1, 32.89 |
| 2 | 560.7, 29.38 | 630.0, 32.87 | 711.5, 33.32 |
| 3 | 559.8, 29.52 | 639.3, 31.81 | 724.2, 32.95 |
| 4 | 566.1, 30.12 | 630.2, 31.45 | 724.5, 33.19 |
| 5 | 567.1, 30.32 | 629.5, 31.88 | 738.6, 35.27 |
| 6 | 548.3, 30.18 | 639.6, 32.23 | 711.3, 35.75 |
| 7 | 560.6, 30.38 | 641.0, 30.85 | 707.0, 34.85 |
| 8 | 572.8, 30.20 | 629.9, 31.00 | 715.5, 34.83 |
| 9 | 564.5, 29.73 | 623.9, 31.35 | 736.3, 34.82 |
| 10 | 558.9, 30.72 | 639.0, 31.37 | 710.2, 34.16 |

A straight line's slope is Σ (T − T̄) y / Σ (T − T̄)², with the temperatures found, and its error is from the points' errors or their scatter, whichever is larger. With y = ln V the expansion is 32.82/127459 = 257 ± 60 × 10⁻⁶/K, and with y the enthalpy the heat capacity is 40277/127459 = 0.3160 meV/K per atom, or 3.67 ± 0.15 k.

### Structure

g(r) is the density of one element's atoms at a distance r from another's, over their mean density. It was gathered in steps of 0.05 Å, and is printed in steps of 0.1 Å from the first that isn't empty.

At 1680 K:

| r (Å) | O–O | O–Na | O–P | O–V | O–As | O–Nb | O–Cs | Na–Na | Na–P | Na–V | Na–As | Na–Nb | Na–Cs | P–P | P–V | P–As | P–Nb | P–Cs | V–V | V–As | V–Nb | V–Cs | As–As | As–Nb | As–Cs | Nb–Nb | Nb–Cs | Cs–Cs |
| --- | --- | --- | --- | --- | --- | --- | --- | --- | --- | --- | --- | --- | --- | --- | --- | --- | --- | --- | --- | --- | --- | --- | --- | --- | --- | --- | --- | --- |
| 1.35 | 0 | 0 | 0.18 | 0 | 0 | 0 | 0 | 0 | 0 | 0 | 0 | 0 | 0 | 0 | 0 | 0 | 0 | 0 | 0 | 0 | 0 | 0 | 0 | 0 | 0 | 0 | 0 | 0 |
| 1.45 | 0 | 0 | 14.72 | 0 | 0 | 0 | 0 | 0 | 0 | 0 | 0 | 0 | 0 | 0 | 0 | 0 | 0 | 0 | 0 | 0 | 0 | 0 | 0 | 0 | 0 | 0 | 0 | 0 |
| 1.55 | 0 | 0 | 40.73 | 1.99 | 3.08 | 0 | 0 | 0 | 0 | 0 | 0 | 0 | 0 | 0 | 0 | 0 | 0 | 0 | 0 | 0 | 0 | 0 | 0 | 0 | 0 | 0 | 0 | 0 |
| 1.65 | 0 | 0 | 19.28 | 18.86 | 26.93 | 0.45 | 0 | 0 | 0 | 0 | 0 | 0 | 0 | 0 | 0 | 0 | 0 | 0 | 0 | 0 | 0 | 0 | 0 | 0 | 0 | 0 | 0 | 0 |
| 1.75 | 0 | 0.01 | 2.94 | 29.34 | 26.66 | 10.80 | 0 | 0 | 0 | 0 | 0 | 0 | 0 | 0 | 0 | 0 | 0 | 0 | 0 | 0 | 0 | 0 | 0 | 0 | 0 | 0 | 0 | 0 |
| 1.85 | 0 | 0.23 | 0.18 | 10.96 | 7.39 | 25.50 | 0 | 0 | 0 | 0 | 0 | 0 | 0 | 0 | 0 | 0 | 0 | 0 | 0 | 0 | 0 | 0 | 0 | 0 | 0 | 0 | 0 | 0 |
| 1.95 | 0 | 1.10 | 0 | 1.79 | 0.88 | 14.39 | 0 | 0 | 0 | 0 | 0 | 0 | 0 | 0 | 0 | 0 | 0 | 0 | 0 | 0 | 0 | 0 | 0 | 0 | 0 | 0 | 0 | 0 |
| 2.05 | 0 | 2.57 | 0.01 | 0.22 | 0.06 | 3.11 | 0 | 0 | 0 | 0 | 0 | 0 | 0 | 0 | 0 | 0 | 0 | 0 | 0 | 0 | 0 | 0 | 0 | 0 | 0 | 0 | 0 | 0 |
| 2.15 | 0.01 | 3.88 | 0 | 0.02 | 0.01 | 0.38 | 0 | 0 | 0 | 0 | 0 | 0 | 0 | 0 | 0 | 0 | 0 | 0 | 0 | 0 | 0 | 0 | 0 | 0 | 0 | 0 | 0 | 0 |
| 2.25 | 0.08 | 4.24 | 0 | 0 | 0 | 0.02 | 0.02 | 0.05 | 0 | 0 | 0 | 0 | 0 | 0 | 0 | 0 | 0 | 0 | 0 | 0 | 0 | 0 | 0 | 0 | 0 | 0 | 0 | 0 |
| 2.35 | 0.39 | 4.03 | 0 | 0 | 0 | 0.01 | 0.12 | 0 | 0.21 | 0.04 | 0 | 0 | 0 | 0 | 0 | 0 | 0 | 0 | 0 | 0 | 0 | 0 | 0 | 0 | 0 | 0 | 0 | 0 |
| 2.45 | 1.10 | 3.32 | 0 | 0 | 0 | 0 | 0.44 | 0.09 | 1.14 | 0.06 | 0.06 | 0 | 0.01 | 0 | 0 | 0 | 0 | 0 | 0 | 0 | 0 | 0 | 0 | 0 | 0 | 0 | 0 | 0 |
| 2.55 | 1.83 | 2.54 | 0 | 0 | 0 | 0 | 0.95 | 0.28 | 2.17 | 0.47 | 1.05 | 0.15 | 0 | 0 | 0 | 0 | 0 | 0 | 0 | 0 | 0 | 0 | 0 | 0 | 0 | 0 | 0 | 0 |
| 2.65 | 2.49 | 1.87 | 0 | 0 | 0 | 0 | 1.58 | 0.29 | 3.11 | 0.98 | 1.90 | 0.46 | 0.05 | 0 | 0 | 0 | 0 | 0 | 0 | 0 | 0 | 0 | 0 | 0 | 0 | 0 | 0 | 0 |
| 2.75 | 2.85 | 1.65 | 0 | 0 | 0 | 0 | 2.07 | 0.91 | 4.10 | 1.94 | 2.84 | 0.86 | 0.11 | 0 | 0 | 0 | 0 | 0 | 0 | 0 | 0 | 0 | 0 | 0 | 0 | 0 | 0 | 0 |
| 2.85 | 2.84 | 1.33 | 0 | 0 | 0 | 0.01 | 2.27 | 0.91 | 5.27 | 2.77 | 3.48 | 1.29 | 0.26 | 0 | 0 | 0 | 0 | 0.03 | 0 | 0 | 0 | 0 | 0 | 0 | 0.03 | 0 | 0 | 0 |
| 2.95 | 2.49 | 1.04 | 0 | 0 | 0 | 0 | 2.29 | 1.02 | 4.61 | 3.10 | 4.75 | 2.30 | 0.32 | 0 | 0 | 0 | 0 | 0.17 | 0 | 0 | 0 | 0.07 | 0 | 0 | 0.06 | 0 | 0.02 | 0.01 |
| 3.05 | 1.87 | 0.94 | 0 | 0 | 0 | 0 | 2.10 | 1.09 | 5.51 | 3.62 | 5.11 | 2.67 | 0.47 | 0 | 0 | 0 | 0 | 0.39 | 0 | 0 | 0 | 0.16 | 0 | 0 | 0.17 | 0 | 0.06 | 0.02 |
| 3.15 | 1.22 | 0.87 | 0 | 0 | 0 | 0 | 1.98 | 1.46 | 3.36 | 3.14 | 3.72 | 3.15 | 0.75 | 0 | 0 | 0 | 0 | 0.94 | 0 | 0 | 0 | 0.41 | 0 | 0 | 0.48 | 0 | 0.19 | 0.08 |
| 3.25 | 0.78 | 0.78 | 0 | 0 | 0 | 0 | 1.80 | 1.45 | 3.34 | 2.92 | 4.20 | 3.13 | 0.97 | 0 | 0 | 0 | 0 | 1.49 | 0 | 0 | 0 | 1.02 | 0 | 0 | 0.88 | 0 | 0.39 | 0.18 |
| 3.35 | 0.47 | 0.76 | 0 | 0 | 0 | 0.01 | 1.60 | 1.52 | 3.04 | 2.60 | 3.16 | 2.84 | 1.05 | 0 | 0 | 0 | 0 | 2.42 | 0 | 0 | 0 | 1.60 | 0 | 0 | 1.59 | 0 | 0.79 | 0.39 |
| 3.45 | 0.35 | 0.75 | 0 | 0.01 | 0 | 0.01 | 1.40 | 1.52 | 2.56 | 2.47 | 3.76 | 2.40 | 1.15 | 0 | 0 | 0 | 0 | 2.91 | 0 | 0 | 0 | 2.23 | 0 | 0 | 1.93 | 0 | 1.23 | 0.56 |
| 3.55 | 0.32 | 0.73 | 0 | 0.02 | 0.02 | 0.02 | 1.20 | 1.22 | 2.37 | 2.56 | 3.15 | 2.91 | 1.42 | 0 | 0 | 0 | 0 | 2.85 | 0 | 0 | 0 | 2.75 | 0 | 0 | 2.40 | 0 | 1.71 | 0.81 |
| 3.65 | 0.37 | 0.75 | 0.02 | 0.03 | 0.03 | 0.04 | 1.09 | 1.57 | 2.13 | 2.30 | 3.14 | 2.77 | 1.47 | 0 | 0 | 0 | 0 | 2.95 | 0 | 0 | 0 | 3.02 | 0 | 0 | 2.78 | 0 | 2.35 | 1.06 |
| 3.75 | 0.41 | 0.82 | 0.04 | 0.05 | 0.05 | 0.04 | 1.02 | 1.25 | 1.87 | 2.16 | 1.85 | 3.01 | 1.39 | 0 | 0 | 0 | 0 | 3.11 | 0 | 0 | 0 | 3.05 | 0 | 0 | 2.65 | 0 | 2.54 | 1.21 |
| 3.85 | 0.44 | 0.89 | 0.06 | 0.07 | 0.08 | 0.05 | 0.92 | 1.10 | 0.93 | 1.77 | 2.63 | 2.73 | 1.45 | 0 | 0 | 0 | 0 | 2.65 | 0 | 0 | 0 | 2.85 | 0 | 0 | 2.51 | 0 | 2.77 | 1.31 |
| 3.95 | 0.51 | 0.91 | 0.13 | 0.07 | 0.07 | 0.08 | 0.91 | 1.00 | 1.10 | 1.62 | 1.45 | 2.23 | 1.50 | 0 | 0 | 0 | 0 | 2.29 | 0 | 0 | 0 | 2.66 | 0 | 0 | 2.28 | 0 | 2.69 | 1.45 |
| 4.05 | 0.56 | 1.00 | 0.16 | 0.12 | 0.13 | 0.11 | 0.83 | 1.07 | 0.77 | 1.44 | 1.52 | 1.86 | 1.44 | 0 | 0 | 0 | 0 | 2.43 | 0 | 0 | 0 | 2.39 | 0 | 0.04 | 2.53 | 0 | 2.54 | 1.46 |
| 4.15 | 0.59 | 1.09 | 0.18 | 0.16 | 0.17 | 0.17 | 0.85 | 0.98 | 0.58 | 1.04 | 0.71 | 1.52 | 1.46 | 0 | 0 | 0 | 0 | 2.23 | 0 | 0 | 0 | 2.28 | 0 | 0 | 2.27 | 0 | 2.52 | 1.44 |
| 4.25 | 0.67 | 1.15 | 0.35 | 0.22 | 0.25 | 0.19 | 0.85 | 1.17 | 0.32 | 0.85 | 0.76 | 1.26 | 1.41 | 0 | 0 | 0 | 0 | 1.99 | 0 | 0 | 0.02 | 2.02 | 0 | 0 | 2.23 | 0 | 2.23 | 1.45 |
| 4.35 | 0.68 | 1.15 | 0.35 | 0.35 | 0.32 | 0.26 | 0.84 | 1.08 | 0.20 | 0.74 | 0.44 | 0.78 | 1.35 | 0 | 0.03 | 0 | 0.03 | 1.69 | 0.03 | 0.03 | 0.01 | 1.93 | 0.12 | 0 | 1.92 | 0.03 | 2.09 | 1.47 |
| 4.45 | 0.69 | 1.23 | 0.48 | 0.36 | 0.43 | 0.30 | 0.88 | 0.87 | 0.25 | 0.44 | 0.46 | 0.76 | 1.27 | 0 | 0 | 0.06 | 0.03 | 1.37 | 0 | 0 | 0 | 1.62 | 0 | 0 | 1.67 | 0 | 1.93 | 1.40 |
| 4.55 | 0.73 | 1.24 | 0.61 | 0.49 | 0.54 | 0.41 | 0.90 | 0.97 | 0.22 | 0.48 | 0.39 | 0.62 | 1.28 | 0 | 0.03 | 0.05 | 0.03 | 1.20 | 0.08 | 0 | 0 | 1.41 | 0 | 0 | 1.62 | 0.03 | 1.72 | 1.39 |
| 4.65 | 0.78 | 1.21 | 0.77 | 0.60 | 0.60 | 0.55 | 0.94 | 0.90 | 0.34 | 0.42 | 0.34 | 0.50 | 1.11 | 0 | 0.05 | 0.11 | 0.03 | 1.03 | 0.08 | 0.03 | 0 | 1.29 | 0.11 | 0.05 | 1.29 | 0.03 | 1.48 | 1.32 |
| 4.75 | 0.77 | 1.18 | 0.79 | 0.70 | 0.78 | 0.63 | 0.99 | 0.70 | 0.24 | 0.36 | 0.41 | 0.43 | 1.12 | 0.20 | 0.03 | 0.10 | 0.08 | 0.92 | 0.08 | 0.08 | 0.03 | 0.99 | 0 | 0.03 | 1.13 | 0.05 | 1.41 | 1.25 |
| 4.85 | 0.78 | 1.10 | 0.86 | 0.81 | 0.88 | 0.67 | 1.08 | 0.73 | 0.15 | 0.41 | 0.41 | 0.33 | 1.05 | 0 | 0.12 | 0.15 | 0.10 | 0.76 | 0.17 | 0.24 | 0.02 | 0.97 | 0.10 | 0.10 | 0.95 | 0.07 | 1.25 | 1.19 |
| 4.95 | 0.81 | 1.03 | 0.97 | 0.87 | 1.01 | 0.78 | 1.11 | 0.74 | 0.25 | 0.22 | 0.31 | 0.28 | 0.97 | 0.09 | 0.09 | 0.42 | 0.26 | 0.74 | 0.16 | 0.23 | 0.12 | 0.86 | 0 | 0.05 | 0.89 | 0.07 | 1.03 | 1.16 |
| 5.05 | 0.85 | 0.99 | 1.09 | 0.92 | 1.00 | 0.85 | 1.17 | 0.66 | 0.15 | 0.38 | 0.30 | 0.41 | 0.99 | 0 | 0.34 | 0.58 | 0.25 | 0.77 | 0.11 | 0.25 | 0.17 | 0.77 | 0.18 | 0.14 | 0.83 | 0.29 | 0.91 | 1.10 |
| 5.15 | 0.87 | 0.91 | 1.06 | 1.05 | 1.01 | 0.90 | 1.20 | 0.76 | 0.29 | 0.40 | 0.26 | 0.34 | 1.00 | 0.09 | 0.50 | 0.83 | 0.41 | 0.60 | 0.15 | 0.24 | 0.39 | 0.69 | 0.17 | 0.15 | 0.77 | 0.28 | 0.84 | 1.09 |
| 5.25 | 0.89 | 0.80 | 1.16 | 1.13 | 1.19 | 0.99 | 1.19 | 0.76 | 0.31 | 0.35 | 0.42 | 0.37 | 1.00 | 0.08 | 0.54 | 0.66 | 0.42 | 0.63 | 0.40 | 0.58 | 0.36 | 0.61 | 0.33 | 0.42 | 0.60 | 0.27 | 0.72 | 1.03 |
| 5.35 | 0.95 | 0.80 | 1.15 | 1.08 | 1.20 | 1.11 | 1.17 | 0.89 | 0.35 | 0.35 | 0.39 | 0.32 | 0.93 | 0.72 | 0.54 | 1.20 | 0.52 | 0.48 | 0.44 | 0.70 | 0.47 | 0.57 | 0.40 | 0.48 | 0.59 | 0.56 | 0.62 | 0.98 |
| 5.45 | 0.95 | 0.77 | 1.16 | 1.20 | 1.21 | 1.07 | 1.13 | 0.77 | 0.27 | 0.30 | 0.40 | 0.30 | 0.95 | 0.61 | 1.02 | 1.31 | 0.60 | 0.54 | 0.79 | 0.60 | 0.57 | 0.56 | 0.31 | 0.54 | 0.53 | 0.60 | 0.59 | 0.93 |
| 5.55 | 0.97 | 0.72 | 1.24 | 1.26 | 1.25 | 1.14 | 1.09 | 0.89 | 0.45 | 0.45 | 0.44 | 0.35 | 0.90 | 0.60 | 0.76 | 1.68 | 1.08 | 0.56 | 0.89 | 1.23 | 0.61 | 0.53 | 0.82 | 0.75 | 0.58 | 0.71 | 0.58 | 0.89 |
| 5.65 | 1.01 | 0.77 | 1.22 | 1.29 | 1.19 | 1.19 | 1.03 | 0.98 | 0.43 | 0.54 | 0.53 | 0.41 | 0.91 | 0.72 | 1.38 | 1.94 | 1.38 | 0.53 | 1.01 | 0.93 | 0.82 | 0.52 | 1.29 | 1.08 | 0.58 | 0.84 | 0.57 | 0.92 |
| 5.75 | 1.05 | 0.74 | 1.32 | 1.33 | 1.19 | 1.19 | 1.00 | 1.03 | 0.49 | 0.45 | 0.52 | 0.46 | 0.91 | 0.55 | 1.51 | 1.80 | 1.15 | 0.55 | 1.25 | 1.48 | 1.12 | 0.55 | 1.25 | 0.97 | 0.54 | 1.11 | 0.51 | 0.88 |
| 5.85 | 1.06 | 0.75 | 1.20 | 1.29 | 1.26 | 1.32 | 0.95 | 0.81 | 0.39 | 0.47 | 0.43 | 0.54 | 0.88 | 1.27 | 1.41 | 2.08 | 1.93 | 0.62 | 1.61 | 1.54 | 1.38 | 0.57 | 1.14 | 1.34 | 0.53 | 1.11 | 0.53 | 0.89 |
| 5.95 | 1.11 | 0.78 | 1.22 | 1.30 | 1.18 | 1.29 | 0.92 | 0.94 | 0.61 | 0.53 | 0.60 | 0.57 | 0.91 | 1.17 | 1.81 | 2.75 | 1.72 | 0.56 | 1.69 | 1.83 | 1.23 | 0.55 | 0.97 | 1.62 | 0.60 | 1.20 | 0.57 | 0.87 |

At 1920 K:

| r (Å) | O–O | O–Na | O–P | O–V | O–As | O–Nb | O–Cs | Na–Na | Na–P | Na–V | Na–As | Na–Nb | Na–Cs | P–P | P–V | P–As | P–Nb | P–Cs | V–V | V–As | V–Nb | V–Cs | As–As | As–Nb | As–Cs | Nb–Nb | Nb–Cs | Cs–Cs |
| --- | --- | --- | --- | --- | --- | --- | --- | --- | --- | --- | --- | --- | --- | --- | --- | --- | --- | --- | --- | --- | --- | --- | --- | --- | --- | --- | --- | --- |
| 1.35 | 0 | 0 | 0.27 | 0 | 0 | 0 | 0 | 0 | 0 | 0 | 0 | 0 | 0 | 0 | 0 | 0 | 0 | 0 | 0 | 0 | 0 | 0 | 0 | 0 | 0 | 0 | 0 | 0 |
| 1.45 | 0 | 0 | 13.56 | 0 | 0.07 | 0 | 0 | 0 | 0 | 0 | 0 | 0 | 0 | 0 | 0 | 0 | 0 | 0 | 0 | 0 | 0 | 0 | 0 | 0 | 0 | 0 | 0 | 0 |
| 1.55 | 0 | 0 | 44.72 | 2.01 | 3.67 | 0.01 | 0 | 0 | 0 | 0 | 0 | 0 | 0 | 0 | 0 | 0 | 0 | 0 | 0 | 0 | 0 | 0 | 0 | 0 | 0 | 0 | 0 | 0 |
| 1.65 | 0 | 0.01 | 20.18 | 19.65 | 27.60 | 0.92 | 0 | 0 | 0 | 0 | 0 | 0 | 0 | 0 | 0 | 0 | 0 | 0 | 0 | 0 | 0 | 0 | 0 | 0 | 0 | 0 | 0 | 0 |
| 1.75 | 0 | 0.02 | 3.12 | 29.59 | 27.19 | 11.49 | 0 | 0 | 0 | 0 | 0 | 0 | 0 | 0 | 0 | 0 | 0 | 0 | 0 | 0 | 0 | 0 | 0 | 0 | 0 | 0 | 0 | 0 |
| 1.85 | 0 | 0.30 | 0.36 | 12.14 | 8.37 | 25.06 | 0 | 0 | 0 | 0 | 0 | 0 | 0 | 0 | 0 | 0 | 0 | 0 | 0 | 0 | 0 | 0 | 0 | 0 | 0 | 0 | 0 | 0 |
| 1.95 | 0 | 1.40 | 0 | 2.56 | 1.37 | 15.74 | 0 | 0 | 0 | 0 | 0 | 0 | 0 | 0 | 0 | 0 | 0 | 0 | 0 | 0 | 0 | 0 | 0 | 0 | 0 | 0 | 0 | 0 |
| 2.05 | 0 | 2.84 | 0 | 0.38 | 0.16 | 3.74 | 0 | 0 | 0 | 0.05 | 0 | 0 | 0 | 0 | 0 | 0 | 0 | 0 | 0 | 0 | 0 | 0 | 0 | 0 | 0 | 0 | 0 | 0 |
| 2.15 | 0.01 | 3.84 | 0 | 0.04 | 0.01 | 0.53 | 0.01 | 0.06 | 0 | 0 | 0 | 0 | 0 | 0 | 0 | 0 | 0 | 0 | 0 | 0 | 0 | 0 | 0 | 0 | 0 | 0 | 0 | 0 |
| 2.25 | 0.09 | 4.27 | 0 | 0 | 0.02 | 0.07 | 0.04 | 0 | 0.08 | 0 | 0 | 0.04 | 0 | 0 | 0 | 0 | 0 | 0 | 0 | 0 | 0 | 0 | 0 | 0 | 0 | 0 | 0 | 0 |
| 2.35 | 0.45 | 3.90 | 0 | 0 | 0 | 0.02 | 0.19 | 0.10 | 0.21 | 0.11 | 0 | 0.04 | 0 | 0 | 0 | 0 | 0 | 0 | 0 | 0 | 0 | 0 | 0 | 0 | 0 | 0 | 0 | 0 |
| 2.45 | 1.23 | 3.17 | 0 | 0 | 0 | 0.01 | 0.56 | 0.36 | 0.74 | 0.27 | 0.40 | 0.03 | 0.01 | 0 | 0 | 0 | 0 | 0 | 0 | 0 | 0 | 0 | 0 | 0 | 0 | 0 | 0 | 0 |
| 2.55 | 2.02 | 2.45 | 0 | 0 | 0 | 0 | 1.13 | 0.29 | 2.47 | 0.56 | 0.50 | 0.09 | 0.01 | 0 | 0 | 0 | 0 | 0 | 0 | 0 | 0 | 0 | 0 | 0 | 0 | 0 | 0 | 0 |
| 2.65 | 2.54 | 2.07 | 0 | 0 | 0 | 0 | 1.61 | 0.72 | 3.66 | 1.52 | 1.27 | 0.34 | 0.09 | 0 | 0 | 0 | 0 | 0 | 0 | 0 | 0 | 0 | 0 | 0 | 0 | 0 | 0 | 0 |
| 2.75 | 2.90 | 1.67 | 0 | 0 | 0 | 0 | 2.08 | 0.92 | 5.39 | 2.02 | 1.65 | 0.88 | 0.12 | 0 | 0 | 0 | 0 | 0 | 0 | 0 | 0 | 0 | 0 | 0 | 0 | 0 | 0 | 0 |
| 2.85 | 2.90 | 1.33 | 0 | 0 | 0 | 0 | 2.23 | 1.56 | 5.91 | 2.94 | 3.03 | 1.58 | 0.28 | 0 | 0 | 0 | 0 | 0.02 | 0 | 0 | 0 | 0.01 | 0 | 0 | 0.01 | 0 | 0 | 0 |
| 2.95 | 2.59 | 1.15 | 0 | 0 | 0 | 0.01 | 2.21 | 1.71 | 5.34 | 3.43 | 3.11 | 2.23 | 0.42 | 0 | 0 | 0 | 0 | 0.22 | 0 | 0 | 0 | 0.08 | 0 | 0 | 0.05 | 0 | 0.02 | 0.01 |
| 3.05 | 2.02 | 0.93 | 0 | 0 | 0 | 0.01 | 2.13 | 1.96 | 4.26 | 3.64 | 3.77 | 2.88 | 0.56 | 0 | 0 | 0 | 0 | 0.59 | 0 | 0 | 0 | 0.23 | 0 | 0 | 0.27 | 0 | 0.06 | 0.03 |
| 3.15 | 1.31 | 0.99 | 0.01 | 0.01 | 0 | 0.01 | 1.87 | 1.79 | 4.60 | 3.50 | 3.26 | 2.87 | 0.61 | 0 | 0 | 0 | 0 | 0.94 | 0 | 0 | 0 | 0.58 | 0 | 0 | 0.63 | 0 | 0.24 | 0.10 |
| 3.25 | 0.85 | 0.91 | 0.01 | 0 | 0 | 0 | 1.67 | 1.84 | 4.51 | 3.04 | 2.97 | 3.39 | 0.91 | 0 | 0 | 0 | 0 | 1.69 | 0 | 0 | 0 | 1.06 | 0 | 0 | 1.21 | 0 | 0.49 | 0.20 |
| 3.35 | 0.54 | 0.83 | 0 | 0.01 | 0 | 0.01 | 1.48 | 2.33 | 3.17 | 2.94 | 2.32 | 2.95 | 0.96 | 0 | 0 | 0 | 0 | 2.22 | 0 | 0 | 0 | 1.71 | 0 | 0 | 1.78 | 0 | 0.82 | 0.45 |
| 3.45 | 0.36 | 0.83 | 0.01 | 0.01 | 0.01 | 0.02 | 1.35 | 2.15 | 3.46 | 2.61 | 2.44 | 3.44 | 1.07 | 0 | 0 | 0 | 0 | 2.70 | 0 | 0 | 0 | 2.35 | 0 | 0 | 2.24 | 0 | 1.52 | 0.60 |
| 3.55 | 0.35 | 0.78 | 0.02 | 0.02 | 0.03 | 0.03 | 1.25 | 2.23 | 3.12 | 3.14 | 2.28 | 3.27 | 1.26 | 0 | 0 | 0 | 0 | 2.76 | 0 | 0 | 0 | 2.67 | 0 | 0 | 2.50 | 0 | 1.87 | 0.81 |
| 3.65 | 0.35 | 0.84 | 0.06 | 0.03 | 0.05 | 0.03 | 1.09 | 1.84 | 2.49 | 2.26 | 2.52 | 2.92 | 1.35 | 0 | 0 | 0 | 0 | 2.69 | 0 | 0 | 0 | 2.84 | 0 | 0 | 2.73 | 0 | 2.43 | 1.05 |
| 3.75 | 0.38 | 0.83 | 0.06 | 0.06 | 0.03 | 0.07 | 1.04 | 1.95 | 1.84 | 2.42 | 1.72 | 2.69 | 1.43 | 0 | 0 | 0 | 0.04 | 2.64 | 0 | 0 | 0 | 2.87 | 0 | 0 | 2.84 | 0 | 2.37 | 1.12 |
| 3.85 | 0.43 | 0.88 | 0.06 | 0.05 | 0.05 | 0.06 | 0.95 | 1.51 | 1.20 | 2.04 | 2.10 | 2.79 | 1.38 | 0 | 0 | 0 | 0 | 2.56 | 0 | 0 | 0 | 2.66 | 0 | 0 | 2.52 | 0 | 2.49 | 1.28 |
| 3.95 | 0.48 | 0.97 | 0.16 | 0.11 | 0.10 | 0.08 | 0.91 | 1.35 | 1.14 | 1.83 | 1.40 | 2.48 | 1.39 | 0 | 0 | 0 | 0.04 | 2.70 | 0 | 0 | 0.02 | 2.45 | 0 | 0 | 2.61 | 0.04 | 2.52 | 1.34 |
| 4.05 | 0.53 | 1.10 | 0.17 | 0.13 | 0.12 | 0.11 | 0.88 | 1.41 | 0.84 | 1.18 | 1.13 | 2.09 | 1.36 | 0 | 0 | 0 | 0 | 2.50 | 0 | 0 | 0.02 | 2.20 | 0 | 0 | 2.59 | 0.04 | 2.51 | 1.38 |
| 4.15 | 0.56 | 1.12 | 0.23 | 0.20 | 0.17 | 0.19 | 0.90 | 1.34 | 0.92 | 1.15 | 0.82 | 1.56 | 1.33 | 0 | 0 | 0 | 0.03 | 1.93 | 0 | 0 | 0 | 2.08 | 0 | 0 | 2.24 | 0.03 | 2.22 | 1.39 |
| 4.25 | 0.62 | 1.23 | 0.33 | 0.23 | 0.20 | 0.22 | 0.86 | 1.58 | 0.60 | 0.82 | 0.63 | 1.25 | 1.24 | 0 | 0 | 0 | 0 | 1.86 | 0 | 0 | 0 | 2.10 | 0 | 0 | 2.15 | 0.03 | 2.25 | 1.41 |
| 4.35 | 0.62 | 1.24 | 0.42 | 0.29 | 0.29 | 0.29 | 0.88 | 1.44 | 0.53 | 0.71 | 0.62 | 1.11 | 1.25 | 0 | 0 | 0 | 0 | 1.77 | 0 | 0.06 | 0.02 | 1.74 | 0 | 0 | 2.00 | 0.03 | 2.06 | 1.35 |
| 4.45 | 0.69 | 1.32 | 0.48 | 0.42 | 0.37 | 0.32 | 0.89 | 1.45 | 0.41 | 0.61 | 0.43 | 0.74 | 1.28 | 0.12 | 0.09 | 0 | 0 | 1.49 | 0 | 0.03 | 0.05 | 1.61 | 0 | 0.03 | 1.75 | 0 | 2.06 | 1.38 |
| 4.55 | 0.71 | 1.32 | 0.62 | 0.46 | 0.45 | 0.39 | 0.91 | 1.30 | 0.31 | 0.64 | 0.33 | 0.61 | 1.13 | 0 | 0.03 | 0.12 | 0.03 | 1.20 | 0.03 | 0.06 | 0.07 | 1.48 | 0 | 0 | 1.58 | 0 | 1.73 | 1.35 |
| 4.65 | 0.73 | 1.27 | 0.74 | 0.57 | 0.55 | 0.53 | 0.97 | 1.01 | 0.36 | 0.48 | 0.37 | 0.50 | 1.09 | 0.11 | 0.03 | 0.06 | 0.03 | 1.12 | 0.14 | 0.03 | 0.06 | 1.31 | 0 | 0.08 | 1.29 | 0.03 | 1.58 | 1.31 |
| 4.75 | 0.76 | 1.23 | 0.77 | 0.69 | 0.59 | 0.57 | 1.03 | 1.00 | 0.23 | 0.33 | 0.20 | 0.59 | 1.10 | 0 | 0.11 | 0.05 | 0.05 | 0.92 | 0.05 | 0.11 | 0.09 | 1.02 | 0.21 | 0.05 | 1.18 | 0.13 | 1.47 | 1.26 |
| 4.85 | 0.80 | 1.13 | 0.81 | 0.73 | 0.64 | 0.63 | 1.06 | 0.93 | 0.38 | 0.29 | 0.45 | 0.44 | 1.06 | 0.10 | 0.13 | 0.05 | 0.26 | 0.83 | 0.03 | 0.03 | 0.14 | 0.97 | 0 | 0.13 | 1.01 | 0.13 | 1.13 | 1.23 |
| 4.95 | 0.81 | 1.07 | 1.09 | 0.79 | 0.85 | 0.74 | 1.12 | 1.10 | 0.30 | 0.24 | 0.35 | 0.35 | 1.02 | 0.40 | 0.32 | 0.10 | 0.17 | 0.72 | 0.10 | 0.15 | 0.16 | 0.87 | 0 | 0.07 | 0.86 | 0.25 | 1.04 | 1.17 |
| 5.05 | 0.84 | 1.04 | 0.90 | 0.87 | 0.86 | 0.86 | 1.17 | 1.02 | 0.40 | 0.29 | 0.27 | 0.36 | 1.00 | 0.38 | 0.40 | 0.47 | 0.38 | 0.65 | 0.21 | 0.21 | 0.24 | 0.84 | 0 | 0.17 | 0.70 | 0.19 | 0.89 | 1.13 |
| 5.15 | 0.85 | 0.94 | 1.06 | 0.99 | 0.90 | 0.94 | 1.19 | 0.94 | 0.35 | 0.36 | 0.28 | 0.40 | 1.00 | 0.55 | 0.48 | 0.59 | 0.43 | 0.71 | 0.30 | 0.23 | 0.24 | 0.74 | 0.18 | 0.18 | 0.72 | 0.18 | 0.82 | 1.07 |
| 5.25 | 0.88 | 0.86 | 1.12 | 1.06 | 1.06 | 1.04 | 1.21 | 0.99 | 0.47 | 0.37 | 0.34 | 0.37 | 0.97 | 0.79 | 0.44 | 0.57 | 0.50 | 0.62 | 0.48 | 0.33 | 0.32 | 0.66 | 0.18 | 0.29 | 0.64 | 0.46 | 0.78 | 1.04 |
| 5.35 | 0.93 | 0.84 | 1.11 | 1.07 | 1.11 | 1.02 | 1.16 | 0.92 | 0.56 | 0.42 | 0.30 | 0.41 | 0.95 | 0.93 | 1.12 | 0.76 | 0.57 | 0.58 | 0.53 | 0.49 | 0.55 | 0.69 | 0.42 | 0.72 | 0.68 | 0.47 | 0.70 | 0.99 |
| 5.45 | 0.91 | 0.78 | 1.18 | 1.12 | 1.07 | 1.10 | 1.14 | 0.88 | 0.41 | 0.35 | 0.45 | 0.43 | 0.93 | 0.65 | 0.86 | 0.57 | 0.82 | 0.56 | 0.55 | 0.63 | 0.66 | 0.64 | 0.41 | 0.53 | 0.59 | 0.55 | 0.64 | 1.02 |
| 5.55 | 0.96 | 0.81 | 1.16 | 1.16 | 1.07 | 1.16 | 1.08 | 0.85 | 0.55 | 0.43 | 0.50 | 0.46 | 0.94 | 1.18 | 0.89 | 1.18 | 0.94 | 0.52 | 0.75 | 0.73 | 0.78 | 0.57 | 1.10 | 0.59 | 0.61 | 0.61 | 0.64 | 0.94 |
| 5.65 | 1.01 | 0.76 | 1.27 | 1.21 | 1.18 | 1.18 | 1.03 | 0.98 | 0.59 | 0.47 | 0.32 | 0.52 | 0.95 | 1.29 | 1.17 | 1.44 | 0.91 | 0.57 | 1.07 | 1.08 | 0.95 | 0.59 | 1.06 | 0.80 | 0.55 | 0.80 | 0.61 | 0.96 |
| 5.75 | 1.03 | 0.78 | 1.26 | 1.17 | 1.19 | 1.18 | 1.00 | 1.01 | 0.61 | 0.56 | 0.55 | 0.57 | 0.91 | 1.84 | 1.76 | 1.47 | 1.45 | 0.55 | 1.12 | 1.11 | 1.05 | 0.60 | 1.17 | 0.88 | 0.63 | 1.01 | 0.61 | 0.91 |
| 5.85 | 1.05 | 0.78 | 1.22 | 1.22 | 1.31 | 1.19 | 0.95 | 1.05 | 0.73 | 0.54 | 0.48 | 0.57 | 0.96 | 1.35 | 1.58 | 1.73 | 1.38 | 0.56 | 0.99 | 1.10 | 1.24 | 0.61 | 1.42 | 1.11 | 0.52 | 1.43 | 0.56 | 0.89 |
| 5.95 | 1.08 | 0.80 | 1.28 | 1.25 | 1.25 | 1.22 | 0.92 | 1.07 | 0.80 | 0.59 | 0.72 | 0.52 | 0.99 | 1.92 | 1.75 | 1.57 | 1.54 | 0.64 | 1.69 | 1.35 | 1.60 | 0.55 | 0.96 | 1.20 | 0.59 | 1.20 | 0.59 | 0.91 |

At 2160 K:

| r (Å) | O–O | O–Na | O–P | O–V | O–As | O–Nb | O–Cs | Na–Na | Na–P | Na–V | Na–As | Na–Nb | Na–Cs | P–P | P–V | P–As | P–Nb | P–Cs | V–V | V–As | V–Nb | V–Cs | As–As | As–Nb | As–Cs | Nb–Nb | Nb–Cs | Cs–Cs |
| --- | --- | --- | --- | --- | --- | --- | --- | --- | --- | --- | --- | --- | --- | --- | --- | --- | --- | --- | --- | --- | --- | --- | --- | --- | --- | --- | --- | --- |
| 1.35 | 0 | 0 | 0.40 | 0 | 0 | 0 | 0 | 0 | 0 | 0 | 0 | 0 | 0 | 0 | 0 | 0 | 0 | 0 | 0 | 0 | 0 | 0 | 0 | 0 | 0 | 0 | 0 | 0 |
| 1.45 | 0 | 0 | 16.67 | 0.05 | 0.08 | 0 | 0 | 0 | 0 | 0 | 0 | 0 | 0 | 0 | 0 | 0 | 0 | 0 | 0 | 0 | 0 | 0 | 0 | 0 | 0 | 0 | 0 | 0 |
| 1.55 | 0 | 0 | 43.38 | 3.52 | 5.71 | 0 | 0 | 0 | 0 | 0 | 0 | 0 | 0 | 0 | 0 | 0 | 0 | 0 | 0 | 0 | 0 | 0 | 0 | 0 | 0 | 0 | 0 | 0 |
| 1.65 | 0 | 0 | 21.81 | 20.56 | 27.14 | 1.33 | 0 | 0 | 0 | 0 | 0 | 0 | 0 | 0 | 0 | 0 | 0 | 0 | 0 | 0 | 0 | 0 | 0 | 0 | 0 | 0 | 0 | 0 |
| 1.75 | 0 | 0.05 | 5.05 | 28.37 | 28.38 | 12.59 | 0 | 0 | 0 | 0 | 0 | 0 | 0 | 0 | 0 | 0 | 0 | 0 | 0 | 0 | 0 | 0 | 0 | 0 | 0 | 0 | 0 | 0 |
| 1.85 | 0 | 0.50 | 0.77 | 14.24 | 9.94 | 26.10 | 0 | 0 | 0 | 0 | 0 | 0 | 0 | 0 | 0 | 0 | 0 | 0 | 0 | 0 | 0 | 0 | 0 | 0 | 0 | 0 | 0 | 0 |
| 1.95 | 0 | 1.56 | 0.06 | 3.72 | 1.98 | 15.98 | 0 | 0 | 0 | 0 | 0 | 0 | 0 | 0 | 0 | 0 | 0 | 0 | 0 | 0 | 0 | 0 | 0 | 0 | 0 | 0 | 0 | 0 |
| 2.05 | 0 | 3.11 | 0.01 | 0.64 | 0.26 | 4.70 | 0 | 0.07 | 0 | 0 | 0 | 0 | 0 | 0 | 0 | 0 | 0 | 0 | 0 | 0 | 0 | 0 | 0 | 0 | 0 | 0 | 0 | 0 |
| 2.15 | 0.03 | 3.82 | 0 | 0.15 | 0.07 | 1.00 | 0.01 | 0 | 0 | 0 | 0 | 0 | 0 | 0 | 0 | 0 | 0 | 0 | 0 | 0 | 0 | 0 | 0 | 0 | 0 | 0 | 0 | 0 |
| 2.25 | 0.13 | 4.15 | 0 | 0.02 | 0 | 0.19 | 0.07 | 0.17 | 0.17 | 0 | 0 | 0 | 0 | 0 | 0 | 0 | 0 | 0 | 0 | 0 | 0 | 0 | 0 | 0 | 0 | 0 | 0 | 0 |
| 2.35 | 0.52 | 3.78 | 0 | 0 | 0 | 0.01 | 0.28 | 0 | 0.54 | 0.08 | 0.15 | 0 | 0.01 | 0 | 0 | 0 | 0 | 0 | 0 | 0 | 0 | 0 | 0 | 0 | 0 | 0 | 0 | 0 |
| 2.45 | 1.27 | 3.29 | 0 | 0 | 0 | 0 | 0.70 | 0.39 | 0.94 | 0.26 | 0.58 | 0.07 | 0.01 | 0 | 0 | 0 | 0 | 0 | 0 | 0 | 0 | 0 | 0 | 0 | 0 | 0 | 0 | 0 |
| 2.55 | 2.16 | 2.72 | 0 | 0 | 0 | 0 | 1.22 | 0.22 | 2.40 | 0.60 | 1.14 | 0.24 | 0.04 | 0 | 0 | 0 | 0 | 0 | 0 | 0 | 0 | 0 | 0 | 0 | 0 | 0 | 0 | 0 |
| 2.65 | 2.77 | 2.12 | 0 | 0 | 0 | 0 | 1.70 | 0.45 | 4.40 | 1.51 | 2.66 | 0.56 | 0.07 | 0 | 0 | 0 | 0 | 0 | 0 | 0 | 0 | 0 | 0 | 0 | 0 | 0 | 0 | 0 |
| 2.75 | 3.10 | 1.79 | 0 | 0 | 0 | 0 | 2.12 | 0.88 | 5.53 | 2.47 | 3.72 | 0.83 | 0.14 | 0 | 0 | 0 | 0 | 0.01 | 0 | 0 | 0 | 0.02 | 0 | 0 | 0.01 | 0 | 0 | 0 |
| 2.85 | 3.02 | 1.36 | 0 | 0 | 0 | 0 | 2.20 | 1.11 | 6.71 | 3.20 | 5.95 | 1.42 | 0.25 | 0 | 0 | 0 | 0 | 0.09 | 0 | 0 | 0 | 0.04 | 0 | 0 | 0.03 | 0 | 0.02 | 0 |
| 2.95 | 2.69 | 1.31 | 0 | 0 | 0 | 0 | 2.20 | 1.10 | 6.87 | 3.46 | 3.87 | 2.27 | 0.39 | 0 | 0 | 0 | 0 | 0.17 | 0 | 0 | 0 | 0.14 | 0 | 0 | 0.14 | 0 | 0.02 | 0.01 |
| 3.05 | 2.05 | 1.04 | 0 | 0 | 0.01 | 0.01 | 1.99 | 1.07 | 5.95 | 3.00 | 5.86 | 2.65 | 0.46 | 0 | 0 | 0 | 0 | 0.54 | 0 | 0 | 0 | 0.27 | 0 | 0 | 0.24 | 0 | 0.12 | 0.04 |
| 3.15 | 1.46 | 1.07 | 0 | 0.01 | 0 | 0.01 | 1.84 | 1.61 | 4.48 | 3.32 | 4.62 | 3.01 | 0.65 | 0 | 0 | 0 | 0 | 1.33 | 0 | 0 | 0 | 0.74 | 0 | 0 | 0.64 | 0 | 0.28 | 0.11 |
| 3.25 | 0.94 | 0.92 | 0 | 0.01 | 0 | 0.01 | 1.70 | 1.51 | 4.66 | 2.74 | 4.05 | 3.09 | 0.88 | 0 | 0 | 0 | 0 | 1.60 | 0 | 0 | 0 | 1.25 | 0 | 0 | 0.98 | 0 | 0.60 | 0.24 |
| 3.35 | 0.58 | 0.92 | 0 | 0.01 | 0 | 0.01 | 1.52 | 2.12 | 3.84 | 2.33 | 3.60 | 3.18 | 0.94 | 0 | 0 | 0 | 0 | 2.06 | 0 | 0 | 0 | 1.82 | 0 | 0 | 1.62 | 0 | 0.95 | 0.41 |
| 3.45 | 0.40 | 0.86 | 0 | 0.01 | 0 | 0.03 | 1.38 | 1.61 | 3.77 | 2.69 | 3.29 | 2.25 | 1.20 | 0 | 0 | 0 | 0 | 2.53 | 0 | 0 | 0 | 2.29 | 0 | 0 | 2.07 | 0 | 1.40 | 0.60 |
| 3.55 | 0.36 | 0.84 | 0.03 | 0.01 | 0.03 | 0.02 | 1.23 | 1.82 | 2.50 | 2.26 | 2.90 | 2.92 | 1.13 | 0 | 0 | 0 | 0 | 2.96 | 0 | 0 | 0 | 2.75 | 0 | 0 | 2.49 | 0 | 1.93 | 0.76 |
| 3.65 | 0.34 | 0.89 | 0.02 | 0.03 | 0.02 | 0.04 | 1.12 | 1.28 | 3.31 | 2.03 | 2.68 | 2.40 | 1.29 | 0 | 0 | 0 | 0 | 3.12 | 0 | 0 | 0 | 2.90 | 0 | 0 | 2.57 | 0 | 2.40 | 0.94 |
| 3.75 | 0.38 | 0.87 | 0.07 | 0.04 | 0.05 | 0.04 | 1.01 | 1.48 | 1.92 | 2.05 | 2.08 | 2.51 | 1.31 | 0 | 0 | 0 | 0 | 2.71 | 0 | 0 | 0 | 2.94 | 0 | 0 | 2.60 | 0 | 2.60 | 1.09 |
| 3.85 | 0.43 | 0.95 | 0.07 | 0.06 | 0.10 | 0.04 | 0.98 | 1.55 | 1.68 | 1.81 | 1.87 | 2.38 | 1.47 | 0 | 0 | 0 | 0 | 2.42 | 0 | 0 | 0 | 2.72 | 0 | 0 | 2.53 | 0 | 2.65 | 1.15 |
| 3.95 | 0.46 | 0.99 | 0.14 | 0.09 | 0.11 | 0.10 | 0.94 | 1.43 | 1.23 | 1.21 | 1.51 | 2.22 | 1.48 | 0 | 0 | 0 | 0 | 2.39 | 0 | 0 | 0 | 2.54 | 0 | 0 | 2.48 | 0 | 2.48 | 1.23 |
| 4.05 | 0.52 | 1.09 | 0.18 | 0.15 | 0.16 | 0.12 | 0.90 | 1.34 | 0.93 | 1.07 | 0.98 | 2.03 | 1.44 | 0 | 0 | 0 | 0 | 2.28 | 0 | 0.04 | 0 | 2.35 | 0 | 0 | 2.24 | 0 | 2.52 | 1.31 |
| 4.15 | 0.53 | 1.23 | 0.23 | 0.16 | 0.22 | 0.15 | 0.89 | 1.11 | 1.04 | 0.90 | 0.76 | 1.59 | 1.41 | 0 | 0 | 0.07 | 0 | 2.12 | 0 | 0 | 0 | 2.24 | 0 | 0 | 2.34 | 0 | 2.50 | 1.33 |
| 4.25 | 0.58 | 1.22 | 0.26 | 0.20 | 0.21 | 0.21 | 0.87 | 0.98 | 0.63 | 0.77 | 0.82 | 1.12 | 1.39 | 0 | 0 | 0 | 0 | 1.71 | 0 | 0 | 0.02 | 2.01 | 0 | 0 | 2.10 | 0.04 | 2.22 | 1.35 |
| 4.35 | 0.65 | 1.31 | 0.40 | 0.28 | 0.28 | 0.26 | 0.90 | 1.06 | 0.43 | 0.43 | 0.74 | 0.96 | 1.40 | 0 | 0.03 | 0 | 0.03 | 1.54 | 0 | 0 | 0.02 | 1.86 | 0 | 0 | 2.01 | 0.03 | 2.06 | 1.36 |
| 4.45 | 0.64 | 1.23 | 0.47 | 0.36 | 0.39 | 0.31 | 0.90 | 1.13 | 0.33 | 0.69 | 0.55 | 0.67 | 1.27 | 0 | 0.03 | 0 | 0.07 | 1.43 | 0 | 0.03 | 0.02 | 1.66 | 0 | 0 | 1.69 | 0.03 | 1.90 | 1.31 |
| 4.55 | 0.66 | 1.25 | 0.56 | 0.46 | 0.47 | 0.41 | 0.94 | 1.30 | 0.61 | 0.46 | 0.49 | 0.78 | 1.25 | 0 | 0 | 0 | 0.03 | 1.26 | 0 | 0.03 | 0.02 | 1.49 | 0 | 0.03 | 1.50 | 0.03 | 1.77 | 1.34 |
| 4.65 | 0.70 | 1.18 | 0.75 | 0.51 | 0.62 | 0.44 | 1.00 | 1.01 | 0.45 | 0.37 | 0.28 | 0.56 | 1.16 | 0.12 | 0.03 | 0.06 | 0.06 | 1.04 | 0.06 | 0.06 | 0.05 | 1.27 | 0 | 0.06 | 1.31 | 0.15 | 1.64 | 1.22 |
| 4.75 | 0.74 | 1.19 | 0.80 | 0.59 | 0.64 | 0.57 | 1.06 | 1.02 | 0.46 | 0.34 | 0.40 | 0.48 | 1.17 | 0 | 0.29 | 0.17 | 0.09 | 0.78 | 0.06 | 0.17 | 0.06 | 1.00 | 0 | 0.03 | 1.09 | 0 | 1.39 | 1.23 |
| 4.85 | 0.76 | 1.11 | 0.93 | 0.68 | 0.77 | 0.65 | 1.10 | 0.75 | 0.26 | 0.44 | 0.22 | 0.43 | 1.10 | 0.11 | 0.17 | 0.28 | 0.17 | 0.83 | 0.06 | 0.08 | 0.07 | 0.96 | 0 | 0.08 | 1.04 | 0.08 | 1.27 | 1.20 |
| 4.95 | 0.77 | 1.08 | 0.88 | 0.77 | 0.84 | 0.72 | 1.14 | 0.96 | 0.37 | 0.34 | 0.36 | 0.35 | 1.19 | 0.53 | 0.21 | 0.21 | 0.16 | 0.69 | 0.08 | 0.24 | 0.17 | 0.89 | 0.11 | 0.19 | 0.94 | 0.19 | 1.11 | 1.15 |
| 5.05 | 0.80 | 0.98 | 0.93 | 0.80 | 0.94 | 0.75 | 1.17 | 0.94 | 0.44 | 0.42 | 0.43 | 0.37 | 1.10 | 0.61 | 0.18 | 0.46 | 0.23 | 0.70 | 0.03 | 0.21 | 0.21 | 0.86 | 0.10 | 0.13 | 0.71 | 0.15 | 0.92 | 1.14 |
| 5.15 | 0.82 | 0.91 | 1.08 | 0.85 | 0.98 | 0.83 | 1.19 | 0.89 | 0.62 | 0.45 | 0.46 | 0.45 | 1.08 | 0.69 | 0.42 | 0.44 | 0.34 | 0.68 | 0.20 | 0.52 | 0.31 | 0.77 | 0.59 | 0.22 | 0.74 | 0.42 | 0.90 | 1.09 |
| 5.25 | 0.87 | 0.92 | 1.06 | 0.99 | 1.03 | 0.87 | 1.20 | 0.99 | 0.46 | 0.41 | 0.39 | 0.39 | 1.08 | 0.28 | 0.40 | 0.42 | 0.38 | 0.68 | 0.31 | 0.57 | 0.26 | 0.69 | 0.66 | 0.28 | 0.71 | 0.36 | 0.85 | 1.12 |
| 5.35 | 0.88 | 0.83 | 1.16 | 0.99 | 1.06 | 0.94 | 1.17 | 0.96 | 0.49 | 0.42 | 0.41 | 0.55 | 0.97 | 0.73 | 1.03 | 0.68 | 0.68 | 0.64 | 0.39 | 0.84 | 0.45 | 0.68 | 0.18 | 0.36 | 0.73 | 0.46 | 0.72 | 1.05 |
| 5.45 | 0.94 | 0.77 | 1.18 | 1.00 | 1.10 | 1.00 | 1.13 | 0.81 | 0.29 | 0.39 | 0.42 | 0.47 | 0.98 | 0.97 | 1.12 | 1.27 | 0.86 | 0.67 | 0.35 | 0.77 | 0.52 | 0.60 | 0.88 | 0.46 | 0.67 | 0.44 | 0.68 | 1.00 |
| 5.55 | 0.95 | 0.78 | 1.15 | 1.09 | 1.19 | 1.06 | 1.08 | 0.94 | 0.55 | 0.47 | 0.40 | 0.34 | 1.02 | 0.76 | 0.99 | 1.31 | 0.85 | 0.60 | 0.57 | 1.16 | 0.71 | 0.60 | 0.85 | 0.74 | 0.66 | 0.61 | 0.64 | 1.03 |
| 5.65 | 1.01 | 0.75 | 1.17 | 1.09 | 1.10 | 1.13 | 1.06 | 1.21 | 0.40 | 0.50 | 0.45 | 0.47 | 0.94 | 1.06 | 1.23 | 1.43 | 1.15 | 0.50 | 0.70 | 1.43 | 0.80 | 0.57 | 1.72 | 0.74 | 0.62 | 0.57 | 0.65 | 0.95 |
| 5.75 | 1.02 | 0.78 | 1.15 | 1.18 | 1.20 | 1.18 | 0.99 | 0.97 | 0.62 | 0.52 | 0.57 | 0.43 | 0.94 | 1.34 | 1.64 | 2.02 | 1.23 | 0.59 | 0.71 | 1.23 | 0.91 | 0.61 | 0.79 | 0.65 | 0.64 | 0.85 | 0.60 | 0.95 |
| 5.85 | 1.01 | 0.75 | 1.20 | 1.15 | 1.20 | 1.14 | 0.97 | 0.98 | 0.62 | 0.54 | 0.60 | 0.52 | 0.98 | 1.45 | 1.72 | 1.45 | 1.68 | 0.62 | 0.97 | 1.58 | 1.02 | 0.54 | 1.53 | 1.18 | 0.61 | 1.15 | 0.57 | 0.96 |
| 5.95 | 1.05 | 0.79 | 1.15 | 1.20 | 1.16 | 1.19 | 0.94 | 0.94 | 0.82 | 0.65 | 0.61 | 0.49 | 0.97 | 1.41 | 1.57 | 2.10 | 1.62 | 0.63 | 1.27 | 1.70 | 1.48 | 0.63 | 1.40 | 0.98 | 0.64 | 1.25 | 0.60 | 0.95 |

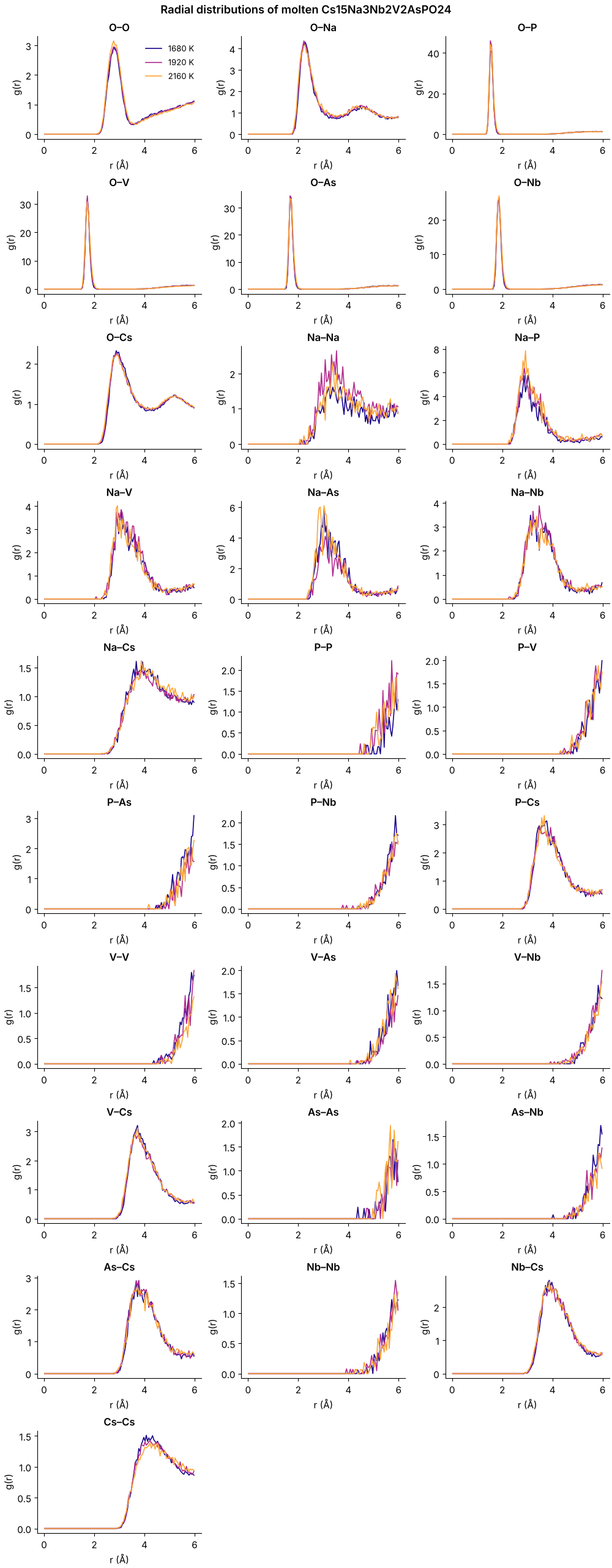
The radial distribution of each pair of elements in molten Cs15Na3Nb2V2AsPO24, at 1680, 1920 and 2160 K.

The number of neighbours is the integral of 4πr²ρ g(r) out to the minimum after the first peak, on the finer steps. A peak under 0.8 doesn't count, and a pair is left out unless g(r), smoothed, then falls to under 1 and under 0.6 of the peak within the range gathered.

| T (K) | Pair | Peak (Å) | Height | Minimum (Å) | Of the second round the first | Of the first round the second |
| --- | --- | --- | --- | --- | --- | --- |
| 1680 | O–O | 2.78 | 2.9 | 3.55 | 3.22 | 3.22 |
| 1920 | O–O | 2.78 | 3.0 | 3.55 | 3.22 | 3.22 |
| 2160 | O–O | 2.78 | 3.2 | 3.70 | 3.31 | 3.31 |
| 1680 | O–Na | 2.27 | 4.3 | 3.55 | 0.54 | 4.33 |
| 1920 | O–Na | 2.23 | 4.4 | 3.55 | 0.53 | 4.24 |
| 2160 | O–Na | 2.27 | 4.2 | 3.55 | 0.52 | 4.12 |
| 1680 | O–P | 1.58 | 40.8 | 2.20 | 0.17 | 4.00 |
| 1920 | O–P | 1.53 | 45.9 | 2.05 | 0.17 | 4.00 |
| 2160 | O–P | 1.53 | 44.1 | 2.25 | 0.17 | 4.00 |
| 1680 | O–V | 1.73 | 32.1 | 2.35 | 0.33 | 4.00 |
| 1920 | O–V | 1.73 | 32.9 | 2.35 | 0.33 | 4.00 |
| 2160 | O–V | 1.73 | 30.8 | 2.45 | 0.33 | 4.00 |
| 1680 | O–As | 1.68 | 34.2 | 2.30 | 0.17 | 4.00 |
| 1920 | O–As | 1.68 | 34.4 | 2.40 | 0.17 | 4.00 |
| 2160 | O–As | 1.68 | 33.4 | 2.30 | 0.17 | 4.00 |
| 1680 | O–Nb | 1.88 | 26.3 | 2.50 | 0.33 | 4.00 |
| 1920 | O–Nb | 1.83 | 25.4 | 2.70 | 0.33 | 4.00 |
| 2160 | O–Nb | 1.88 | 26.9 | 2.95 | 0.33 | 4.00 |
| 1680 | O–Cs | 2.88 | 2.3 | 4.15 | 3.40 | 5.44 |
| 1920 | O–Cs | 2.88 | 2.3 | 4.30 | 3.51 | 5.62 |
| 2160 | O–Cs | 2.93 | 2.2 | 4.30 | 3.30 | 5.28 |
| 1680 | Na–Na | 3.38 | 1.6 | 5.00 | 0.97 | 0.97 |
| 1920 | Na–Na | 3.53 | 2.6 | 5.55 | 1.65 | 1.65 |
| 2160 | Na–Na | 3.38 | 2.3 | 5.50 | 1.30 | 1.30 |
| 1680 | Na–P | 3.03 | 5.8 | 5.10 | 0.46 | 1.37 |
| 1920 | Na–P | 2.88 | 6.4 | 4.75 | 0.50 | 1.49 |
| 2160 | Na–P | 2.93 | 7.8 | 4.90 | 0.53 | 1.59 |
| 1680 | Na–V | 3.08 | 3.8 | 5.00 | 0.86 | 1.29 |
| 1920 | Na–V | 3.08 | 3.8 | 4.95 | 0.88 | 1.32 |
| 2160 | Na–V | 2.93 | 4.0 | 4.75 | 0.70 | 1.05 |
| 1680 | Na–As | 3.03 | 5.9 | 5.15 | 0.53 | 1.59 |
| 1920 | Na–As | 3.08 | 4.1 | 4.75 | 0.37 | 1.12 |
| 2160 | Na–As | 2.88 | 6.0 | 4.90 | 0.47 | 1.41 |
| 1920 | Na–Nb | 3.48 | 3.9 | 5.00 | 0.96 | 1.44 |
| 2160 | Na–Nb | 3.38 | 3.4 | 5.10 | 0.84 | 1.26 |
| 1680 | P–Cs | 3.78 | 3.1 | 5.40 | 8.23 | 0.55 |
| 1920 | P–Cs | 3.48 | 2.9 | 5.55 | 8.04 | 0.54 |
| 2160 | P–Cs | 3.68 | 3.3 | 5.70 | 7.72 | 0.51 |
| 1680 | V–Cs | 3.73 | 3.2 | 5.65 | 8.91 | 1.19 |
| 2160 | V–Cs | 3.73 | 3.1 | 5.85 | 8.48 | 1.13 |
| 1680 | As–Cs | 3.68 | 2.9 | 5.80 | 9.16 | 0.61 |
| 1920 | As–Cs | 3.78 | 2.9 | 5.70 | 8.75 | 0.58 |
| 2160 | As–Cs | 3.73 | 2.7 | 5.80 | 8.26 | 0.55 |
| 1680 | Nb–Cs | 3.88 | 2.8 | 5.80 | 9.31 | 1.24 |

### Diffusion

The mean squared displacement of O, in Å²:

| Time (ps) | 1680 K | 1920 K | 2160 K |
| --- | --- | --- | --- |
| 0.1 | 0.72 | 0.83 | 0.95 |
| 0.2 | 1.60 | 1.93 | 2.25 |
| 0.3 | 2.30 | 2.81 | 3.30 |
| 0.4 | 2.92 | 3.62 | 4.24 |
| 0.7 | 4.45 | 5.63 | 6.56 |
| 1.2 | 6.37 | 8.21 | 9.59 |
| 1.9 | 8.32 | 11.01 | 12.79 |
| 3.1 | 10.64 | 14.66 | 17.41 |
| 5.0 | 13.32 | 19.69 | 23.76 |
| 7.5 | 16.14 | 25.84 | 32.11 |
| 10.0 | 18.85 | 32.45 | 39.98 |
| 12.5 | 21.43 | 38.81 | 48.49 |
| 15.0 | 24.19 | 44.62 | 57.03 |
| 17.5 | 26.85 | 50.85 | 65.12 |
| 20.0 | 29.27 | 57.34 | 71.96 |

The mean squared displacement of Na, in Å²:

| Time (ps) | 1680 K | 1920 K | 2160 K |
| --- | --- | --- | --- |
| 0.1 | 0.92 | 1.08 | 1.27 |
| 0.2 | 1.57 | 1.95 | 2.37 |
| 0.3 | 1.99 | 2.54 | 3.14 |
| 0.4 | 2.50 | 3.24 | 4.03 |
| 0.7 | 3.84 | 5.25 | 6.68 |
| 1.2 | 5.86 | 8.41 | 10.93 |
| 1.9 | 8.45 | 12.85 | 16.95 |
| 3.1 | 12.66 | 20.45 | 27.29 |
| 5.0 | 18.86 | 32.48 | 42.36 |
| 7.5 | 27.77 | 48.86 | 60.51 |
| 10.0 | 35.84 | 63.83 | 79.24 |
| 12.5 | 45.37 | 79.23 | 98.29 |
| 15.0 | 53.70 | 92.42 | 114.40 |
| 17.5 | 60.79 | 105.45 | 129.50 |
| 20.0 | 64.78 | 121.06 | 145.87 |

The mean squared displacement of P, in Å²:

| Time (ps) | 1680 K | 1920 K | 2160 K |
| --- | --- | --- | --- |
| 0.1 | 0.30 | 0.36 | 0.40 |
| 0.2 | 0.61 | 0.77 | 0.89 |
| 0.3 | 0.88 | 1.13 | 1.34 |
| 0.4 | 1.14 | 1.49 | 1.78 |
| 0.7 | 1.81 | 2.44 | 2.98 |
| 1.2 | 2.73 | 3.79 | 4.87 |
| 1.9 | 3.81 | 5.59 | 7.31 |
| 3.1 | 5.44 | 8.32 | 11.43 |
| 5.0 | 7.42 | 12.58 | 17.21 |
| 7.5 | 10.01 | 18.94 | 24.80 |
| 10.0 | 11.67 | 24.87 | 32.36 |
| 12.5 | 14.07 | 30.81 | 40.96 |
| 15.0 | 16.19 | 35.75 | 48.27 |
| 17.5 | 18.75 | 40.91 | 56.01 |
| 20.0 | 20.03 | 47.68 | 63.84 |

The mean squared displacement of V, in Å²:

| Time (ps) | 1680 K | 1920 K | 2160 K |
| --- | --- | --- | --- |
| 0.1 | 0.27 | 0.31 | 0.35 |
| 0.2 | 0.61 | 0.74 | 0.85 |
| 0.3 | 0.88 | 1.11 | 1.30 |
| 0.4 | 1.14 | 1.48 | 1.74 |
| 0.7 | 1.78 | 2.53 | 2.97 |
| 1.2 | 2.70 | 4.09 | 4.95 |
| 1.9 | 3.80 | 6.17 | 7.50 |
| 3.1 | 5.19 | 9.31 | 11.78 |
| 5.0 | 7.48 | 14.05 | 18.19 |
| 7.5 | 9.92 | 20.14 | 26.60 |
| 10.0 | 12.51 | 26.01 | 33.75 |
| 12.5 | 14.89 | 32.12 | 41.67 |
| 15.0 | 16.95 | 37.54 | 48.76 |
| 17.5 | 18.49 | 44.90 | 55.66 |
| 20.0 | 20.09 | 51.16 | 58.20 |

The mean squared displacement of As, in Å²:

| Time (ps) | 1680 K | 1920 K | 2160 K |
| --- | --- | --- | --- |
| 0.1 | 0.25 | 0.27 | 0.31 |
| 0.2 | 0.60 | 0.69 | 0.80 |
| 0.3 | 0.88 | 1.06 | 1.22 |
| 0.4 | 1.12 | 1.42 | 1.64 |
| 0.7 | 1.74 | 2.43 | 2.81 |
| 1.2 | 2.59 | 3.96 | 4.64 |
| 1.9 | 3.54 | 6.05 | 7.07 |
| 3.1 | 4.93 | 9.51 | 11.35 |
| 5.0 | 6.92 | 15.52 | 18.04 |
| 7.5 | 9.20 | 22.51 | 27.44 |
| 10.0 | 11.57 | 29.88 | 37.71 |
| 12.5 | 13.76 | 37.02 | 47.64 |
| 15.0 | 16.89 | 43.25 | 57.63 |
| 17.5 | 19.41 | 50.60 | 68.17 |
| 20.0 | 22.19 | 57.15 | 80.45 |

The mean squared displacement of Nb, in Å²:

| Time (ps) | 1680 K | 1920 K | 2160 K |
| --- | --- | --- | --- |
| 0.1 | 0.22 | 0.25 | 0.29 |
| 0.2 | 0.57 | 0.67 | 0.77 |
| 0.3 | 0.86 | 1.05 | 1.21 |
| 0.4 | 1.13 | 1.40 | 1.62 |
| 0.7 | 1.81 | 2.31 | 2.75 |
| 1.2 | 2.70 | 3.64 | 4.51 |
| 1.9 | 3.69 | 5.43 | 6.85 |
| 3.1 | 5.24 | 8.27 | 10.82 |
| 5.0 | 7.54 | 12.63 | 16.82 |
| 7.5 | 10.67 | 18.41 | 25.08 |
| 10.0 | 13.86 | 25.42 | 32.72 |
| 12.5 | 17.07 | 31.57 | 40.96 |
| 15.0 | 20.39 | 37.76 | 50.60 |
| 17.5 | 24.30 | 42.88 | 58.94 |
| 20.0 | 27.94 | 50.21 | 67.01 |

The mean squared displacement of Cs, in Å²:

| Time (ps) | 1680 K | 1920 K | 2160 K |
| --- | --- | --- | --- |
| 0.1 | 0.28 | 0.32 | 0.36 |
| 0.2 | 0.89 | 1.04 | 1.16 |
| 0.3 | 1.54 | 1.84 | 2.09 |
| 0.4 | 2.14 | 2.61 | 3.02 |
| 0.7 | 3.70 | 4.73 | 5.69 |
| 1.2 | 6.05 | 8.16 | 10.12 |
| 1.9 | 9.12 | 12.86 | 16.31 |
| 3.1 | 14.28 | 20.78 | 26.98 |
| 5.0 | 22.30 | 33.69 | 43.47 |
| 7.5 | 32.87 | 51.63 | 64.55 |
| 10.0 | 42.76 | 69.38 | 84.28 |
| 12.5 | 53.15 | 86.40 | 104.84 |
| 15.0 | 62.72 | 105.19 | 125.07 |
| 17.5 | 72.92 | 123.15 | 144.44 |
| 20.0 | 82.26 | 141.76 | 164.16 |

D is a sixth of the slope between a tenth and four tenths of the run, with an error from resampling the atoms. The table has it in 10⁻⁵ cm²/s, which is a tenth of an Å²/ps.

| Element | 1680 K | 1920 K | 2160 K |
| --- | --- | --- | --- |
| O | 1.78 ± 0.09 | 4.17 ± 0.18 | 5.42 ± 0.18 |
| Na | 5.28 ± 0.64 | 9.70 ± 1.36 | 11.52 ± 1.44 |
| P | 1.42 ± 0.21 | 3.81 ± 1.03 | 5.20 ± 1.01 |
| V | 1.41 ± 0.21 | 4.10 ± 0.53 | 4.60 ± 0.50 |
| As | 1.70 ± 0.17 | 4.63 ± 0.95 | 6.87 ± 1.13 |
| Nb | 2.26 ± 0.34 | 4.14 ± 0.48 | 5.62 ± 0.63 |
| Cs | 6.67 ± 0.40 | 11.98 ± 0.76 | 13.40 ± 0.80 |

### Ionic conductivity

If the ions moved independently with their nominal charges, σ would be Σ N q² D / (V kT), which is 16.02 S/cm when q is in e, D in Å²/ps, V in Å³ and kT in eV. At 1680 K that is 16.02 × (192 × 2² × 0.1777 + 24 × 1² × 0.5278 + 8 × 5² × 0.1424 + 16 × 5² × 0.1414 + 8 × 5² × 0.1704 + 16 × 5² × 0.2262 + 120 × 1² × 0.6665)/(11539 × 0.1448) = 4.21 S/cm. Ions that are bound in a complex move together and carry less. So the second value uses the growth of the squared total dipole, Σ q r, between 1 and 3 ps, in the place of 6 t Σ N q² D. Its error is from five blocks.

| T (K) | Independent (S/cm) | Dipole's growth over 6 t V (e²/Å ps) | Together (S/cm) |
| --- | --- | --- | --- |
| 1680 | 4.21 ± 0.18 | 1.40e-2 ± 1.39e-3 | 1.54 ± 0.15 |
| 1920 | 7.84 ± 0.35 | 2.09e-2 ± 6.03e-3 | 2.03 ± 0.58 |
| 2160 | 8.22 ± 0.31 | 2.21e-2 ± 6.81e-3 | 1.90 ± 0.59 |

### Viscosity

The viscosity is V/kT times the integral of a shear stress's correlation with itself. Five independent shear stresses were followed, each in two halves of the run, and the error is the standard error of those ten. The table has the integral in mPa s against its upper limit.

| Limit (ps) | 1680 K | 1920 K | 2160 K |
| --- | --- | --- | --- |
| 0.2 | 0.89 ± 0.05 | 0.77 ± 0.04 | 0.64 ± 0.02 |
| 0.4 | 1.19 ± 0.09 | 0.92 ± 0.08 | 0.73 ± 0.05 |
| 0.6 | 1.39 ± 0.11 | 1.04 ± 0.10 | 0.76 ± 0.07 |
| 0.8 | 1.53 ± 0.14 | 1.09 ± 0.13 | 0.77 ± 0.07 |
| 1.0 | 1.65 ± 0.19 | 1.14 ± 0.14 | 0.72 ± 0.05 |
| 1.2 | 1.75 ± 0.24 | 1.16 ± 0.16 | 0.66 ± 0.05 |
| 1.4 | 1.82 ± 0.26 | 1.18 ± 0.20 | 0.62 ± 0.06 |
| 1.6 | 1.91 ± 0.28 | 1.19 ± 0.22 | 0.61 ± 0.06 |
| 1.8 | 2.01 ± 0.29 | 1.20 ± 0.24 | 0.60 ± 0.07 |
| 2.0 | 2.07 ± 0.29 | 1.20 ± 0.26 | 0.59 ± 0.08 |
| 2.2 | 2.15 ± 0.31 | 1.23 ± 0.27 | 0.62 ± 0.10 |
| 2.4 | 2.19 ± 0.33 | 1.26 ± 0.32 | 0.61 ± 0.13 |
| 2.6 | 2.18 ± 0.32 | 1.30 ± 0.34 | 0.63 ± 0.16 |
| 2.8 | 2.17 ± 0.34 | 1.36 ± 0.36 | 0.61 ± 0.15 |
| 3.0 | 2.19 ± 0.33 | 1.39 ± 0.38 | 0.61 ± 0.16 |
| 3.2 | 2.20 ± 0.33 | 1.44 ± 0.39 | 0.61 ± 0.17 |
| 3.4 | 2.25 ± 0.32 | 1.47 ± 0.39 | 0.64 ± 0.19 |
| 3.6 | 2.25 ± 0.30 | 1.44 ± 0.39 | 0.66 ± 0.20 |
| 3.8 | 2.21 ± 0.29 | 1.50 ± 0.38 | 0.69 ± 0.19 |
| 4.0 | 2.13 ± 0.30 | 1.52 ± 0.38 | 0.72 ± 0.19 |

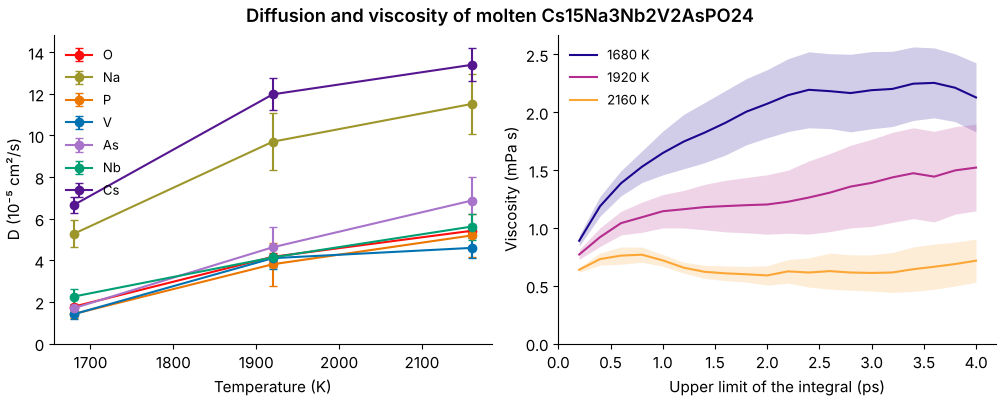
Each element's diffusion coefficient in molten Cs15Na3Nb2V2AsPO24 against temperature (left), and the Green–Kubo integral of its shear stress with its standard error (right). Its noise grows with the limit, so a viscosity is read from the first stretch that rises by under 15%, if there is one, and leaves out any later drift.

Noise grows with the limit, so the value taken is the mean over the first stretch, from 0.6, 1, 1.4 or 2 ps to twice that, in which the integral rises by under 15%. Half that stretch's change is added to its error in quadrature. Failing such a stretch the last is used, and gives only a lower limit if the rise is larger than the error. At 1680 K it is 2.18 ± 0.32 mPa s, from 2 to 4 ps. At 1920 K it is 1.11 ± 0.15 mPa s, from 0.6 to 1.2 ps. At 2160 K it is 0.73 ± 0.08 mPa s, from 0.6 to 1.2 ps.

In the runs of the melt the potential warned, for 2% of the configurations, that two atoms were unusually close.

## NMR shieldings of Cs15Na3Nb2V2AsPO24, polymorph F2

A magnetic field drives currents in the electrons, whose own field at a nucleus is −σB. The shielding tensor σ has principal values σ₁₁ ≤ σ₂₂ ≤ σ₃₃. Their mean is the isotropic shielding, which places a line under fast spinning. The span σ₃₃ − σ₁₁ and the skew, 3(mean − σ₂₂)/span, give the shape of a powder's line at rest. A spectrum shows shifts and not shieldings, δ = σ(reference) − σ, so each reference here is calculated too.

VASP finds the currents by linear response with gauge-including projectors (GIPAW), at a cutoff of 600 eV and with scalar relativity. It has that response neither for hybrids nor with the kinetic-energy density, so the functional is r²SCAN-L, the form of r²SCAN that takes the density's Laplacian in its place, on the structures as r²SCAN+rVV10 relaxed them. Its gaps are too narrow, which tends to stretch the differences between sites. The k-meshes are moved off Γ, which makes them converge faster, and each crystal is run on two. Their difference is the error bar, which leaves out the functional's error, vibrations and spin–orbit coupling. That last omission matters at and beside As.

VASP lists each atom's tensor without and with the field of the sample's own magnetisation. The first is used here, and that field is added for a sphere from the valence electrons' susceptibility, since spherical cores add nothing to another nucleus's isotropic shielding. VASP has two approximations to that susceptibility, and this is the one called vGv, whereas its own second column takes pGv. The tensors are then averaged over the crystal's symmetry, of which VASP may use only a part.

Orderings of polymorph F2: F2-5, P1, 48 atoms, standing for orderings with 44% of the polymorph's weight at 300 K; F2-16, P1, 48 atoms, standing for orderings with 30% of the polymorph's weight at 300 K.

For reference, Cs3NbO4, Cs2NaAsO4, Cs3VO4, Cs2NaPO4 and Cs2NaVO4 are relaxed in the same way and put through the same calculation. They made up the lowest mixture of competing phases at 0 K in the learned potential of the structure search. DFT may favour another mixture, so a sample that split could hold other phases, with other spectra.

### Cs15Na3Nb2V2AsPO24, polymorph F2, ordering F2-5

Within 0.02 Å its space group is P1, and its cell of 48 atoms has these vectors in Å, which fix x, y and z: a₁ = (8.4320, 0.0000, 0.0000); a₂ = (0.2393, 8.7107, 0.0000); a₃ = (3.8435, 0.0450, 13.7392). Each atom's number in VASP's tables for this cell (a supercell has its own), its site and its fractional coordinates are:

```
  1 O1    0.01107 0.53038 0.32834
  2 O2    0.36905 0.47541 0.70066
  3 O3    0.53123 0.56663 0.10406
  4 O4    0.76376 0.36325 0.34391
  5 O5    0.03342 0.33182 0.75609
  6 O6    0.31858 0.51676 0.98682
  7 O7    0.06273 0.67619 0.72829
  8 O8    0.96681 0.19817 0.00313
  9 O9    0.72694 0.65458 0.34720
 10 O10   0.18201 0.47470 0.55168
 11 O11   0.95461 0.93335 0.90230
 12 O12   0.87455 0.52207 0.19123
 13 O13   0.31034 0.94410 0.45902
 14 O14   0.77854 0.06250 0.57321
 15 O15   0.19829 0.96721 0.00372
 16 O16   0.11186 0.98403 0.31370
 17 O17   0.45740 0.02085 0.68181
 18 O18   0.86657 0.92340 0.10712
 19 O19   0.69733 0.79390 0.67832
 20 O20   0.62677 0.64610 0.90691
 21 O21   0.37017 0.20995 0.31871
 22 O22   0.70302 0.05884 0.77844
 23 O23   0.60598 0.33498 0.95976
 24 O24   0.47043 0.88773 0.24055
 25 Na1   0.69048 0.72264 0.18163
 26 Na2   0.82076 0.79990 0.80803
 27 Na3   0.84161 0.19223 0.87060
 28 P1    0.84373 0.51699 0.30391
 29 V1    0.99692 0.00289 0.00496
 30 V2    0.51991 0.51537 0.98999
 31 As1   0.65869 0.98745 0.67782
 32 Nb1   0.15871 0.48779 0.68466
 33 Nb2   0.31866 0.00437 0.33232
 34 Cs1   0.49456 0.72544 0.54156
 35 Cs2   0.33139 0.22969 0.86145
 36 Cs3   0.66967 0.26735 0.15774
 37 Cs4   0.48830 0.24731 0.51367
 38 Cs5   0.33416 0.76417 0.83204
 39 Cs6   0.37700 0.54207 0.33186
 40 Cs7   0.70503 0.45191 0.72476
 41 Cs8   0.95349 0.54412 0.96980
 42 Cs9   0.00559 0.26943 0.45868
 43 Cs10  0.16766 0.73930 0.15883
 44 Cs11  0.98476 0.74966 0.49525
 45 Cs12  0.15933 0.27662 0.15558
 46 Cs13  0.77141 0.99007 0.32841
 47 Cs14  0.10989 0.01677 0.67229
 48 Cs15  0.55767 0.94256 0.01668
```

| Site | Atoms in the cell | Neighbours (within 1.2 times either atom's nearest, as they are or scaled by covalent radii, with no atom but hydrogen between; a cation among anions lists only those) |
| --- | --- | --- |
| O1 | 1 | 1 P at 1.55 Å; 5 Cs at 2.92–3.29 Å |
| O2 | 1 | 1 Nb at 1.85 Å; 5 Cs at 2.95–3.26 Å |
| O3 | 1 | 1 V at 1.72 Å; 1 Na at 2.41 Å; 5 Cs at 3.00–3.56 Å |
| O4 | 1 | 1 P at 1.55 Å; 4 Cs at 3.03–3.26 Å |
| O5 | 1 | 1 Nb at 1.86 Å; 1 Na at 2.33 Å; 4 Cs at 2.99–3.48 Å |
| O6 | 1 | 1 V at 1.71 Å; 5 Cs at 3.05–3.21 Å |
| O7 | 1 | 1 Nb at 1.85 Å; 1 Na at 2.30 Å; 2 Cs at 3.07–3.16 Å; 2 Cs at 3.51–3.61 Å |
| O8 | 1 | 1 V at 1.71 Å; 1 Na at 2.40 Å; 4 Cs at 2.91–3.21 Å |
| O9 | 1 | 1 P at 1.55 Å; 1 Na at 2.53 Å; 4 Cs at 2.96–3.53 Å |
| O10 | 1 | 1 Nb at 1.86 Å; 4 Cs at 2.90–3.18 Å |
| O11 | 1 | 1 V at 1.72 Å; 2 Na at 2.31–2.51 Å; 4 Cs at 3.27–3.52 Å |
| O12 | 1 | 1 P at 1.56 Å; 1 Na at 2.33 Å; 4 Cs at 2.97–3.11 Å |
| O13 | 1 | 1 Nb at 1.86 Å; 4 Cs at 2.86–3.28 Å |
| O14 | 1 | 1 As at 1.70 Å; 1 Cs at 2.83 Å; 3 Cs at 3.19–3.47 Å |
| O15 | 1 | 1 V at 1.71 Å; 5 Cs at 2.92–3.43 Å |
| O16 | 1 | 1 Nb at 1.85 Å; 5 Cs at 2.82–3.35 Å |
| O17 | 1 | 1 As at 1.70 Å; 5 Cs at 2.97–3.23 Å |
| O18 | 1 | 1 V at 1.72 Å; 1 Na at 2.38 Å; 4 Cs at 3.10–3.37 Å |
| O19 | 1 | 1 As at 1.71 Å; 1 Na at 2.36 Å; 4 Cs at 2.99–3.27 Å |
| O20 | 1 | 1 V at 1.72 Å; 1 Na at 2.30 Å; 4 Cs at 3.00–3.22 Å |
| O21 | 1 | 1 Nb at 1.85 Å; 5 Cs at 2.91–3.33 Å |
| O22 | 1 | 1 As at 1.71 Å; 2 Na at 2.32–2.52 Å; 4 Cs at 3.35–3.50 Å |
| O23 | 1 | 1 V at 1.72 Å; 1 Na at 2.38 Å; 5 Cs at 3.06–3.53 Å |
| O24 | 1 | 1 Nb at 1.85 Å; 1 Na at 2.29 Å; 4 Cs at 3.11–3.37 Å |
| Na1 | 1 | 5 O at 2.29–2.53 Å |
| Na2 | 1 | 5 O at 2.30–2.52 Å |
| Na3 | 1 | 5 O at 2.32–2.51 Å |
| P1 | 1 | 4 O at 1.55–1.56 Å |
| V1 | 1 | 4 O at 1.71–1.72 Å |
| V2 | 1 | 4 O at 1.71–1.72 Å |
| As1 | 1 | 4 O at 1.70–1.71 Å |
| Nb1 | 1 | 4 O at 1.85–1.86 Å |
| Nb2 | 1 | 4 O at 1.85–1.86 Å |
| Cs1 | 1 | 5 O at 2.86–3.23 Å |
| Cs2 | 1 | 8 O at 3.07–3.35 Å |
| Cs3 | 1 | 7 O at 2.91–3.37 Å |
| Cs4 | 1 | 7 O at 3.05–3.28 Å |
| Cs5 | 1 | 8 O at 2.99–3.39 Å |
| Cs6 | 1 | 6 O at 2.91–3.30 Å |
| Cs7 | 1 | 6 O at 2.95–3.50 Å |
| Cs8 | 1 | 9 O at 3.05–3.56 Å |
| Cs9 | 1 | 6 O at 2.83–3.21 Å |
| Cs10 | 1 | 8 O at 2.92–3.37 Å |
| Cs11 | 1 | 8 O at 3.03–3.61 Å |
| Cs12 | 1 | 7 O at 3.11–3.43 Å |
| Cs13 | 1 | 5 O at 2.82–3.27 Å |
| Cs14 | 1 | 7 O at 2.97–3.47 Å |
| Cs15 | 1 | 8 O at 3.00–3.52 Å |

The main mesh makes the crystal repeat after at least 14.3 Å, with 4 k-points. On it r²SCAN-L's least direct gap is 3.94 eV. VASP's susceptibility, in 10⁻⁶ cm³ per mole of cells, and its tensors, in ppm, are:

```
Approximate magnetic susceptibility, vGv (10^-6 cm^3/mole)
     1       -540.400083         -1.782786          5.248843
     2         -2.261628       -548.597377         -1.132332
     3          4.599677         -0.523152       -546.056511

CSA tensor (J. Mason, Solid State Nucl. Magn. Reson. 2, 285 (1993))
  for chemical shielding  (including the isotropic core contribution)
  BDIR labels direction of applied magnetic field (i.e. B0)
  For BDIR==1, B0 along x-axis, etc.
  Induced field listed along cartesian directions for each BDIR
 ------------------------------------------------------------------------------------------
                 EXCLUDING G=0 CONTRIBUTION              INCLUDING G=0 CONTRIBUTION
 ------------------------------------------------------------------------------------------
  ion  BDIR            X           Y           Z                X           Y           Z
          (   iso_shield        span        skew ) (   iso_shield        span        skew )
 ------------------------------------------------------------------------------------------
    1     1      62.2643      2.7525    -11.0833          72.7073      2.7664    -11.1464
          2       0.2656     91.8550     -5.8611           0.2933    102.4081     -5.8481
          3     -15.5270     -3.3068     87.4206         -15.5890     -3.3018     97.9366
          (      80.5133     40.8282     -0.5249 ) (      91.0174     40.9697     -0.5265 )
    2     1     -10.8832    -29.3682     59.7832          -0.4401    -29.3543     59.7202
          2     -10.6172   -366.2559      4.3997         -10.5896   -355.7028      4.4126
          3      22.8265      2.9415   -379.7354          22.7645      2.9466   -369.2194
          (    -252.2915    380.8521      0.8917 ) (    -241.7874    380.7516      0.8915 )
    3     1    -459.3761     13.7765    169.0137        -448.9331     13.7904    168.9506
          2       5.3018   -422.9198    101.9778           5.3295   -412.3667    101.9908
          3     154.0124    107.7786    -68.4412         153.9504    107.7836    -57.9252
          (    -316.9124    539.4824      0.6751 ) (    -306.4083    539.4491      0.6750 )
    4     1      92.1048     -2.5626     -5.8477         102.5478     -2.5487     -5.9107
          2      -3.8353     89.9857      2.8856          -3.8076    100.5388      2.8986
          3      -8.0275     -4.6954    101.8146          -8.0895     -4.6903    112.3306
          (      94.6350     19.5679      0.3186 ) (     105.1391     19.6339      0.3219 )
    5     1    -227.6945    105.7069    -60.3303        -217.2515    105.7208    -60.3933
          2     101.9839   -130.4206   -119.1544         102.0116   -119.8675   -119.1415
          3     -41.5226   -117.5852   -245.2934         -41.5846   -117.5801   -234.7774
          (    -201.1362    324.1432      0.7519 ) (    -190.6321    324.1494      0.7528 )
    6     1     -39.1966    -10.5674     20.7217         -28.7535    -10.5535     20.6586
          2      11.5130   -546.9460    -11.8962          11.5406   -536.3929    -11.8833
          3      -3.6939     -8.9606   -552.9711          -3.7559     -8.9556   -542.4551
          (    -379.7045    521.8546      0.9166 ) (    -369.2005    521.7567      0.9166 )
    7     1    -270.1482    -90.9980     -1.5896        -259.7052    -90.9841     -1.6527
          2    -106.1999     -9.6426    115.1509        -106.1722      0.9105    115.1639
          3     -10.4680    125.1200   -305.6284         -10.5300    125.1250   -295.1124
          (    -195.1397    419.8721      0.6517 ) (    -184.6357    419.8671      0.6523 )
    8     1    -485.6230    -46.3183    -43.4811        -475.1800    -46.3044    -43.5441
          2     -67.9274     -6.7900     -3.2704         -67.8997      3.7631     -3.2574
          3     -42.5035     10.2340   -487.8150         -42.5655     10.2390   -477.2990
          (    -326.7427    532.5734      0.6820 ) (    -316.2386    532.7015      0.6816 )
    9     1      75.0545     -9.3192    -21.3415          85.4975     -9.3053    -21.4045
          2     -10.8866    117.9556     17.4018         -10.8590    128.5087     17.4147
          3     -28.9682     27.1925     95.2177         -29.0302     27.1976    105.7337
          (      96.0759     81.8178      0.1852 ) (     106.5800     81.9612      0.1830 )
   10     1    -317.1920      9.4915     59.2705        -306.7490      9.5054     59.2075
          2       6.1423   -341.0994     36.0261           6.1700   -330.5463     36.0390
          3      76.9476     30.6233    -22.3347          76.8856     30.6283    -11.8187
          (    -226.8754    340.7029      0.9269 ) (    -216.3713    340.6450      0.9274 )
   11     1    -329.9397     58.6150    161.7315        -319.4967     58.6289    161.6685
          2      63.3743   -395.6241    172.1213          63.4020   -385.0710    172.1342
          3     170.7312    148.3396   -112.0475         170.6692    148.3447   -101.5315
          (    -279.2038    513.8375      0.7703 ) (    -268.6997    513.7613      0.7705 )
   12     1     101.8032      5.5446    -12.5022         112.2462      5.5585    -12.5652
          2       5.7739     91.3067     15.4348           5.8015    101.8598     15.4478
          3     -10.0761     13.8484    116.0863         -10.1382     13.8535    126.6023
          (     103.0654     45.9681     -0.0402 ) (     113.5694     46.0373     -0.0387 )
   13     1    -310.9768    -17.5286     79.3967        -300.5338    -17.5148     79.3337
          2     -14.1880   -311.4641   -105.2782         -14.1603   -300.9110   -105.2653
          3      90.3416   -118.6728    -44.5612          90.2796   -118.6677    -34.0452
          (    -222.3340    377.6158      0.8229 ) (    -211.8300    377.5553      0.8231 )
   14     1      41.8943     21.0710    -32.7787          52.3373     21.0849    -32.8418
          2      26.9276     46.8122    -39.5492          26.9553     57.3653    -39.5363
          3     -24.2898    -24.2688     62.0987         -24.3518    -24.2637     72.6147
          (      50.2684     87.9954      0.9510 ) (      60.7724     88.0715      0.9511 )
   15     1     -64.2098   -106.6395    -10.6334         -53.7668   -106.6256    -10.6965
          2     -63.7637   -518.9902     -9.7477         -63.7361   -508.4371     -9.7348
          3     -13.0002     -8.1370   -539.1669         -13.0622     -8.1320   -528.6509
          (    -374.1223    499.5142      0.9105 ) (    -363.6182    499.4280      0.9104 )
   16     1      -5.3056     44.6139     49.5280           5.1374     44.6278     49.4650
          2       6.8488   -362.7788     -1.2796           6.8764   -352.2258     -1.2667
          3      41.3062      7.2308   -375.8073          41.2442      7.2359   -365.2913
          (    -247.9639    383.3142      0.9130 ) (    -237.4599    383.2171      0.9129 )
   17     1      62.1935      5.7762     -5.6682          72.6366      5.7900     -5.7312
          2       3.6464     18.6357     -5.2940           3.6741     29.1888     -5.2811
          3      -1.6334     -7.4817     28.9956          -1.6954     -7.4766     39.5117
          (      36.6083     47.8203      0.3430 ) (      47.1123     47.7328      0.3444 )
   18     1    -384.6101     59.2288   -174.5473        -374.1671     59.2427   -174.6103
          2      40.4516   -402.7550   -169.5919          40.4792   -392.2019   -169.5790
          3    -183.2759   -160.8674   -151.4173        -183.3379   -160.8624   -140.9013
          (    -312.9275    523.7884      0.7498 ) (    -302.4234    523.8538      0.7498 )
   19     1      31.3584      4.4812      3.0357          41.8015      4.4951      2.9727
          2       4.3406    100.0336     10.6198           4.3682    110.5866     10.6327
          3       0.4036      9.8262     33.6295           0.3415      9.8313     44.1455
          (      55.0071     71.4640      0.9349 ) (      65.5112     71.5013      0.9372 )
   20     1    -403.3261    112.6881   -117.5022        -392.8831    112.7020   -117.5653
          2      89.9998   -266.6111   -169.6128          90.0275   -256.0580   -169.5999
          3     -96.7384   -172.4648   -268.9531         -96.8004   -172.4597   -258.4371
          (    -312.9634    426.0588      0.8811 ) (    -302.4594    426.2077      0.8804 )
   21     1    -326.9167     60.7648     -2.9533        -316.4736     60.7786     -3.0164
          2      93.7713    -19.0498    -42.5050          93.7990     -8.4967    -42.4920
          3     -11.2991    -45.3391   -356.9223         -11.3611    -45.3341   -346.4063
          (    -234.2963    367.6373      0.9006 ) (    -223.7922    367.6599      0.9012 )
   22     1      80.5008     17.1206     31.4048          90.9438     17.1345     31.3418
          2      13.6030     81.4187     19.7668          13.6306     91.9718     19.7797
          3      29.8325     25.1699    132.1240          29.7705     25.1749    142.6400
          (      98.0145     92.0695      0.7819 ) (     108.5185     92.0640      0.7803 )
   23     1    -444.2134   -170.6708    -16.5156        -433.7703   -170.6569    -16.5786
          2    -153.4255    -75.4009     98.9357        -153.3978    -64.8478     98.9486
          3      -1.6920     92.2432   -420.5180          -1.7540     92.2482   -410.0020
          (    -313.3774    519.5333      0.6870 ) (    -302.8734    519.5594      0.6872 )
   24     1    -228.2873    -85.8581   -122.2775        -217.8443    -85.8443   -122.3406
          2     -81.6813   -215.7017    139.1026         -81.6536   -205.1486    139.1156
          3    -120.8082    142.5703   -154.8274        -120.8702    142.5754   -144.3114
          (    -199.6055    373.1189      0.8491 ) (    -189.1014    373.1908      0.8490 )
   25     1     555.9972     -2.1709     -1.3332         566.4402     -2.1570     -1.3962
          2      -4.1890    557.1023     -2.9620          -4.1613    567.6554     -2.9491
          3      -0.9647     -3.1687    538.0482          -1.0267     -3.1636    548.5642
          (     550.3826     22.4814     -0.4593 ) (     560.8866     22.4572     -0.4617 )
   26     1     548.4535      0.8358      0.7639         558.8966      0.8497      0.7009
          2       0.0173    539.0423     -2.4993           0.0449    549.5954     -2.4864
          3       1.0635     -2.7403    544.4516           1.0015     -2.7352    554.9676
          (     543.9825     10.7253     -0.3862 ) (     554.4865     10.5905     -0.4009 )
   27     1     560.1945      7.9647    -12.5856         570.6375      7.9785    -12.6487
          2       4.6492    546.5199     -3.8664           4.6768    557.0730     -3.8535
          3      -7.8586     -2.7661    560.5398          -7.9206     -2.7610    571.0558
          (     555.7514     28.3693      0.5182 ) (     566.2554     28.3992      0.5233 )
   28     1     296.3271     -0.7295     -3.9659         306.7701     -0.7156     -4.0289
          2      -0.2849    300.4495      2.1693          -0.2573    311.0026      2.1822
          3      -4.5564      0.7974    287.3417          -4.6184      0.8024    297.8577
          (     294.7061     15.3574     -0.5785 ) (     305.2101     15.4381     -0.5763 )
   29     1   -1366.3438     12.9770      4.3610       -1355.9008     12.9909      4.2979
          2      10.5600  -1387.4428    -21.3201          10.5877  -1376.8897    -21.3072
          3      -1.3193    -13.3098  -1360.2124          -1.3813    -13.3047  -1349.6964
          (   -1371.3330     48.9926     -0.4722 ) (   -1360.8289     48.9929     -0.4670 )
   30     1   -1374.4122     -3.2419      6.6342       -1363.9692     -3.2280      6.5712
          2      -6.8315  -1371.7043     12.4852          -6.8039  -1361.1512     12.4982
          3       9.0159     19.4271  -1370.4001           8.9539     19.4322  -1359.8841
          (   -1372.1722     36.9660     -0.1819 ) (   -1361.6682     36.9417     -0.1755 )
   31     1     971.9538     12.9639      2.5992         982.3968     12.9777      2.5362
          2      10.7474    940.9301     -3.7786          10.7751    951.4832     -3.7657
          3       1.5657      0.4929    979.7981           1.5037      0.4979    990.3141
          (     964.2273     43.5819     -0.7755 ) (     974.7314     43.5248     -0.7767 )
   32     1     236.9721     15.1734    -40.6105         247.4152     15.1872    -40.6735
          2      12.4105    278.1636    -24.7461          12.4382    288.7167    -24.7332
          3     -36.1943    -37.5865    275.7865         -36.2563    -37.5815    286.3025
          (     263.6408    111.3066      0.2674 ) (     274.1448    111.4487      0.2660 )
   33     1     259.7391    -25.6123    -16.6796         270.1821    -25.5985    -16.7427
          2     -25.3908    283.3984     24.5515         -25.3631    293.9515     24.5644
          3     -40.8739     37.3025    307.9897         -40.9360     37.3075    318.5057
          (     283.7091    104.0475      0.5867 ) (     294.2131    104.1411      0.5862 )
   34     1    5327.4600      8.1199    -23.6643        5337.9031      8.1338    -23.7274
          2     -17.6933   5348.1210     -5.7163         -17.6656   5358.6741     -5.7034
          3     -17.3853    -57.4511   5414.9221         -17.4473    -57.4461   5425.4381
          (    5363.5010    113.4803      0.5393 ) (    5374.0051    113.5569      0.5385 )
   35     1    5376.7821     69.3052    -43.3740        5387.2251     69.3190    -43.4370
          2      76.0399   5534.9231      5.0459          76.0676   5545.4762      5.0589
          3     -56.2445     25.3794   5609.9118         -56.3065     25.3845   5620.4278
          (    5507.2057    281.5912     -0.5943 ) (    5517.7097    281.7056     -0.5946 )
   36     1    5620.5111     73.0717     -1.1423        5630.9541     73.0856     -1.2054
          2      67.4549   5309.3481      7.1745          67.4825   5319.9012      7.1874
          3      -8.8617      0.7440   5491.5768          -8.9237      0.7490   5502.0928
          (    5473.8120    341.6606     -0.1561 ) (    5484.3160    341.5819     -0.1562 )
   37     1    5475.6792   -100.5160   -128.3053        5486.1222   -100.5021   -128.3684
          2     -20.1204   5448.8594    -49.0463         -20.0928   5459.4125    -49.0334
          3    -101.9354      9.0422   5483.8326        -101.9974      9.0473   5494.3486
          (    5469.4571    265.4563     -0.0394 ) (    5479.9611    265.5335     -0.0395 )
   38     1    5320.9830     73.5822    -36.1096        5331.4260     73.5961    -36.1726
          2      92.0608   5619.9579     -6.0001          92.0885   5630.5110     -5.9872
          3     -74.8245    -20.6875   5640.2772         -74.8865    -20.6825   5650.7932
          (    5527.0727    378.9472     -0.7182 ) (    5537.5767    379.0720     -0.7182 )
   39     1    5492.6672     32.1662    -13.6297        5503.1102     32.1800    -13.6927
          2      33.7854   5532.1112     -7.4231          33.8130   5542.6643     -7.4102
          3     -24.5232    -15.1486   5487.5991         -24.5852    -15.1435   5498.1151
          (    5504.1258     89.6799      0.4914 ) (    5514.6299     89.8240      0.4891 )
   40     1    5697.0257    -50.7564     -7.7456        5707.4688    -50.7425     -7.8086
          2     -40.0075   5462.7197      3.6892         -39.9798   5473.2728      3.7021
          3      21.7478     13.6819   5432.1396          21.6858     13.6870   5442.6556
          (    5530.6283    277.2953      0.7862 ) (    5541.1324    277.2072      0.7859 )
   41     1    5627.6788    -12.8544     -5.5036        5638.1219    -12.8405     -5.5666
          2      -8.8329   5521.4512      1.2762          -8.8053   5532.0043      1.2892
          3       0.0467      3.9705   5527.7929          -0.0153      3.9755   5538.3089
          (    5558.9743    109.1857      0.8405 ) (    5569.4784    109.0783      0.8410 )
   42     1    5336.8581      2.5226     -6.4320        5347.3012      2.5365     -6.4950
          2       3.2959   5397.2416      6.4541           3.3236   5407.7947      6.4671
          3       1.1927    -17.2916   5325.9840           1.1307    -17.2865   5336.5000
          (    5353.3612     72.7264      0.6670 ) (    5363.8653     72.7904      0.6679 )
   43     1    5329.7857     43.0518    -20.1562        5340.2287     43.0657    -20.2193
          2      97.3662   5627.1939    -43.3591          97.3938   5637.7469    -43.3462
          3     -11.0642    -42.4807   5577.9348         -11.1262    -42.4757   5588.4508
          (    5511.6381    352.2916     -0.3675 ) (    5522.1422    352.4075     -0.3676 )
   44     1    5462.2588     42.1537   -121.0440        5472.7018     42.1676   -121.1071
          2     -15.9391   5507.5988     84.1494         -15.9114   5518.1519     84.1624
          3    -113.5552     44.9701   5487.8028        -113.6173     44.9752   5498.3189
          (    5485.8868    270.1878     -0.2450 ) (    5496.3909    270.3169     -0.2454 )
   45     1    5535.4397    -10.8580      4.8087        5545.8828    -10.8441      4.7457
          2     -14.7072   5590.9170    -21.4127         -14.6796   5601.4701    -21.3998
          3     -47.8775    -16.1979   5593.8847         -47.9395    -16.1929   5604.4007
          (    5573.4138     88.7164     -0.3842 ) (    5583.9178     88.8189     -0.3852 )
   46     1    5519.2985     19.8080    -12.6453        5529.7415     19.8218    -12.7083
          2      17.9952   5505.1335     15.4006          18.0228   5515.6866     15.4135
          3       5.7965     25.0558   5391.4183           5.7345     25.0608   5401.9343
          (    5471.9501    145.3800     -0.4816 ) (    5482.4541    145.3688     -0.4817 )
   47     1    5468.7130    -11.3267    -39.7464        5479.1560    -11.3128    -39.8095
          2     -11.3922   5523.6659     27.7759         -11.3645   5534.2190     27.7889
          3     -49.0812     29.6426   5457.6199         -49.1432     29.6476   5468.1359
          (    5483.3329    128.9833     -0.1123 ) (    5493.8370    129.1053     -0.1132 )
   48     1    5585.0042     10.8093      8.5027        5595.4472     10.8231      8.4396
          2      11.0858   5526.2896     32.5805          11.1135   5536.8427     32.5934
          3       4.9140     15.4730   5478.2210           4.8520     15.4781   5488.7370
          (    5529.8383    119.9008     -0.0827 ) (    5540.3423    119.8286     -0.0839 )
```

The susceptibility's mean is -545.0. For a cell of 1009.1 Å³ that is -0.897×10⁻⁶ by volume, so the sample's own field adds −(8π/3) × (-0.897) = 7.51 ppm. Atom 1's tensor without that term has the diagonal 62.26, 91.86, 87.42, whose mean is 80.51. With the term, and averaged over like atoms, O1 has 88.03 ppm. Like atoms differ by at most 0.00 ppm before they are averaged.

| Site | σ₁₁ | σ₂₂ | σ₃₃ | Isotropic |
| --- | --- | --- | --- | --- |
| O1 | 63.9 | 95.2 | 104.9 | 88.0 |
| O2 | -378.6 | -357.9 | 2.2 | -244.8 |
| O3 | -518.4 | -430.8 | 21.0 | -309.4 |
| O4 | 93.4 | 100.0 | 113.0 | 102.1 |
| O5 | -315.0 | -275.0 | 9.1 | -193.6 |
| O6 | -553.4 | -531.6 | -31.6 | -372.2 |
| O7 | -351.9 | -278.9 | 68.0 | -187.6 |
| O8 | -525.1 | -440.3 | 7.6 | -319.2 |
| O9 | 65.1 | 98.6 | 147.1 | 103.6 |
| O10 | -337.0 | -324.7 | 3.6 | -219.4 |
| O11 | -462.6 | -403.6 | 51.2 | -271.7 |
| O12 | 87.3 | 111.2 | 133.3 | 110.6 |
| O13 | -351.8 | -318.4 | 25.7 | -214.8 |
| O14 | 27.7 | 29.9 | 115.8 | 57.8 |
| O15 | -540.5 | -518.2 | -41.1 | -366.6 |
| O16 | -373.8 | -357.1 | 9.5 | -240.5 |
| O17 | 23.0 | 38.6 | 70.7 | 44.1 |
| O18 | -501.9 | -436.4 | 22.0 | -305.4 |
| O19 | 37.9 | 40.2 | 109.4 | 62.5 |
| O20 | -456.0 | -430.5 | -29.8 | -305.5 |
| O21 | -355.4 | -337.2 | 12.3 | -226.8 |
| O22 | 71.5 | 81.6 | 163.5 | 105.5 |
| O23 | -506.1 | -424.9 | 13.4 | -305.9 |
| O24 | -325.9 | -297.7 | 47.3 | -192.1 |
| Na1 | 544.9 | 561.4 | 567.4 | 557.9 |
| Na2 | 545.5 | 552.9 | 556.1 | 551.5 |
| Na3 | 551.5 | 558.3 | 579.9 | 563.3 |
| P1 | 293.0 | 305.2 | 308.5 | 302.2 |
| V1 | -1392.1 | -1356.2 | -1343.1 | -1363.8 |
| V2 | -1384.2 | -1362.5 | -1347.3 | -1364.7 |
| As1 | 944.3 | 983.0 | 987.9 | 971.7 |
| Nb1 | 220.4 | 261.3 | 331.8 | 271.2 |
| Nb2 | 249.3 | 270.9 | 353.5 | 291.2 |
| Cs1 | 5324.4 | 5350.6 | 5438.0 | 5371.0 |
| Cs2 | 5345.9 | 5570.6 | 5627.7 | 5514.7 |
| Cs3 | 5301.6 | 5499.1 | 5643.2 | 5481.3 |
| Cs4 | 5342.5 | 5480.5 | 5608.0 | 5477.0 |
| Cs5 | 5299.7 | 5625.3 | 5678.8 | 5534.6 |
| Cs6 | 5474.0 | 5497.0 | 5563.9 | 5511.6 |
| Cs7 | 5435.9 | 5465.5 | 5713.1 | 5538.1 |
| Cs8 | 5527.2 | 5535.9 | 5636.3 | 5566.5 |
| Cs9 | 5332.6 | 5344.7 | 5405.4 | 5360.9 |
| Cs10 | 5321.4 | 5562.3 | 5673.8 | 5519.2 |
| Cs11 | 5347.2 | 5515.5 | 5617.5 | 5493.4 |
| Cs12 | 5530.8 | 5592.3 | 5619.6 | 5580.9 |
| Cs13 | 5395.1 | 5502.8 | 5540.5 | 5479.5 |
| Cs14 | 5423.9 | 5495.7 | 5553.0 | 5490.8 |
| Cs15 | 5475.8 | 5540.7 | 5595.6 | 5537.4 |

The coarser mesh makes the crystal repeat after at least 8.7 Å, with 2 k-points. On it r²SCAN-L's least direct gap is 4.04 eV. VASP's susceptibility, in 10⁻⁶ cm³ per mole of cells, and its tensors, in ppm, are:

```
Approximate magnetic susceptibility, vGv (10^-6 cm^3/mole)
     1       -508.654349         -2.595895         11.165418
     2         -2.258458       -549.834647         -0.368856
     3         10.894422         -0.598122       -526.895355

CSA tensor (J. Mason, Solid State Nucl. Magn. Reson. 2, 285 (1993))
  for chemical shielding  (including the isotropic core contribution)
  BDIR labels direction of applied magnetic field (i.e. B0)
  For BDIR==1, B0 along x-axis, etc.
  Induced field listed along cartesian directions for each BDIR
 ------------------------------------------------------------------------------------------
                 EXCLUDING G=0 CONTRIBUTION              INCLUDING G=0 CONTRIBUTION
 ------------------------------------------------------------------------------------------
  ion  BDIR            X           Y           Z                X           Y           Z
          (   iso_shield        span        skew ) (   iso_shield        span        skew )
 ------------------------------------------------------------------------------------------
    1     1      90.6681      9.0996     -5.9581         100.5486      9.1321     -6.0093
          2      -0.9038     91.0739     -5.3669          -0.8776    101.6356     -5.3650
          3     -19.6592     -5.5737     81.3623         -19.7213     -5.5668     91.5730
          (      87.7014     31.0451     -0.0099 ) (      97.9191     31.1685     -0.0266 )
    2     1      40.5458    -32.8009     58.1057          50.4263    -32.7684     58.0545
          2      -9.9202   -367.9319      2.5716          -9.8940   -357.3703      2.5734
          3       2.4574      6.1277   -382.1662           2.3952      6.1345   -371.9555
          (    -236.5175    430.0777      0.9104 ) (    -226.2998    429.6990      0.9090 )
    3     1    -477.5504      5.4462    144.8803        -467.6700      5.4786    144.8291
          2      11.3567   -422.9709     98.0403          11.3830   -412.4093     98.0421
          3     155.8129    108.8811    -54.3429         155.7508    108.8880    -44.1322
          (    -318.2881    548.6114      0.6662 ) (    -308.0705    548.7782      0.6646 )
    4     1     112.2282     -0.0296     -9.4692         122.1087      0.0028     -9.5204
          2      -3.5975     89.2410      3.2095          -3.5713     99.8026      3.2113
          3     -10.4270     -6.5883    120.8991         -10.4892     -6.5815    131.1098
          (     107.4561     38.5381      0.1082 ) (     117.6737     38.1471      0.1318 )
    5     1    -267.7737    135.7888   -112.4044        -257.8933    135.8213   -112.4557
          2     100.3113   -130.5661   -117.2025         100.3376   -120.0045   -117.2007
          3     -65.5307   -109.5502   -266.5421         -65.5928   -109.5433   -256.3313
          (    -221.6273    367.3266      0.7998 ) (    -211.4097    367.7371      0.7982 )
    6     1      11.9928    -11.8786     20.9109          21.8733    -11.8461     20.8597
          2      10.9296   -550.5488    -12.9301          10.9558   -539.9872    -12.9282
          3     -19.0147     -9.4418   -547.3412         -19.0769     -9.4349   -537.1304
          (    -361.9657    572.2403      0.9210 ) (    -351.7481    571.7065      0.9211 )
    7     1    -268.0525   -106.0316    -20.6164        -258.1720   -105.9992    -20.6676
          2    -109.1721     -7.1960    114.8281        -109.1459      3.3656    114.8299
          3     -12.9707    126.9339   -304.5762         -13.0329    126.9408   -294.3654
          (    -193.2749    424.3778      0.7186 ) (    -183.0573    424.5737      0.7204 )
    8     1    -446.0800    -48.6639    -64.2403        -436.1995    -48.6315    -64.2915
          2     -73.1117     -7.7297     -5.7556         -73.0854      2.8319     -5.7538
          3     -53.8876      8.6381   -476.7959         -53.9497      8.6450   -466.5851
          (    -310.2019    525.8420      0.5481 ) (    -299.9843    526.3549      0.5484 )
    9     1      83.4509     -8.9635    -23.7399          93.3314     -8.9311    -23.7911
          2     -11.1801    118.2533     16.6997         -11.1539    128.8149     16.7015
          3     -38.5589     28.8785    112.5462         -38.6211     28.8854    122.7570
          (     104.7501     87.6829      0.1647 ) (     114.9678     88.0570      0.1573 )
   10     1    -332.2444      4.5772     45.2866        -322.3639      4.6096     45.2354
          2       9.8254   -340.4714     35.3755           9.8517   -329.9098     35.3774
          3      74.1192     20.9931     -0.3226          74.0571     20.9999      9.8882
          (    -224.3461    357.4751      0.9749 ) (    -214.1285    357.4733      0.9743 )
   11     1    -357.4501     59.2306    161.3479        -347.5696     59.2630    161.2967
          2      66.2462   -397.9139    169.8874          66.2725   -387.3523    169.8892
          3     177.2595    148.6400   -112.2028         177.1973    148.6468   -101.9921
          (    -289.1890    512.9723      0.8564 ) (    -278.9713    512.6985      0.8579 )
   12     1      92.6377      0.9110    -20.2160         102.5182      0.9435    -20.2673
          2       6.6479     89.4885     13.6383           6.6742    100.0501     13.6402
          3      -8.5825     19.7459    145.1816          -8.6447     19.7527    155.3923
          (     109.1026     72.9856      0.5760 ) (     119.3202     72.9747      0.5782 )
   13     1    -346.9409    -20.0429     61.1276        -337.0604    -20.0104     61.0764
          2     -13.9514   -311.8039   -107.3207         -13.9252   -301.2423   -107.3189
          3      61.8488   -104.9948     34.2996          61.7867   -104.9880     44.5104
          (    -208.1484    430.5535      0.9310 ) (    -197.9308    430.8554      0.9281 )
   14     1     113.8349     15.9513    -29.4953         123.7154     15.9837    -29.5465
          2      27.1928     47.8314    -40.0031          27.2191     58.3930    -40.0013
          3     -18.6918    -23.1890     82.1699         -18.7539    -23.1821     92.3806
          (      81.2787    111.4900      0.1596 ) (      91.4963    111.1284      0.1645 )
   15     1      -5.5306   -109.9430     -5.1808           4.3498   -109.9105     -5.2320
          2     -64.2796   -521.4722     -8.5482         -64.2534   -510.9106     -8.5464
          3     -26.9704     -8.7726   -554.3451         -27.0325     -8.7657   -544.1343
          (    -360.4493    569.0262      0.8972 ) (    -350.2317    568.6555      0.8963 )
   16     1      75.8284     49.1241     46.7822          85.7089     49.1565     46.7309
          2       7.2691   -364.9807      1.4974           7.2954   -354.4191      1.4992
          3      44.9654      3.4654   -401.1969          44.9033      3.4722   -390.9862
          (    -230.1164    487.5617      0.8409 ) (    -219.8988    487.2225      0.8394 )
   17     1     144.6268      0.6373    -13.9164         154.5073      0.6697    -13.9676
          2       1.2873     19.5189     -4.5914           1.3136     30.0805     -4.5896
          3      -9.8285    -13.6865     60.4925          -9.8906    -13.6796     70.7032
          (      74.8794    128.7547      0.3286 ) (      85.0970    128.1106      0.3307 )
   18     1    -421.8615     65.3973   -203.0146        -411.9810     65.4297   -203.0658
          2      40.1151   -403.7904   -167.7393          40.1414   -393.2287   -167.7375
          3    -193.2924   -162.7413   -145.8428        -193.3545   -162.7345   -135.6320
          (    -323.8315    563.0550      0.7263 ) (    -313.6139    563.2636      0.7252 )
   19     1      78.8607      4.9379     -4.9637          88.7412      4.9704     -5.0149
          2       1.4737    100.8188      9.1300           1.5000    111.3804      9.1319
          3     -14.2676      8.5449     53.7785         -14.3298      8.5517     63.9893
          (      77.8193     53.7018     -0.2403 ) (      88.0370     54.1053     -0.2237 )
   20     1    -434.6214    130.7151   -153.0282        -424.7409    130.7475   -153.0794
          2      87.3634   -266.2280   -169.3443          87.3896   -255.6663   -169.3424
          3    -111.3193   -173.7225   -270.4284        -111.3815   -173.7157   -260.2176
          (    -323.7592    483.7848      0.6977 ) (    -313.5416    484.2345      0.6958 )
   21     1    -305.0469     60.8677     -6.2578        -295.1664     60.9002     -6.3090
          2      99.7099    -19.0365    -40.5604          99.7361     -8.4749    -40.5586
          3     -10.5681    -50.1084   -351.1814         -10.6302    -50.1015   -340.9706
          (    -225.0883    365.2715      0.8263 ) (    -214.8706    365.5764      0.8282 )
   22     1     141.2011     20.8057     25.8252         151.0816     20.8382     25.7740
          2      14.0677     83.6150     21.8010          14.0939     94.1766     21.8028
          3      14.4963     24.4791    146.4112          14.4342     24.4860    156.6220
          (     123.7424     99.2044      0.0056 ) (     133.9601     98.7833      0.0101 )
   23     1    -424.5808   -178.9505    -36.3585        -414.7003   -178.9180    -36.4098
          2    -152.9579    -76.0413    100.5190        -152.9317    -65.4797    100.5208
          3      -4.7670     86.1451   -424.6841          -4.8292     86.1519   -414.4734
          (    -308.4354    506.3431      0.7826 ) (    -298.2178    506.7267      0.7824 )
   24     1    -295.3449    -89.0284   -151.4380        -285.4644    -88.9960   -151.4892
          2     -77.8774   -217.9766    139.7454         -77.8511   -207.4149    139.7472
          3    -151.9553    143.3964   -166.0804        -152.0174    143.4033   -155.8697
          (    -226.4673    435.3836      0.6590 ) (    -216.2497    435.7127      0.6570 )
   25     1     554.6784     -2.5331     -3.2748         564.5589     -2.5006     -3.3260
          2      -4.1111    557.4106     -2.9568          -4.0848    567.9722     -2.9549
          3      -3.5803     -3.4146    536.4945          -3.6424     -3.4078    546.7053
          (     549.5278     24.4312     -0.5108 ) (     559.7455     24.5939     -0.4947 )
   26     1     549.6197      1.1975      1.3957         559.5002      1.2299      1.3445
          2       0.3354    539.5963     -2.0231           0.3616    550.1579     -2.0213
          3       1.0086     -3.2168    546.1382           0.9464     -3.2100    556.3489
          (     545.1181     11.4330     -0.4407 ) (     555.3357     10.7979     -0.4788 )
   27     1     563.0911      7.8464    -14.3500         572.9716      7.8789    -14.4012
          2       4.8878    546.8298     -3.5675           4.9141    557.3914     -3.5657
          3      -9.3600     -2.5979    563.5385          -9.4221     -2.5910    573.7492
          (     557.8198     32.1130      0.5219 ) (     568.0374     31.8072      0.5392 )
   28     1     298.9109      1.0447     -3.0608         308.7914      1.0771     -3.1121
          2      -0.3161    299.9612      1.7157          -0.2899    310.5228      1.7176
          3      -2.9848     -1.0115    291.8187          -3.0469     -1.0047    302.0295
          (     296.8970      9.5421     -0.9074 ) (     307.1146      9.8193     -0.8499 )
   29     1   -1338.5350     14.4674    -12.6031       -1328.6546     14.4999    -12.6543
          2       5.1879  -1392.9931    -21.4533           5.2141  -1382.4315    -21.4515
          3     -23.1550    -13.5093  -1362.6863         -23.2171    -13.5024  -1352.4756
          (   -1364.7381     76.3113      0.1475 ) (   -1354.5205     75.8702      0.1538 )
   30     1   -1368.2504      0.0366     -3.6530       -1358.3699      0.0690     -3.7042
          2      -9.6111  -1376.6339     12.3289          -9.5848  -1366.0723     12.3307
          3      -5.4678     22.9383  -1380.8346          -5.5300     22.9452  -1370.6238
          (   -1375.2396     39.4242     -0.2348 ) (   -1365.0220     39.3564     -0.2189 )
   31     1     962.9430      8.5388     -2.4032         972.8235      8.5712     -2.4544
          2       7.8946    940.4050     -3.8223           7.9209    950.9666     -3.8205
          3      -6.1105     -6.2081    973.7314          -6.1727     -6.2012    983.9422
          (     959.0265     39.4439     -0.2913 ) (     969.2441     39.1748     -0.2726 )
   32     1     253.9763     11.8119    -54.4817         263.8568     11.8444    -54.5329
          2       8.0284    265.2385    -21.8931           8.0546    275.8001    -21.8913
          3     -43.3416    -25.0441    275.7790         -43.4038    -25.0373    285.9898
          (     264.9979    111.3933      0.2375 ) (     275.2156    111.6232      0.2307 )
   33     1     272.0785    -11.3506     -4.0065         281.9590    -11.3181     -4.0577
          2     -18.9001    272.2646     19.6660         -18.8738    282.8263     19.6678
          3      -0.8234     20.8316    318.0280          -0.8855     20.8385    328.2388
          (     287.4571     72.5908      0.2535 ) (     297.6747     72.5339      0.2603 )
   34     1    5368.3152    -11.7877    -37.3874        5378.1956    -11.7552    -37.4386
          2     -15.9309   5344.2367     -6.2435         -15.9046   5354.7983     -6.2416
          3     -18.5489    -47.8354   5433.6584         -18.6111    -47.8285   5443.8691
          (    5382.0701    122.9460      0.2314 ) (    5392.2877    122.8005      0.2359 )
   35     1    5452.4436     35.1797    -32.7672        5462.3241     35.2122    -32.8184
          2      70.9745   5520.3209      5.2198          71.0008   5530.8825      5.2216
          3     -26.2621      3.0556   5669.5595         -26.3242      3.0624   5679.7702
          (    5547.4413    253.3063     -0.0126 ) (    5557.6590    253.5280     -0.0152 )
   36     1    5766.3337     84.2365    -45.1004        5776.2142     84.2690    -45.1516
          2      57.5738   5297.6085     14.4491          57.6001   5308.1701     14.4509
          3     -61.1960     -2.2249   5617.0165         -61.2582     -2.2180   5627.2273
          (    5560.3196    505.5829     -0.2492 ) (    5570.5372    505.0040     -0.2491 )
   37     1    5553.9677   -120.5808   -159.4991        5563.8482   -120.5483   -159.5503
          2     -25.3745   5444.0330    -51.2523         -25.3483   5454.5947    -51.2505
          3    -132.0210      8.8337   5493.9150        -132.0832      8.8405   5504.1258
          (    5497.3052    344.3806      0.2017 ) (    5507.5229    344.2742      0.2000 )
   38     1    5385.2447     68.5465    -36.7670        5395.1252     68.5789    -36.8182
          2      87.9017   5613.6659     -6.2470          87.9280   5624.2275     -6.2452
          3     -75.6394    -24.9197   5668.6814         -75.7015    -24.9129   5678.8922
          (    5555.8640    340.4065     -0.5704 ) (    5566.0816    340.7802     -0.5719 )
   39     1    5433.4712     35.3220    -44.1254        5443.3517     35.3544    -44.1766
          2      25.1761   5531.2015     -6.8627          25.2023   5541.7631     -6.8609
          3     -40.8213    -18.5714   5537.7483         -40.8834    -18.5645   5547.9590
          (    5500.8070    154.5960     -0.3990 ) (    5511.0246    155.0168     -0.4022 )
   40     1    5808.7113    -44.7581    -28.0966        5818.5918    -44.7256    -28.1478
          2     -37.6627   5458.2802      6.6474         -37.6365   5468.8418      6.6492
          3      -6.6355     15.8883   5472.1893          -6.6976     15.8951   5482.4001
          (    5579.7270    364.9017      0.8603 ) (    5589.9446    364.2841      0.8614 )
   41     1    5647.1812    -19.8882    -25.1779        5657.0617    -19.8557    -25.2291
          2      -2.1495   5515.6157      2.8738          -2.1232   5526.1773      2.8757
          3     -15.8356      5.8656   5573.9034         -15.8977      5.8725   5584.1141
          (    5578.9001    138.9598      0.2225 ) (    5589.1177    138.3282      0.2247 )
   42     1    5381.8629     -1.5524      5.4584        5391.7434     -1.5199      5.4072
          2       5.2931   5386.8251     12.9424           5.3194   5397.3867     12.9443
          3      13.6330    -24.5910   5344.4531          13.5709    -24.5842   5354.6639
          (    5371.0470     46.3611     -0.8447 ) (    5381.2647     46.6902     -0.8168 )
   43     1    5440.2138     50.2356    -28.6893        5450.0942     50.2680    -28.7405
          2      91.3249   5616.2848    -48.3918          91.3511   5626.8464    -48.3900
          3     -29.2818    -38.4988   5636.0582         -29.3439    -38.4920   5646.2690
          (    5564.1856    275.0990     -0.2648 ) (    5574.4032    275.5452     -0.2658 )
   44     1    5514.6166     49.6261   -140.6554        5524.4971     49.6586   -140.7067
          2     -17.2613   5499.4581     85.3966         -17.2351   5510.0197     85.3985
          3    -136.4695     47.5150   5514.6458        -136.5317     47.5219   5524.8566
          (    5509.5735    309.4072     -0.0517 ) (    5519.7911    309.4733     -0.0540 )
   45     1    5563.0409     -9.4306     16.3871        5572.9214     -9.3981     16.3359
          2     -19.3868   5579.8455    -22.2970         -19.3605   5590.4071    -22.2951
          3     -25.8757    -22.8635   5653.4885         -25.9378    -22.8567   5663.6993
          (    5598.7916    107.6388      0.4044 ) (    5609.0093    107.7637      0.4014 )
   46     1    5577.5783      4.7042     -2.8429        5587.4587      4.7367     -2.8941
          2      13.9036   5501.7689     14.0125          13.9298   5512.3305     14.0143
          3      22.5745     31.2454   5437.1356          22.5124     31.2522   5447.3463
          (    5505.4942    150.1446     -0.0288 ) (    5515.7119    149.7969     -0.0348 )
   47     1    5446.4653      1.9977    -94.1234        5456.3458      2.0302    -94.1746
          2      -4.9018   5519.7131     24.8633          -4.8756   5530.2747     24.8652
          3     -69.2078     32.5749   5466.5159         -69.2699     32.5818   5476.7266
          (    5477.5648    182.2212     -0.4764 ) (    5487.7824    182.5081     -0.4788 )
   48     1    5611.8332      8.3866    -34.1922        5621.7136      8.4191    -34.2434
          2      22.1430   5518.1867     29.1324          22.1693   5528.7483     29.1342
          3      -0.7250     23.8913   5510.1445          -0.7871     23.8981   5520.3553
          (    5546.7214    132.8427      0.1297 ) (    5556.9391    132.4415      0.1255 )
```

The susceptibility's mean is -528.5. For a cell of 1009.1 Å³ that is -0.870×10⁻⁶ by volume, so the sample's own field adds −(8π/3) × (-0.870) = 7.29 ppm. Atom 1's tensor without that term has the diagonal 90.67, 91.07, 81.36, whose mean is 87.70. With the term, and averaged over like atoms, O1 has 94.99 ppm. Like atoms differ by at most 0.00 ppm before they are averaged.

| Site | σ₁₁ | σ₂₂ | σ₃₃ | Isotropic |
| --- | --- | --- | --- | --- |
| O1 | 79.2 | 95.3 | 110.5 | 95.0 |
| O2 | -379.0 | -359.5 | 50.8 | -229.2 |
| O3 | -524.5 | -432.6 | 24.1 | -311.0 |
| O4 | 96.5 | 113.0 | 134.7 | 114.7 |
| O5 | -349.4 | -312.1 | 18.5 | -214.3 |
| O6 | -552.8 | -530.3 | 19.0 | -354.7 |
| O7 | -347.3 | -288.0 | 77.3 | -186.0 |
| O8 | -518.1 | -399.0 | 8.3 | -302.9 |
| O9 | 70.3 | 107.4 | 158.4 | 112.0 |
| O10 | -337.7 | -333.1 | 19.7 | -217.1 |
| O11 | -464.9 | -428.4 | 47.7 | -281.9 |
| O12 | 86.9 | 102.3 | 159.9 | 116.4 |
| O13 | -349.6 | -334.2 | 81.2 | -200.9 |
| O14 | 36.0 | 82.4 | 147.3 | 88.6 |
| O15 | -552.6 | -523.1 | 16.2 | -353.2 |
| O16 | -398.3 | -359.2 | 89.0 | -222.8 |
| O17 | 25.1 | 68.0 | 153.4 | 82.2 |
| O18 | -530.1 | -452.7 | 33.2 | -316.5 |
| O19 | 56.0 | 89.3 | 110.1 | 85.1 |
| O20 | -502.5 | -428.8 | -18.2 | -316.5 |
| O21 | -350.1 | -318.7 | 15.4 | -217.8 |
| O22 | 81.7 | 130.8 | 180.5 | 131.0 |
| O23 | -488.3 | -433.4 | 18.3 | -301.2 |
| O24 | -389.4 | -314.6 | 46.4 | -219.2 |
| Na1 | 542.4 | 560.9 | 567.1 | 556.8 |
| Na2 | 546.1 | 554.2 | 556.9 | 552.4 |
| Na3 | 552.0 | 559.3 | 584.0 | 565.1 |
| P1 | 297.8 | 307.1 | 307.7 | 304.2 |
| V1 | -1393.5 | -1361.4 | -1317.5 | -1357.5 |
| V2 | -1389.1 | -1365.1 | -1349.7 | -1368.0 |
| As1 | 944.9 | 969.8 | 984.2 | 966.3 |
| Nb1 | 220.7 | 263.7 | 332.5 | 272.3 |
| Nb2 | 261.6 | 288.4 | 334.2 | 294.7 |
| Cs1 | 5332.7 | 5379.7 | 5455.6 | 5389.4 |
| Cs2 | 5427.3 | 5556.0 | 5680.9 | 5554.7 |
| Cs3 | 5294.1 | 5609.5 | 5799.2 | 5567.6 |
| Cs4 | 5343.9 | 5481.6 | 5688.3 | 5504.6 |
| Cs5 | 5360.3 | 5628.1 | 5701.1 | 5563.1 |
| Cs6 | 5420.2 | 5528.8 | 5575.2 | 5508.1 |
| Cs7 | 5457.1 | 5482.4 | 5821.5 | 5587.0 |
| Cs8 | 5522.2 | 5575.8 | 5660.6 | 5586.2 |
| Cs9 | 5348.7 | 5391.1 | 5395.3 | 5378.3 |
| Cs10 | 5421.5 | 5595.8 | 5697.0 | 5571.5 |
| Cs11 | 5359.3 | 5522.4 | 5668.9 | 5516.9 |
| Cs12 | 5559.4 | 5591.7 | 5667.2 | 5606.1 |
| Cs13 | 5437.0 | 5514.5 | 5586.9 | 5512.8 |
| Cs14 | 5379.0 | 5514.0 | 5561.6 | 5484.8 |
| Cs15 | 5490.5 | 5548.4 | 5623.1 | 5554.0 |

| Site | Atoms | Isotropic shielding (ppm) | Span (ppm) | Skew |
| --- | --- | --- | --- | --- |
| O1 | 1 | 88.0 ± 7.0 | 41.0 ± 9.6 | -0.53 |
| O2 | 1 | -244.8 ± 15.5 | 380.7 ± 49.0 | +0.89 |
| O3 | 1 | -309.4 ± 1.6 | 539.4 ± 9.2 | +0.68 |
| O4 | 1 | 102.1 ± 12.6 | 19.6 ± 18.7 | +0.32 |
| O5 | 1 | -193.6 ± 20.7 | 324.2 ± 43.7 | +0.75 |
| O6 | 1 | -372.2 ± 17.5 | 521.7 ± 50.1 | +0.92 |
| O7 | 1 | -187.6 ± 1.6 | 419.9 ± 4.7 | +0.65 |
| O8 | 1 | -319.2 ± 16.3 | 532.7 ± 6.3 | +0.68 |
| O9 | 1 | 103.6 ± 8.4 | 82.0 ± 6.2 | +0.18 |
| O10 | 1 | -219.4 ± 2.3 | 340.6 ± 16.8 | +0.93 |
| O11 | 1 | -271.7 ± 10.2 | 513.8 ± 1.1 | +0.77 |
| O12 | 1 | 110.6 ± 5.8 | 46.1 ± 27.0 | -0.04 |
| O13 | 1 | -214.8 ± 14.0 | 377.6 ± 53.2 | +0.82 |
| O14 | 1 | 57.8 ± 30.8 | 88.1 ± 23.2 | +0.95 |
| O15 | 1 | -366.6 ± 13.4 | 499.4 ± 69.3 | +0.91 |
| O16 | 1 | -240.5 ± 17.6 | 383.2 ± 104.1 | +0.91 |
| O17 | 1 | 44.1 ± 38.0 | 47.7 ± 80.5 | +0.34 |
| O18 | 1 | -305.4 ± 11.1 | 523.9 ± 39.5 | +0.75 |
| O19 | 1 | 62.5 ± 22.6 | 71.5 ± 17.4 | +0.94 |
| O20 | 1 | -305.5 ± 11.0 | 426.2 ± 58.1 | +0.88 |
| O21 | 1 | -226.8 ± 9.0 | 367.7 ± 2.1 | +0.90 |
| O22 | 1 | 105.5 ± 25.5 | 92.1 ± 6.7 | +0.78 |
| O23 | 1 | -305.9 ± 4.7 | 519.6 ± 12.9 | +0.69 |
| O24 | 1 | -192.1 ± 27.1 | 373.2 ± 62.6 | +0.85 |
| Na1 | 1 | 557.9 ± 1.1 | 22.4 ± 2.2 | -0.46 |
| Na2 | 1 | 551.5 ± 0.9 | 10.6 ± 0.3 | -0.40 |
| Na3 | 1 | 563.3 ± 1.8 | 28.4 ± 3.6 | +0.52 |
| P1 | 1 | 302.2 ± 2.0 | 15.4 ± 5.6 | -0.58 |
| V1 | 1 | -1363.8 ± 6.4 | 49.0 ± 27.0 | -0.47 |
| V2 | 1 | -1364.7 ± 3.3 | 36.9 ± 2.5 | -0.17 |
| As1 | 1 | 971.7 ± 5.4 | 43.5 ± 4.3 | -0.78 |
| Nb1 | 1 | 271.2 ± 1.1 | 111.5 ± 0.3 | +0.27 |
| Nb2 | 1 | 291.2 ± 3.5 | 104.1 ± 31.6 | +0.59 |
| Cs1 | 1 | 5371.0 ± 18.3 | 113.6 ± 9.3 | +0.54 |
| Cs2 | 1 | 5514.7 ± 40.0 | 281.7 ± 28.2 | -0.59 |
| Cs3 | 1 | 5481.3 ± 86.3 | 341.6 ± 163.6 | -0.16 |
| Cs4 | 1 | 5477.0 ± 27.6 | 265.5 ± 78.9 | -0.04 |
| Cs5 | 1 | 5534.6 ± 28.6 | 379.1 ± 38.3 | -0.72 |
| Cs6 | 1 | 5511.6 ± 3.5 | 89.8 ± 65.2 | +0.49 |
| Cs7 | 1 | 5538.1 ± 48.9 | 277.2 ± 87.2 | +0.79 |
| Cs8 | 1 | 5566.5 ± 19.7 | 109.1 ± 29.4 | +0.84 |
| Cs9 | 1 | 5360.9 ± 17.5 | 72.8 ± 26.2 | +0.67 |
| Cs10 | 1 | 5519.2 ± 52.3 | 352.4 ± 76.9 | -0.37 |
| Cs11 | 1 | 5493.4 ± 23.5 | 270.3 ± 39.3 | -0.25 |
| Cs12 | 1 | 5580.9 ± 25.1 | 88.8 ± 18.9 | -0.39 |
| Cs13 | 1 | 5479.5 ± 33.3 | 145.4 ± 4.5 | -0.48 |
| Cs14 | 1 | 5490.8 ± 6.0 | 129.1 ± 53.5 | -0.11 |
| Cs15 | 1 | 5537.4 ± 16.7 | 119.8 ± 12.8 | -0.08 |

### Cs15Na3Nb2V2AsPO24, polymorph F2, ordering F2-16

Within 0.02 Å its space group is P1, and its cell of 48 atoms has these vectors in Å, which fix x, y and z: a₁ = (8.4368, 0.0000, 0.0000); a₂ = (0.2588, 8.7242, 0.0000); a₃ = (3.8757, 0.0607, 13.7083). Each atom's number in VASP's tables for this cell (a supercell has its own), its site and its fractional coordinates are:

```
  1 O1    0.01099 0.52744 0.32823
  2 O2    0.36821 0.47775 0.70064
  3 O3    0.53661 0.57157 0.10140
  4 O4    0.76070 0.36409 0.34564
  5 O5    0.03546 0.33072 0.75614
  6 O6    0.32034 0.51456 0.98972
  7 O7    0.05913 0.67501 0.72744
  8 O8    0.96520 0.19728 0.00339
  9 O9    0.72825 0.65538 0.34795
 10 O10   0.18233 0.47343 0.55106
 11 O11   0.95672 0.93267 0.90144
 12 O12   0.87296 0.52085 0.19181
 13 O13   0.30799 0.94217 0.46000
 14 O14   0.77556 0.05495 0.56819
 15 O15   0.19790 0.96762 0.00429
 16 O16   0.11142 0.98287 0.31391
 17 O17   0.45472 0.02209 0.68296
 18 O18   0.86556 0.92230 0.10683
 19 O19   0.69416 0.79166 0.67964
 20 O20   0.62603 0.64475 0.90588
 21 O21   0.36759 0.20917 0.32010
 22 O22   0.70679 0.06328 0.77647
 23 O23   0.60953 0.33936 0.95967
 24 O24   0.47075 0.88828 0.24107
 25 Na1   0.69096 0.72280 0.18097
 26 Na2   0.81864 0.79808 0.80940
 27 Na3   0.84163 0.19544 0.87193
 28 P1    0.84287 0.51633 0.30464
 29 V1    0.65791 0.98644 0.67727
 30 V2    0.99660 0.00229 0.00483
 31 As1   0.52136 0.51669 0.98988
 32 Nb1   0.15816 0.48757 0.68425
 33 Nb2   0.31742 0.00356 0.33313
 34 Cs1   0.49371 0.72467 0.54181
 35 Cs2   0.33177 0.22833 0.85995
 36 Cs3   0.66920 0.26643 0.15916
 37 Cs4   0.48660 0.24361 0.51488
 38 Cs5   0.33078 0.76432 0.83114
 39 Cs6   0.37655 0.54150 0.33180
 40 Cs7   0.70488 0.44882 0.72422
 41 Cs8   0.95417 0.54243 0.97079
 42 Cs9   0.00484 0.26921 0.45931
 43 Cs10  0.16487 0.73992 0.15988
 44 Cs11  0.98041 0.74874 0.49645
 45 Cs12  0.15918 0.27580 0.15574
 46 Cs13  0.77080 0.98946 0.32958
 47 Cs14  0.10518 0.01630 0.67261
 48 Cs15  0.55557 0.94310 0.01761
```

| Site | Atoms in the cell | Neighbours (within 1.2 times either atom's nearest, as they are or scaled by covalent radii, with no atom but hydrogen between; a cation among anions lists only those) |
| --- | --- | --- |
| O1 | 1 | 1 P at 1.55 Å; 5 Cs at 2.90–3.27 Å |
| O2 | 1 | 1 Nb at 1.85 Å; 5 Cs at 2.95–3.28 Å |
| O3 | 1 | 1 As at 1.70 Å; 1 Na at 2.38 Å; 5 Cs at 3.05–3.51 Å |
| O4 | 1 | 1 P at 1.55 Å; 4 Cs at 3.04–3.28 Å |
| O5 | 1 | 1 Nb at 1.86 Å; 1 Na at 2.32 Å; 4 Cs at 2.98–3.49 Å |
| O6 | 1 | 1 As at 1.70 Å; 5 Cs at 3.11–3.18 Å |
| O7 | 1 | 1 Nb at 1.85 Å; 1 Na at 2.29 Å; 2 Cs at 3.08–3.17 Å; 2 Cs at 3.53–3.58 Å |
| O8 | 1 | 1 V at 1.72 Å; 1 Na at 2.38 Å; 4 Cs at 2.91–3.23 Å |
| O9 | 1 | 1 P at 1.55 Å; 1 Na at 2.54 Å; 4 Cs at 2.95–3.50 Å |
| O10 | 1 | 1 Nb at 1.86 Å; 4 Cs at 2.90–3.17 Å |
| O11 | 1 | 1 V at 1.72 Å; 2 Na at 2.33–2.54 Å; 4 Cs at 3.24–3.53 Å |
| O12 | 1 | 1 P at 1.56 Å; 1 Na at 2.33 Å; 4 Cs at 2.96–3.12 Å |
| O13 | 1 | 1 Nb at 1.86 Å; 4 Cs at 2.86–3.28 Å |
| O14 | 1 | 1 V at 1.71 Å; 4 Cs at 2.86–3.50 Å |
| O15 | 1 | 1 V at 1.71 Å; 5 Cs at 2.92–3.42 Å |
| O16 | 1 | 1 Nb at 1.85 Å; 5 Cs at 2.82–3.35 Å |
| O17 | 1 | 1 V at 1.71 Å; 5 Cs at 2.99–3.26 Å |
| O18 | 1 | 1 V at 1.72 Å; 1 Na at 2.36 Å; 4 Cs at 3.11–3.38 Å |
| O19 | 1 | 1 V at 1.72 Å; 1 Na at 2.36 Å; 4 Cs at 2.99–3.25 Å |
| O20 | 1 | 1 As at 1.71 Å; 1 Na at 2.28 Å; 4 Cs at 3.03–3.25 Å |
| O21 | 1 | 1 Nb at 1.85 Å; 5 Cs at 2.91–3.33 Å |
| O22 | 1 | 1 V at 1.72 Å; 2 Na at 2.33–2.56 Å; 4 Cs at 3.30–3.48 Å |
| O23 | 1 | 1 As at 1.71 Å; 1 Na at 2.35 Å; 5 Cs at 3.07–3.56 Å |
| O24 | 1 | 1 Nb at 1.85 Å; 1 Na at 2.30 Å; 4 Cs at 3.10–3.40 Å |
| Na1 | 1 | 5 O at 2.30–2.54 Å |
| Na2 | 1 | 5 O at 2.28–2.56 Å |
| Na3 | 1 | 5 O at 2.32–2.54 Å |
| P1 | 1 | 4 O at 1.55–1.56 Å |
| V1 | 1 | 4 O at 1.71–1.72 Å |
| V2 | 1 | 4 O at 1.71–1.72 Å |
| As1 | 1 | 4 O at 1.70–1.71 Å |
| Nb1 | 1 | 4 O at 1.85–1.86 Å |
| Nb2 | 1 | 4 O at 1.85–1.86 Å |
| Cs1 | 1 | 5 O at 2.86–3.26 Å |
| Cs2 | 1 | 8 O at 3.04–3.35 Å |
| Cs3 | 1 | 7 O at 2.91–3.38 Å |
| Cs4 | 1 | 7 O at 3.02–3.28 Å |
| Cs5 | 1 | 8 O at 3.00–3.34 Å |
| Cs6 | 1 | 6 O at 2.91–3.31 Å |
| Cs7 | 1 | 6 O at 2.95–3.44 Å |
| Cs8 | 1 | 9 O at 3.04–3.53 Å |
| Cs9 | 1 | 6 O at 2.86–3.21 Å |
| Cs10 | 1 | 8 O at 2.92–3.40 Å |
| Cs11 | 1 | 8 O at 3.05–3.58 Å |
| Cs12 | 1 | 7 O at 3.12–3.42 Å |
| Cs13 | 1 | 5 O at 2.82–3.28 Å |
| Cs14 | 1 | 7 O at 2.98–3.50 Å |
| Cs15 | 1 | 8 O at 3.03–3.56 Å |

The main mesh makes the crystal repeat after at least 14.2 Å, with 4 k-points. On it r²SCAN-L's least direct gap is 3.95 eV. VASP's susceptibility, in 10⁻⁶ cm³ per mole of cells, and its tensors, in ppm, are:

```
Approximate magnetic susceptibility, vGv (10^-6 cm^3/mole)
     1       -538.581337         -3.370936          2.116904
     2         -2.926888       -549.347925         -1.955233
     3          2.839045         -2.681801       -546.068305

CSA tensor (J. Mason, Solid State Nucl. Magn. Reson. 2, 285 (1993))
  for chemical shielding  (including the isotropic core contribution)
  BDIR labels direction of applied magnetic field (i.e. B0)
  For BDIR==1, B0 along x-axis, etc.
  Induced field listed along cartesian directions for each BDIR
 ------------------------------------------------------------------------------------------
                 EXCLUDING G=0 CONTRIBUTION              INCLUDING G=0 CONTRIBUTION
 ------------------------------------------------------------------------------------------
  ion  BDIR            X           Y           Z                X           Y           Z
          (   iso_shield        span        skew ) (   iso_shield        span        skew )
 ------------------------------------------------------------------------------------------
    1     1      60.8706      3.1188    -11.3662          71.2828      3.1537    -11.3774
          2      -0.8262     90.7470     -7.0059          -0.7934    101.3070     -6.9895
          3     -15.8700     -4.6744     86.6983         -15.9025     -4.6437     97.2124
          (      79.4386     42.5810     -0.4476 ) (      89.9341     42.6905     -0.4499 )
    2     1     -13.6631    -24.9795     60.6748          -3.2509    -24.9446     60.6637
          2      -5.5092   -364.3083      4.8349          -5.4765   -353.7483      4.8514
          3      23.2020      4.5392   -379.6855          23.1695      4.5698   -369.1714
          (    -252.5523    378.0031      0.8767 ) (    -242.0569    377.8981      0.8763 )
    3     1      53.6315      3.6565     10.3210          64.0436      3.6914     10.3098
          2       6.9288     46.7462     -5.0158           6.9615     57.3062     -4.9993
          3      20.8723      1.2866    102.1422          20.8397      1.3172    112.6563
          (      67.5066     64.5490      0.6455 ) (      78.0021     64.5594      0.6448 )
    4     1      92.4356     -0.7406     -6.4650         102.8478     -0.7057     -6.4762
          2      -3.8816     90.3956      3.4639          -3.8489    100.9557      3.4803
          3      -8.4864     -5.2731    102.4886          -8.5189     -5.2424    113.0028
          (      95.1066     19.7019      0.4624 ) (     105.6021     19.7133      0.4647 )
    5     1    -233.4846    105.2802    -58.7674        -223.0724    105.3152    -58.7785
          2     102.0870   -127.3193   -121.3631         102.1198   -116.7593   -121.3467
          3     -40.8421   -120.3526   -245.8340         -40.8746   -120.3219   -235.3198
          (    -202.2126    328.1677      0.7582 ) (    -191.7172    328.1627      0.7590 )
    6     1      53.4852      0.5462     -3.1042          63.8974      0.5811     -3.1154
          2       8.3591     30.8732      2.3405           8.3919     41.4332      2.3570
          3      -9.5664      2.2566     29.5078          -9.5989      2.2873     40.0219
          (      37.9554     29.9985      0.5369 ) (      48.4508     29.9555      0.5305 )
    7     1    -262.9234    -90.8682     -4.5075        -252.5112    -90.8332     -4.5186
          2    -108.5679    -10.3746    113.5766        -108.5351      0.1854    113.5930
          3     -12.1641    123.7053   -307.0599         -12.1966    123.7360   -296.5458
          (    -193.4526    418.0091      0.6436 ) (    -182.9572    418.0363      0.6440 )
    8     1    -480.6048    -49.1627    -45.2493        -470.1926    -49.1278    -45.2605
          2     -69.2290     -6.8636     -3.9751         -69.1962      3.6964     -3.9587
          3     -41.9653     12.1436   -485.1736         -41.9979     12.1743   -474.6595
          (    -324.2140    530.0192      0.6770 ) (    -313.7186    530.1228      0.6770 )
    9     1      73.3060     -9.7295    -21.1137          83.7182     -9.6946    -21.1249
          2     -10.8471    119.3045     17.2997         -10.8144    129.8645     17.3162
          3     -27.9303     26.9405     94.6294         -27.9628     26.9712    105.1435
          (      95.7466     82.6272      0.1854 ) (     106.2421     82.7485      0.1841 )
   10     1    -318.7595     11.4698     58.3840        -308.3473     11.5047     58.3728
          2       8.6846   -342.6604     39.9496           8.7174   -332.1004     39.9660
          3      75.7827     33.7169    -21.8389          75.7502     33.7476    -11.3248
          (    -227.7529    344.1460      0.9166 ) (    -217.2575    344.1137      0.9172 )
   11     1    -335.6343     56.0239    157.1340        -325.2221     56.0589    157.1228
          2      60.8328   -398.3790    169.3975          60.8655   -387.8190    169.4139
          3     169.8446    150.0387   -108.1653         169.8120    150.0694    -97.6512
          (    -280.7262    513.4717      0.7709 ) (    -270.2308    513.4423      0.7713 )
   12     1     101.5652      5.5793    -11.0414         111.9774      5.6143    -11.0526
          2       5.7330     92.9052     17.1718           5.7658    103.4652     17.1882
          3      -9.1267     13.4684    114.4556          -9.1592     13.4991    124.9697
          (     102.9753     44.0383     -0.0839 ) (     113.4708     44.0955     -0.0829 )
   13     1    -313.7409    -17.9125     78.5561        -303.3287    -17.8775     78.5449
          2     -16.3637   -311.3737   -104.8226         -16.3310   -300.8137   -104.8061
          3      87.7188   -119.4205    -43.1981          87.6863   -119.3898    -32.6840
          (    -222.7709    376.9282      0.8445 ) (    -212.2755    376.8897      0.8447 )
   14     1    -466.6367     59.7983   -189.1416        -456.2245     59.8333   -189.1528
          2      45.7520   -438.3478   -177.8273          45.7847   -427.7878   -177.8109
          3    -183.7487   -168.5282   -154.5128        -183.7812   -168.4975   -143.9987
          (    -353.1658    569.4858      0.7756 ) (    -342.6703    569.5286      0.7755 )
   15     1     -63.3913   -104.1094     -6.9673         -52.9791   -104.0744     -6.9784
          2     -63.2048   -521.7132    -11.1217         -63.1720   -511.1531    -11.1052
          3      -9.6232     -8.8725   -540.4488          -9.6557     -8.8418   -529.9346
          (    -375.1844    501.4703      0.9085 ) (    -364.6890    501.3214      0.9086 )
   16     1      -2.5780     46.3635     52.1516           7.8342     46.3984     52.1404
          2       8.4759   -361.1840      0.7800           8.5086   -350.6240      0.7964
          3      46.7439      9.2790   -375.4677          46.7114      9.3097   -364.9536
          (    -246.4099    388.0026      0.9029 ) (    -235.9145    387.9021      0.9027 )
   17     1     -45.0989    -97.3125    -30.5224         -34.6867    -97.2776    -30.5335
          2     -46.1128   -499.4862     -8.7368         -46.0800   -488.9262     -8.7203
          3     -36.5208      3.9533   -560.7028         -36.5533      3.9840   -550.1887
          (    -368.4293    531.7587      0.7958 ) (    -357.9338    531.6504      0.7956 )
   18     1    -383.3464     58.8470   -175.9582        -372.9342     58.8819   -175.9694
          2      40.9465   -403.1286   -170.4278          40.9792   -392.5686   -170.4114
          3    -184.1459   -162.8391   -156.1778        -184.1785   -162.8084   -145.6637
          (    -314.2176    525.3030      0.7379 ) (    -303.7221    525.2915      0.7382 )
   19     1    -455.1172    -41.6316    -24.5491        -444.7050    -41.5966    -24.5602
          2     -75.8711     -0.9975    -11.0968         -75.8383      9.5626    -11.0804
          3     -24.5665     -5.7146   -498.9423         -24.5991     -5.6839   -488.4282
          (    -318.3523    518.5957      0.7588 ) (    -307.8569    518.6637      0.7590 )
   20     1      40.1954      8.7053     -6.4080          50.6076      8.7402     -6.4191
          2       8.5757     54.6306      9.3964           8.6084     65.1906      9.4129
          3      -7.7745     12.5416     53.3788          -7.8070     12.5723     63.8929
          (      49.4016     34.6983     -0.2864 ) (      59.8970     34.8451     -0.2859 )
   21     1    -326.1292     58.4176     -1.8337        -315.7170     58.4526     -1.8449
          2      92.6508    -20.0792    -42.0413          92.6835     -9.5192    -42.0248
          3     -10.7851    -43.0527   -355.9748         -10.8177    -43.0221   -345.4607
          (    -234.0611    364.4502      0.8974 ) (    -223.5656    364.4877      0.8981 )
   22     1    -314.7751     74.1102    170.9413        -304.3629     74.1451    170.9302
          2      76.3524   -369.1183    165.4239          76.3852   -358.5583    165.4403
          3     171.4194    151.7089   -147.8957         171.3868    151.7396   -137.3816
          (    -277.2630    489.4612      0.8224 ) (    -266.7676    489.4353      0.8228 )
   23     1      65.1688    -10.0119     -0.5290          75.5810     -9.9770     -0.5402
          2     -18.5330     95.7110     -3.8203         -18.5003    106.2710     -3.8039
          3      -2.9846     -5.0982     55.5432          -3.0172     -5.0675     66.0573
          (      72.1410     48.0989      0.6761 ) (      82.6365     48.1136      0.6772 )
   24     1    -232.8766    -86.3691   -122.9789        -222.4644    -86.3342   -122.9900
          2     -78.8416   -221.9207    137.6835         -78.8088   -211.3607    137.7000
          3    -123.7524    141.4863   -152.9224        -123.7849    141.5170   -142.4082
          (    -202.5732    373.1236      0.8610 ) (    -192.0778    373.1710      0.8609 )
   25     1     554.8492      0.1287     -0.1037         565.2614      0.1637     -0.1149
          2      -1.4905    555.2847     -2.2133          -1.4578    565.8447     -2.1968
          3      -0.0113     -2.7162    537.7268          -0.0438     -2.6855    548.2410
          (     549.2869     18.6219     -0.8344 ) (     559.7824     18.5915     -0.8325 )
   26     1     559.2914      7.7323    -13.5734         569.7036      7.7673    -13.5846
          2       4.3765    544.0936     -3.2658           4.4092    554.6536     -3.2494
          3     -10.5273     -4.0631    554.3963         -10.5598     -4.0324    564.9104
          (     552.5938     29.0547      0.7947 ) (     563.0892     29.0368      0.7948 )
   27     1     558.5365      7.1772    -13.7542         568.9487      7.2121    -13.7653
          2       3.9051    545.5775     -3.1950           3.9378    556.1375     -3.1786
          3      -9.2209     -2.3161    558.3512          -9.2534     -2.2854    568.8653
          (     554.1550     28.0232      0.6671 ) (     564.6505     28.0258      0.6657 )
   28     1     296.4463     -0.8229     -3.9133         306.8585     -0.7880     -3.9245
          2      -0.5377    299.6748      2.2715          -0.5050    310.2349      2.2879
          3      -4.7012      0.9471    287.2607          -4.7338      0.9778    297.7748
          (     294.4606     14.9885     -0.6083 ) (     304.9561     15.0317     -0.6038 )
   29     1   -1368.0136      5.1267     18.4581       -1357.6014      5.1616     18.4470
          2       5.8627  -1389.7999      6.2646           5.8954  -1379.2399      6.2811
          3      25.4538     13.3810  -1342.9478          25.4213     13.4117  -1332.4337
          (   -1366.9204     63.7116      0.6516 ) (   -1356.4250     63.6526      0.6541 )
   30     1   -1369.0003     10.6226      5.6092       -1358.5881     10.6575      5.5981
          2      11.2502  -1389.1929    -17.1084          11.2830  -1378.6328    -17.0919
          3      -0.3401    -11.1438  -1363.6571          -0.3726    -11.1131  -1353.1430
          (   -1373.9501     42.5731     -0.6000 ) (   -1363.4546     42.5516     -0.5960 )
   31     1     989.1135     -5.4803      4.8131         999.5257     -5.4453      4.8019
          2      -7.3670    949.1981     13.8327          -7.3343    959.7581     13.8491
          3       7.3323     17.4071    950.8649           7.2998     17.4378    961.3791
          (     963.0588     57.5091     -0.1364 ) (     973.5543     57.3871     -0.1400 )
   32     1     234.0486     13.9705    -35.1741         244.4608     14.0054    -35.1853
          2      10.5601    276.1500    -23.5156          10.5928    286.7100    -23.4992
          3     -32.3200    -36.8454    280.3934         -32.3525    -36.8147    290.9075
          (     263.5307    105.3563      0.2970 ) (     274.0261    105.4545      0.2954 )
   33     1     257.5441    -25.4376    -16.9733         267.9563    -25.4026    -16.9845
          2     -26.7178    288.4086     20.1934         -26.6851    298.9687     20.2098
          3     -40.4004     33.8697    309.5431         -40.4329     33.9004    320.0573
          (     285.1653    105.0796      0.4132 ) (     295.6607    105.1548      0.4126 )
   34     1    5330.4568     26.4365    -35.4437        5340.8690     26.4715    -35.4549
          2      -0.3954   5354.6164     -5.6807          -0.3627   5365.1764     -5.6642
          3     -65.1706   -107.4318   5418.0017         -65.2032   -107.4011   5428.5158
          (    5367.6916    166.5022      0.6620 ) (    5378.1871    166.5477      0.6618 )
   35     1    5366.9704     81.4321    -33.2883        5377.3826     81.4671    -33.2994
          2      98.4939   5605.4923    -35.5475          98.5267   5616.0523    -35.5311
          3      -2.8157     62.0660   5568.8815          -2.8482     62.0966   5579.3956
          (    5513.7814    301.4295     -0.5607 ) (    5524.2768    301.5954     -0.5606 )
   36     1    5452.4605      9.7649     63.9791        5462.8726      9.7999     63.9680
          2      -2.3040   5270.5422     15.9835          -2.2713   5281.1022     15.9999
          3      68.5988     13.6420   5460.9209          68.5662     13.6727   5471.4351
          (    5394.6412    254.4354      0.0462 ) (    5405.1366    254.3283      0.0464 )
   37     1    5507.4389    -57.4058    -97.4279        5517.8510    -57.3709    -97.4390
          2      48.9843   5564.2499     64.4323          49.0171   5574.8099     64.4487
          3     -68.2041     87.7279   5549.7502         -68.2366     87.7586   5560.2643
          (    5540.4796    232.4935      0.0705 ) (    5550.9751    232.5937      0.0701 )
   38     1    5326.8554     95.5651    -27.6850        5337.2676     95.6000    -27.6962
          2     120.9132   5509.4167   -129.2432         120.9460   5519.9767   -129.2268
          3     -13.5788   -101.0037   5512.8139         -13.6113   -100.9730   5523.3280
          (    5449.6953    380.7000      0.1997 ) (    5460.1908    380.8014      0.1994 )
   39     1    5501.9504     30.4595    -11.3013        5512.3626     30.4944    -11.3125
          2      29.7076   5544.1879     -6.2638          29.7404   5554.7479     -6.2474
          3     -23.3802    -13.3205   5497.4779         -23.4127    -13.2898   5507.9920
          (    5514.5387     85.4590      0.4798 ) (    5525.0342     85.5896      0.4780 )
   40     1    5612.4989    -30.3750     13.9949        5622.9111    -30.3401     13.9838
          2     -36.5382   5452.6286      9.0779         -36.5055   5463.1886      9.0943
          3     -10.0648     18.8479   5438.6678         -10.0973     18.8786   5449.1819
          (    5501.2651    191.4702      0.6963 ) (    5511.7606    191.3596      0.6957 )
   41     1    5628.4483     -9.1241     -5.7636        5638.8605     -9.0891     -5.7747
          2     -13.0817   5544.3319     -8.7211         -13.0490   5554.8920     -8.7046
          3       6.8501     -5.7199   5551.2593           6.8176     -5.6892   5561.7734
          (    5574.6798     91.0804      0.6388 ) (    5585.1753     90.9144      0.6395 )
   42     1    5363.5900     -9.6919      2.7290        5374.0021     -9.6570      2.7178
          2      -4.3281   5414.5391      6.7189          -4.2953   5425.0991      6.7353
          3       7.4163    -21.1693   5301.5935           7.3838    -21.1386   5312.1076
          (    5359.9075    115.2333     -0.0781 ) (    5370.4030    115.2580     -0.0762 )
   43     1    5298.6854     26.2671     -9.7582        5309.0976     26.3020     -9.7693
          2      46.0798   5552.9916     51.0697          46.1125   5563.5517     51.0861
          3       4.0338      7.9653   5528.7350           4.0013      7.9960   5539.2492
          (    5460.1374    282.3455     -0.5425 ) (    5470.6328    282.5114     -0.5424 )
   44     1    5635.4486     99.4738     15.6233        5645.8608     99.5087     15.6122
          2      26.7808   5547.4222     90.6396          26.8136   5557.9823     90.6561
          3     -11.9448     59.8372   5562.5212         -11.9773     59.8679   5573.0353
          (    5581.7973    216.3150     -0.2070 ) (    5592.2928    216.3205     -0.2070 )
   45     1    5522.2354    -12.9764      8.1928        5532.6476    -12.9415      8.1816
          2     -10.2665   5583.5397    -43.7822         -10.2337   5594.0997    -43.7658
          3     -54.9119    -39.0629   5590.6896         -54.9444    -39.0322   5601.2038
          (    5565.4882    123.1905      0.1208 ) (    5575.9837    123.2498      0.1204 )
   46     1    5510.3999     20.8573    -11.0240        5520.8121     20.8922    -11.0352
          2      21.4318   5492.7828     17.7061          21.4646   5503.3429     17.7226
          3       8.4666     26.7363   5390.2738           8.4341     26.7669   5400.7879
          (    5464.4855    140.0831     -0.3869 ) (    5474.9810    140.0739     -0.3868 )
   47     1    5460.5524     -8.6352    -35.3070        5470.9646     -8.6003    -35.3181
          2       7.5073   5515.7732     23.8896           7.5400   5526.3332     23.9060
          3     -48.9427     27.4652   5442.6552         -48.9753     27.4959   5453.1694
          (    5472.9936    122.4443     -0.3331 ) (    5483.4891    122.5475     -0.3328 )
   48     1    5515.6100    -15.4862      8.1203        5526.0222    -15.4513      8.1091
          2      27.7936   5538.7235     34.1338          27.8263   5549.2835     34.1503
          3      13.6728     20.7881   5466.0306          13.6402     20.8188   5476.5447
          (    5506.7880     94.8311     -0.2365 ) (    5517.2835     94.8909     -0.2334 )
```

The susceptibility's mean is -544.7. For a cell of 1009.0 Å³ that is -0.896×10⁻⁶ by volume, so the sample's own field adds −(8π/3) × (-0.896) = 7.51 ppm. Atom 1's tensor without that term has the diagonal 60.87, 90.75, 86.70, whose mean is 79.44. With the term, and averaged over like atoms, O1 has 86.95 ppm. Like atoms differ by at most 0.00 ppm before they are averaged.

| Site | σ₁₁ | σ₂₂ | σ₃₃ | Isotropic |
| --- | --- | --- | --- | --- |
| O1 | 62.4 | 93.4 | 105.1 | 86.9 |
| O2 | -378.8 | -355.4 | -0.9 | -245.0 |
| O3 | 49.7 | 61.2 | 114.2 | 75.0 |
| O4 | 94.3 | 99.5 | 114.0 | 102.6 |
| O5 | -317.3 | -277.7 | 10.9 | -194.7 |
| O6 | 33.1 | 40.2 | 63.1 | 45.5 |
| O7 | -350.1 | -275.7 | 67.9 | -185.9 |
| O8 | -522.0 | -436.3 | 8.2 | -316.7 |
| O9 | 64.4 | 98.2 | 147.2 | 103.3 |
| O10 | -339.7 | -325.4 | 4.4 | -220.2 |
| O11 | -463.9 | -405.2 | 49.5 | -273.2 |
| O12 | 87.8 | 111.7 | 131.9 | 110.5 |
| O13 | -350.6 | -321.4 | 26.2 | -215.3 |
| O14 | -556.8 | -492.9 | 12.7 | -345.7 |
| O15 | -542.4 | -519.5 | -41.1 | -367.7 |
| O16 | -374.5 | -355.6 | 13.4 | -238.9 |
| O17 | -556.2 | -501.9 | -24.6 | -360.9 |
| O18 | -504.7 | -436.0 | 20.6 | -306.7 |
| O19 | -504.6 | -442.0 | 14.1 | -310.8 |
| O20 | 37.8 | 60.2 | 72.7 | 56.9 |
| O21 | -354.2 | -335.7 | 10.3 | -226.6 |
| O22 | -447.4 | -404.0 | 42.1 | -269.8 |
| O23 | 61.0 | 68.8 | 109.1 | 79.7 |
| O24 | -328.1 | -302.1 | 45.1 | -195.1 |
| Na1 | 544.9 | 562.0 | 563.5 | 556.8 |
| Na2 | 549.4 | 552.4 | 578.5 | 560.1 |
| Na3 | 550.7 | 555.4 | 578.8 | 561.7 |
| P1 | 292.9 | 305.0 | 308.0 | 302.0 |
| V1 | -1384.3 | -1373.3 | -1320.7 | -1359.4 |
| V2 | -1391.9 | -1358.0 | -1349.4 | -1366.4 |
| As1 | 940.5 | 973.3 | 997.9 | 970.6 |
| Nb1 | 223.5 | 260.7 | 329.0 | 271.0 |
| Nb2 | 247.3 | 278.2 | 352.5 | 292.7 |
| Cs1 | 5310.3 | 5338.5 | 5476.8 | 5375.2 |
| Cs2 | 5342.3 | 5577.6 | 5643.9 | 5521.3 |
| Cs3 | 5277.0 | 5398.2 | 5531.3 | 5402.2 |
| Cs4 | 5434.4 | 5542.6 | 5667.0 | 5548.0 |
| Cs5 | 5279.5 | 5431.9 | 5660.3 | 5457.2 |
| Cs6 | 5486.1 | 5508.4 | 5571.7 | 5522.0 |
| Cs7 | 5435.3 | 5464.4 | 5626.6 | 5508.8 |
| Cs8 | 5546.4 | 5562.8 | 5637.3 | 5582.2 |
| Cs9 | 5308.3 | 5370.3 | 5423.6 | 5367.4 |
| Cs10 | 5300.8 | 5518.7 | 5583.4 | 5467.6 |
| Cs11 | 5473.7 | 5604.2 | 5690.0 | 5589.3 |
| Cs12 | 5513.8 | 5568.1 | 5637.1 | 5573.0 |
| Cs13 | 5392.9 | 5490.1 | 5533.0 | 5472.0 |
| Cs14 | 5412.4 | 5494.1 | 5535.0 | 5480.5 |
| Cs15 | 5463.2 | 5521.7 | 5558.1 | 5514.3 |

| Site | Atoms | Isotropic shielding (ppm) | Span (ppm) | Skew |
| --- | --- | --- | --- | --- |
| O1 | 1 | 86.9 | 42.7 | -0.45 |
| O2 | 1 | -245.0 | 377.9 | +0.88 |
| O3 | 1 | 75.0 | 64.6 | +0.64 |
| O4 | 1 | 102.6 | 19.7 | +0.47 |
| O5 | 1 | -194.7 | 328.2 | +0.76 |
| O6 | 1 | 45.5 | 30.0 | +0.53 |
| O7 | 1 | -185.9 | 418.0 | +0.64 |
| O8 | 1 | -316.7 | 530.1 | +0.68 |
| O9 | 1 | 103.3 | 82.8 | +0.18 |
| O10 | 1 | -220.2 | 344.1 | +0.92 |
| O11 | 1 | -273.2 | 513.4 | +0.77 |
| O12 | 1 | 110.5 | 44.1 | -0.08 |
| O13 | 1 | -215.3 | 376.9 | +0.84 |
| O14 | 1 | -345.7 | 569.5 | +0.78 |
| O15 | 1 | -367.7 | 501.3 | +0.91 |
| O16 | 1 | -238.9 | 387.9 | +0.90 |
| O17 | 1 | -360.9 | 531.6 | +0.80 |
| O18 | 1 | -306.7 | 525.3 | +0.74 |
| O19 | 1 | -310.8 | 518.7 | +0.76 |
| O20 | 1 | 56.9 | 34.9 | -0.29 |
| O21 | 1 | -226.6 | 364.5 | +0.90 |
| O22 | 1 | -269.8 | 489.4 | +0.82 |
| O23 | 1 | 79.7 | 48.1 | +0.68 |
| O24 | 1 | -195.1 | 373.2 | +0.86 |
| Na1 | 1 | 556.8 | 18.6 | -0.83 |
| Na2 | 1 | 560.1 | 29.1 | +0.79 |
| Na3 | 1 | 561.7 | 28.1 | +0.66 |
| P1 | 1 | 302.0 | 15.0 | -0.61 |
| V1 | 1 | -1359.4 | 63.7 | +0.65 |
| V2 | 1 | -1366.4 | 42.5 | -0.60 |
| As1 | 1 | 970.6 | 57.4 | -0.14 |
| Nb1 | 1 | 271.0 | 105.5 | +0.30 |
| Nb2 | 1 | 292.7 | 105.2 | +0.41 |
| Cs1 | 1 | 5375.2 | 166.6 | +0.66 |
| Cs2 | 1 | 5521.3 | 301.6 | -0.56 |
| Cs3 | 1 | 5402.2 | 254.3 | +0.05 |
| Cs4 | 1 | 5548.0 | 232.6 | +0.07 |
| Cs5 | 1 | 5457.2 | 380.8 | +0.20 |
| Cs6 | 1 | 5522.0 | 85.6 | +0.48 |
| Cs7 | 1 | 5508.8 | 191.4 | +0.70 |
| Cs8 | 1 | 5582.2 | 90.9 | +0.64 |
| Cs9 | 1 | 5367.4 | 115.3 | -0.08 |
| Cs10 | 1 | 5467.6 | 282.5 | -0.54 |
| Cs11 | 1 | 5589.3 | 216.3 | -0.21 |
| Cs12 | 1 | 5573.0 | 123.2 | +0.12 |
| Cs13 | 1 | 5472.0 | 140.1 | -0.39 |
| Cs14 | 1 | 5480.5 | 122.6 | -0.33 |
| Cs15 | 1 | 5514.3 | 94.9 | -0.23 |

### Cs3NbO4, a competing phase

Within 0.02 Å its space group is Pnma, and its cell of 32 atoms has these vectors in Å, which fix x, y and z: a₁ = (8.6789, 0.0000, 0.0000); a₂ = (0.0000, 9.3144, 0.0000); a₃ = (0.0000, 0.0000, 9.5610). Each atom's number in VASP's tables for this cell (a supercell has its own), its site and its fractional coordinates are:

```
  1 O1    0.32485 0.41579 0.54593
  2 O1    0.82485 0.08421 0.95407
  3 O1    0.67515 0.91579 0.45407
  4 O1    0.17515 0.58421 0.04593
  5 O1    0.67515 0.58421 0.45407
  6 O1    0.17515 0.91579 0.04593
  7 O1    0.32485 0.08421 0.54593
  8 O1    0.82485 0.41579 0.95407
  9 O2    0.23137 0.25000 0.28974
 10 O2    0.73137 0.25000 0.21026
 11 O2    0.76863 0.75000 0.71026
 12 O2    0.26863 0.75000 0.78974
 13 O3    0.02485 0.25000 0.54389
 14 O3    0.52485 0.25000 0.95611
 15 O3    0.97515 0.75000 0.45611
 16 O3    0.47515 0.75000 0.04389
 17 Nb1   0.22871 0.25000 0.48447
 18 Nb1   0.72871 0.25000 0.01553
 19 Nb1   0.77129 0.75000 0.51553
 20 Nb1   0.27129 0.75000 0.98447
 21 Cs1   0.18448 0.25000 0.98915
 22 Cs1   0.68448 0.25000 0.51085
 23 Cs1   0.81552 0.75000 0.01085
 24 Cs1   0.31552 0.75000 0.48915
 25 Cs2   0.02954 0.98054 0.72608
 26 Cs2   0.52954 0.51946 0.77392
 27 Cs2   0.97046 0.48054 0.27392
 28 Cs2   0.47046 0.01946 0.22608
 29 Cs2   0.97046 0.01946 0.27392
 30 Cs2   0.47046 0.48054 0.22608
 31 Cs2   0.02954 0.51946 0.72608
 32 Cs2   0.52954 0.98054 0.77392
```

| Site | Atoms in the cell | Neighbours (within 1.2 times either atom's nearest, as they are or scaled by covalent radii, with no atom but hydrogen between; a cation among anions lists only those) |
| --- | --- | --- |
| O1 | 8 | 1 Nb at 1.85 Å; 4 Cs at 2.97–3.36 Å |
| O2 | 4 | 1 Nb at 1.86 Å; 5 Cs at 2.90–3.12 Å |
| O3 | 4 | 1 Nb at 1.86 Å; 5 Cs at 2.97–3.39 Å |
| Nb1 | 4 | 4 O at 1.85–1.86 Å |
| Cs1 | 4 | 4 O at 2.90–3.16 Å |
| Cs2 | 8 | 7 O at 2.97–3.39 Å |

The main mesh makes the crystal repeat after at least 18.6 Å, with 12 k-points. On it r²SCAN-L's least direct gap is 4.71 eV. VASP's susceptibility, in 10⁻⁶ cm³ per mole of cells, and its tensors, in ppm, are:

```
Approximate magnetic susceptibility, vGv (10^-6 cm^3/mole)
     1       -385.802159          0.000000          0.000000
     2          0.000000       -386.427668          0.000000
     3          0.000000          0.000000       -377.384845

CSA tensor (J. Mason, Solid State Nucl. Magn. Reson. 2, 285 (1993))
  for chemical shielding  (including the isotropic core contribution)
  BDIR labels direction of applied magnetic field (i.e. B0)
  For BDIR==1, B0 along x-axis, etc.
  Induced field listed along cartesian directions for each BDIR
 ------------------------------------------------------------------------------------------
                 EXCLUDING G=0 CONTRIBUTION              INCLUDING G=0 CONTRIBUTION
 ------------------------------------------------------------------------------------------
  ion  BDIR            X           Y           Z                X           Y           Z
          (   iso_shield        span        skew ) (   iso_shield        span        skew )
 ------------------------------------------------------------------------------------------
    1     1    -288.2517    142.6324     34.3469        -278.2094    142.6324     34.3469
          2     164.4068   -108.6657    122.5452         164.4068    -98.6064    122.5452
          3      34.4536    122.9264   -309.2366          34.4536    122.9264   -299.3157
          (    -235.3847    422.3525      0.7043 ) (    -225.3772    422.3798      0.7045 )
    2     1    -288.2517   -142.6324    -34.3469        -278.2094   -142.6324    -34.3469
          2    -164.4068   -108.6657    122.5452        -164.4068    -98.6064    122.5452
          3     -34.4536    122.9264   -309.2366         -34.4536    122.9264   -299.3157
          (    -235.3847    422.3525      0.7043 ) (    -225.3772    422.3798      0.7045 )
    3     1    -288.2517   -142.6324     34.3469        -278.2094   -142.6324     34.3469
          2    -164.4068   -108.6657   -122.5452        -164.4068    -98.6064   -122.5452
          3      34.4536   -122.9264   -309.2366          34.4536   -122.9264   -299.3157
          (    -235.3847    422.3525      0.7043 ) (    -225.3772    422.3798      0.7045 )
    4     1    -288.2517    142.6324    -34.3469        -278.2094    142.6324    -34.3469
          2     164.4068   -108.6657   -122.5452         164.4068    -98.6064   -122.5452
          3     -34.4536   -122.9264   -309.2366         -34.4536   -122.9264   -299.3157
          (    -235.3847    422.3525      0.7043 ) (    -225.3772    422.3798      0.7045 )
    5     1    -288.2517    142.6324     34.3469        -278.2094    142.6324     34.3469
          2     164.4068   -108.6657    122.5452         164.4068    -98.6064    122.5452
          3      34.4536    122.9264   -309.2366          34.4536    122.9264   -299.3157
          (    -235.3847    422.3525      0.7043 ) (    -225.3772    422.3798      0.7045 )
    6     1    -288.2517   -142.6324    -34.3469        -278.2094   -142.6324    -34.3469
          2    -164.4068   -108.6657    122.5452        -164.4068    -98.6064    122.5452
          3     -34.4536    122.9264   -309.2366         -34.4536    122.9264   -299.3157
          (    -235.3847    422.3525      0.7043 ) (    -225.3772    422.3798      0.7045 )
    7     1    -288.2517   -142.6324     34.3469        -278.2094   -142.6324     34.3469
          2    -164.4068   -108.6657   -122.5452        -164.4068    -98.6064   -122.5452
          3      34.4536   -122.9264   -309.2366          34.4536   -122.9264   -299.3157
          (    -235.3847    422.3525      0.7043 ) (    -225.3772    422.3798      0.7045 )
    8     1    -288.2517    142.6324    -34.3469        -278.2094    142.6324    -34.3469
          2     164.4068   -108.6657   -122.5452         164.4068    -98.6064   -122.5452
          3     -34.4536   -122.9264   -309.2366         -34.4536   -122.9264   -299.3157
          (    -235.3847    422.3525      0.7043 ) (    -225.3772    422.3798      0.7045 )
    9     1    -304.9667     -0.0000     26.8514        -294.9244     -0.0000     26.8514
          2       0.0000   -362.5446      0.0000           0.0000   -352.4853      0.0000
          3     -17.5038     -0.0000    -36.3935         -17.5038     -0.0000    -26.4726
          (    -234.6349    326.2325      0.6475 ) (    -224.6275    326.0941      0.6475 )
   10     1    -304.9667     -0.0000    -26.8514        -294.9244     -0.0000    -26.8514
          2      -0.0000   -362.5446      0.0000          -0.0000   -352.4853      0.0000
          3      17.5038      0.0000    -36.3935          17.5038      0.0000    -26.4726
          (    -234.6349    326.2325      0.6475 ) (    -224.6275    326.0941      0.6475 )
   11     1    -304.9667     -0.0000     26.8514        -294.9244     -0.0000     26.8514
          2       0.0000   -362.5446      0.0000           0.0000   -352.4853      0.0000
          3     -17.5038      0.0000    -36.3935         -17.5038      0.0000    -26.4726
          (    -234.6349    326.2325      0.6475 ) (    -224.6275    326.0941      0.6475 )
   12     1    -304.9667     -0.0000    -26.8514        -294.9244     -0.0000    -26.8514
          2       0.0000   -362.5446      0.0000           0.0000   -352.4853      0.0000
          3      17.5038      0.0000    -36.3935          17.5038      0.0000    -26.4726
          (    -234.6349    326.2325      0.6475 ) (    -224.6275    326.0941      0.6475 )
   13     1     -41.6506      0.0000    -94.9342         -31.6083      0.0000    -94.9342
          2       0.0000   -376.7057      0.0000           0.0000   -366.6464      0.0000
          3     -55.5506      0.0000   -319.0453         -55.5506      0.0000   -309.1244
          (    -245.8005    354.1499      0.7822 ) (    -235.7930    354.1256      0.7829 )
   14     1     -41.6506      0.0000     94.9342         -31.6083      0.0000     94.9342
          2       0.0000   -376.7057     -0.0000           0.0000   -366.6464     -0.0000
          3      55.5506     -0.0000   -319.0453          55.5506     -0.0000   -309.1244
          (    -245.8005    354.1499      0.7822 ) (    -235.7930    354.1256      0.7829 )
   15     1     -41.6506      0.0000    -94.9342         -31.6083      0.0000    -94.9342
          2       0.0000   -376.7057      0.0000           0.0000   -366.6464      0.0000
          3     -55.5506     -0.0000   -319.0453         -55.5506     -0.0000   -309.1244
          (    -245.8005    354.1499      0.7822 ) (    -235.7930    354.1256      0.7829 )
   16     1     -41.6506      0.0000     94.9342         -31.6083      0.0000     94.9342
          2      -0.0000   -376.7057      0.0000          -0.0000   -366.6464      0.0000
          3      55.5506      0.0000   -319.0453          55.5506      0.0000   -309.1244
          (    -245.8005    354.1499      0.7822 ) (    -235.7930    354.1256      0.7829 )
   17     1     280.5856      0.0000    -13.3305         290.6280      0.0000    -13.3305
          2      -0.0000    333.7801      0.0000          -0.0000    343.8394      0.0000
          3      12.0208      0.0000    232.0737          12.0208      0.0000    241.9945
          (     282.1465    101.7153      0.0458 ) (     292.1540    101.8537      0.0447 )
   18     1     280.5856     -0.0000     13.3305         290.6280     -0.0000     13.3305
          2       0.0000    333.7801     -0.0000           0.0000    343.8394     -0.0000
          3     -12.0208      0.0000    232.0737         -12.0208      0.0000    241.9945
          (     282.1465    101.7153      0.0458 ) (     292.1540    101.8537      0.0447 )
   19     1     280.5856      0.0000    -13.3305         290.6280      0.0000    -13.3305
          2      -0.0000    333.7801      0.0000          -0.0000    343.8394      0.0000
          3      12.0208      0.0000    232.0737          12.0208      0.0000    241.9945
          (     282.1465    101.7153      0.0458 ) (     292.1540    101.8537      0.0447 )
   20     1     280.5856     -0.0000     13.3305         290.6280     -0.0000     13.3305
          2       0.0000    333.7801     -0.0000           0.0000    343.8394     -0.0000
          3     -12.0208      0.0000    232.0737         -12.0208      0.0000    241.9945
          (     282.1465    101.7153      0.0458 ) (     292.1540    101.8537      0.0447 )
   21     1    5593.3240      0.0000    -17.1564        5603.3663      0.0000    -17.1564
          2       0.0000   5509.8898      0.0000           0.0000   5519.9491      0.0000
          3      -8.4991      0.0000   5510.8837          -8.4991      0.0000   5520.8045
          (    5538.0325     86.3401      0.9779 ) (    5548.0400     86.4561      0.9747 )
   22     1    5593.3240      0.0000     17.1564        5603.3663      0.0000     17.1564
          2       0.0000   5509.8898      0.0000           0.0000   5519.9491      0.0000
          3       8.4991      0.0000   5510.8837           8.4991      0.0000   5520.8045
          (    5538.0325     86.3401      0.9779 ) (    5548.0400     86.4561      0.9747 )
   23     1    5593.3240      0.0000    -17.1564        5603.3663      0.0000    -17.1564
          2       0.0000   5509.8898      0.0000           0.0000   5519.9491      0.0000
          3      -8.4991      0.0000   5510.8837          -8.4991      0.0000   5520.8045
          (    5538.0325     86.3401      0.9779 ) (    5548.0400     86.4561      0.9747 )
   24     1    5593.3240     -0.0000     17.1564        5603.3663     -0.0000     17.1564
          2       0.0000   5509.8898      0.0000           0.0000   5519.9491      0.0000
          3       8.4991      0.0000   5510.8837           8.4991      0.0000   5520.8045
          (    5538.0325     86.3401      0.9779 ) (    5548.0400     86.4561      0.9747 )
   25     1    5458.8465    137.0012     11.8081        5468.8888    137.0012     11.8081
          2      66.9123   5514.3522     -8.0341          66.9123   5524.4115     -8.0341
          3      50.4399     34.4134   5473.9029          50.4399     34.4134   5483.8237
          (    5482.3672    221.3306      0.1678 ) (    5492.3747    221.3323      0.1689 )
   26     1    5458.8465   -137.0012    -11.8081        5468.8888   -137.0012    -11.8081
          2     -66.9123   5514.3522     -8.0341         -66.9123   5524.4115     -8.0341
          3     -50.4399     34.4134   5473.9029         -50.4399     34.4134   5483.8237
          (    5482.3672    221.3306      0.1678 ) (    5492.3747    221.3323      0.1689 )
   27     1    5458.8465   -137.0012     11.8081        5468.8888   -137.0012     11.8081
          2     -66.9123   5514.3522      8.0341         -66.9123   5524.4115      8.0341
          3      50.4399    -34.4134   5473.9029          50.4399    -34.4134   5483.8237
          (    5482.3672    221.3306      0.1678 ) (    5492.3747    221.3323      0.1689 )
   28     1    5458.8465    137.0012    -11.8081        5468.8888    137.0012    -11.8081
          2      66.9123   5514.3522      8.0341          66.9123   5524.4115      8.0341
          3     -50.4399    -34.4134   5473.9029         -50.4399    -34.4134   5483.8237
          (    5482.3672    221.3306      0.1678 ) (    5492.3747    221.3323      0.1689 )
   29     1    5458.8465    137.0012     11.8081        5468.8888    137.0012     11.8081
          2      66.9123   5514.3522     -8.0341          66.9123   5524.4115     -8.0341
          3      50.4399     34.4134   5473.9029          50.4399     34.4134   5483.8237
          (    5482.3672    221.3306      0.1678 ) (    5492.3747    221.3323      0.1689 )
   30     1    5458.8465   -137.0012    -11.8081        5468.8888   -137.0012    -11.8081
          2     -66.9123   5514.3522     -8.0341         -66.9123   5524.4115     -8.0341
          3     -50.4399     34.4134   5473.9029         -50.4399     34.4134   5483.8237
          (    5482.3672    221.3306      0.1678 ) (    5492.3747    221.3323      0.1689 )
   31     1    5458.8465   -137.0012     11.8081        5468.8888   -137.0012     11.8081
          2     -66.9123   5514.3522      8.0341         -66.9123   5524.4115      8.0341
          3      50.4399    -34.4134   5473.9029          50.4399    -34.4134   5483.8237
          (    5482.3672    221.3306      0.1678 ) (    5492.3747    221.3323      0.1689 )
   32     1    5458.8465    137.0012    -11.8081        5468.8888    137.0012    -11.8081
          2      66.9123   5514.3522      8.0341          66.9123   5524.4115      8.0341
          3     -50.4399    -34.4134   5473.9029         -50.4399    -34.4134   5483.8237
          (    5482.3672    221.3306      0.1678 ) (    5492.3747    221.3323      0.1689 )
```

The susceptibility's mean is -383.2. For a cell of 772.9 Å³ that is -0.823×10⁻⁶ by volume, so the sample's own field adds −(8π/3) × (-0.823) = 6.90 ppm. Atom 1's tensor without that term has the diagonal -288.25, -108.67, -309.24, whose mean is -235.38. With the term, and averaged over like atoms, O1 has -228.49 ppm. Like atoms differ by at most 0.00 ppm before they are averaged.

| Site | σ₁₁ | σ₂₂ | σ₃₃ | Isotropic |
| --- | --- | --- | --- | --- |
| O1 | -390.1 | -327.7 | 32.3 | -228.5 |
| O2 | -355.6 | -298.1 | -29.5 | -227.7 |
| O3 | -369.8 | -331.3 | -15.6 | -238.9 |
| Nb1 | 238.9 | 287.5 | 340.7 | 289.0 |
| Cs1 | 5515.7 | 5516.8 | 5602.2 | 5544.9 |
| Cs2 | 5384.8 | 5476.8 | 5606.2 | 5489.3 |

The coarser mesh makes the crystal repeat after at least 17.4 Å, with 8 k-points. On it r²SCAN-L's least direct gap is 4.82 eV. VASP's susceptibility, in 10⁻⁶ cm³ per mole of cells, and its tensors, in ppm, are:

```
Approximate magnetic susceptibility, vGv (10^-6 cm^3/mole)
     1       -372.549788         -0.000000          0.000000
     2          0.000000       -379.083668          0.000000
     3          0.000000          0.000000       -366.371449

CSA tensor (J. Mason, Solid State Nucl. Magn. Reson. 2, 285 (1993))
  for chemical shielding  (including the isotropic core contribution)
  BDIR labels direction of applied magnetic field (i.e. B0)
  For BDIR==1, B0 along x-axis, etc.
  Induced field listed along cartesian directions for each BDIR
 ------------------------------------------------------------------------------------------
                 EXCLUDING G=0 CONTRIBUTION              INCLUDING G=0 CONTRIBUTION
 ------------------------------------------------------------------------------------------
  ion  BDIR            X           Y           Z                X           Y           Z
          (   iso_shield        span        skew ) (   iso_shield        span        skew )
 ------------------------------------------------------------------------------------------
    1     1    -288.0272    142.6581     34.3702        -278.2025    142.6581     34.3702
          2     164.4437   -108.7045    123.0450         164.4437    -98.7458    123.0450
          3      34.2924    123.0854   -310.0256          34.2924    123.0854   -300.2829
          (    -235.5858    422.8983      0.7040 ) (    -225.7437    422.9623      0.7043 )
    2     1    -288.0272   -142.6581    -34.3702        -278.2025   -142.6581    -34.3702
          2    -164.4437   -108.7045    123.0450        -164.4437    -98.7458    123.0450
          3     -34.2924    123.0854   -310.0256         -34.2924    123.0854   -300.2829
          (    -235.5858    422.8983      0.7040 ) (    -225.7437    422.9623      0.7043 )
    3     1    -288.0272   -142.6581     34.3702        -278.2025   -142.6581     34.3702
          2    -164.4437   -108.7045   -123.0450        -164.4437    -98.7458   -123.0450
          3      34.2924   -123.0854   -310.0256          34.2924   -123.0854   -300.2829
          (    -235.5858    422.8983      0.7040 ) (    -225.7437    422.9623      0.7043 )
    4     1    -288.0272    142.6581    -34.3702        -278.2025    142.6581    -34.3702
          2     164.4437   -108.7045   -123.0450         164.4437    -98.7458   -123.0450
          3     -34.2924   -123.0854   -310.0256         -34.2924   -123.0854   -300.2829
          (    -235.5858    422.8983      0.7040 ) (    -225.7437    422.9623      0.7043 )
    5     1    -288.0272    142.6581     34.3702        -278.2025    142.6581     34.3702
          2     164.4437   -108.7045    123.0450         164.4437    -98.7458    123.0450
          3      34.2924    123.0854   -310.0256          34.2924    123.0854   -300.2829
          (    -235.5858    422.8983      0.7040 ) (    -225.7437    422.9623      0.7043 )
    6     1    -288.0272   -142.6581    -34.3702        -278.2025   -142.6581    -34.3702
          2    -164.4437   -108.7045    123.0450        -164.4437    -98.7458    123.0450
          3     -34.2924    123.0854   -310.0256         -34.2924    123.0854   -300.2829
          (    -235.5858    422.8983      0.7040 ) (    -225.7437    422.9623      0.7043 )
    7     1    -288.0272   -142.6581     34.3702        -278.2025   -142.6581     34.3702
          2    -164.4437   -108.7045   -123.0450        -164.4437    -98.7458   -123.0450
          3      34.2924   -123.0854   -310.0256          34.2924   -123.0854   -300.2829
          (    -235.5858    422.8983      0.7040 ) (    -225.7437    422.9623      0.7043 )
    8     1    -288.0272    142.6581    -34.3702        -278.2025    142.6581    -34.3702
          2     164.4437   -108.7045   -123.0450         164.4437    -98.7458   -123.0450
          3     -34.2924   -123.0854   -310.0256         -34.2924   -123.0854   -300.2829
          (    -235.5858    422.8983      0.7040 ) (    -225.7437    422.9623      0.7043 )
    9     1    -305.1347     -0.0000     26.8565        -295.3100     -0.0000     26.8565
          2      -0.0000   -362.7667      0.0000          -0.0000   -352.8080      0.0000
          3     -17.4627      0.0000    -36.2231         -17.4627      0.0000    -26.4804
          (    -234.7082    326.6257      0.6476 ) (    -224.8661    326.4096      0.6482 )
   10     1    -305.1347     -0.0000    -26.8565        -295.3100     -0.0000    -26.8565
          2       0.0000   -362.7667     -0.0000           0.0000   -352.8080     -0.0000
          3      17.4627      0.0000    -36.2231          17.4627      0.0000    -26.4804
          (    -234.7082    326.6257      0.6476 ) (    -224.8661    326.4096      0.6482 )
   11     1    -305.1347     -0.0000     26.8565        -295.3100     -0.0000     26.8565
          2      -0.0000   -362.7667      0.0000          -0.0000   -352.8080      0.0000
          3     -17.4627      0.0000    -36.2231         -17.4627      0.0000    -26.4804
          (    -234.7082    326.6257      0.6476 ) (    -224.8661    326.4096      0.6482 )
   12     1    -305.1347     -0.0000    -26.8565        -295.3100     -0.0000    -26.8565
          2       0.0000   -362.7667     -0.0000           0.0000   -352.8080     -0.0000
          3      17.4627      0.0000    -36.2231          17.4627      0.0000    -26.4804
          (    -234.7082    326.6257      0.6476 ) (    -224.8661    326.4096      0.6482 )
   13     1     -41.5050      0.0000    -95.0931         -31.6803      0.0000    -95.0931
          2       0.0000   -377.1434     -0.0000           0.0000   -367.1846     -0.0000
          3     -55.7135      0.0000   -319.2630         -55.7135      0.0000   -309.5203
          (    -245.9705    354.7879      0.7817 ) (    -236.1284    354.6489      0.7828 )
   14     1     -41.5050     -0.0000     95.0931         -31.6803     -0.0000     95.0931
          2       0.0000   -377.1434     -0.0000           0.0000   -367.1846     -0.0000
          3      55.7135     -0.0000   -319.2630          55.7135     -0.0000   -309.5203
          (    -245.9705    354.7879      0.7817 ) (    -236.1284    354.6489      0.7828 )
   15     1     -41.5050      0.0000    -95.0931         -31.6803     -0.0000    -95.0931
          2      -0.0000   -377.1434     -0.0000          -0.0000   -367.1846     -0.0000
          3     -55.7135      0.0000   -319.2630         -55.7135      0.0000   -309.5203
          (    -245.9705    354.7879      0.7817 ) (    -236.1284    354.6489      0.7828 )
   16     1     -41.5050     -0.0000     95.0931         -31.6803     -0.0000     95.0931
          2       0.0000   -377.1434     -0.0000           0.0000   -367.1846     -0.0000
          3      55.7135     -0.0000   -319.2630          55.7135     -0.0000   -309.5203
          (    -245.9705    354.7879      0.7817 ) (    -236.1284    354.6489      0.7828 )
   17     1     279.5931     -0.0000    -13.4091         289.4178     -0.0000    -13.4091
          2      -0.0000    331.9415      0.0000          -0.0000    341.9002      0.0000
          3      11.8952      0.0000    230.9753          11.8952      0.0000    240.7180
          (     280.8366    100.9780      0.0366 ) (     290.6787    101.1940      0.0370 )
   18     1     279.5931     -0.0000     13.4091         289.4178     -0.0000     13.4091
          2      -0.0000    331.9415      0.0000          -0.0000    341.9002      0.0000
          3     -11.8952      0.0000    230.9753         -11.8952      0.0000    240.7180
          (     280.8366    100.9780      0.0366 ) (     290.6787    101.1940      0.0370 )
   19     1     279.5931     -0.0000    -13.4091         289.4178     -0.0000    -13.4091
          2      -0.0000    331.9415      0.0000          -0.0000    341.9002      0.0000
          3      11.8952      0.0000    230.9753          11.8952      0.0000    240.7180
          (     280.8366    100.9780      0.0366 ) (     290.6787    101.1940      0.0370 )
   20     1     279.5931     -0.0000     13.4091         289.4178     -0.0000     13.4091
          2      -0.0000    331.9415      0.0000          -0.0000    341.9002      0.0000
          3     -11.8952     -0.0000    230.9753         -11.8952     -0.0000    240.7180
          (     280.8366    100.9780      0.0366 ) (     290.6787    101.1940      0.0370 )
   21     1    5593.1636     -0.0000    -17.1804        5602.9883     -0.0000    -17.1804
          2       0.0000   5509.5364      0.0000           0.0000   5519.4952      0.0000
          3      -8.4096      0.0000   5510.8339          -8.4096      0.0000   5520.5766
          (    5537.8446     86.2150      0.9850 ) (    5547.6867     86.2933      0.9801 )
   22     1    5593.1636      0.0000     17.1804        5602.9883      0.0000     17.1804
          2       0.0000   5509.5364      0.0000           0.0000   5519.4952      0.0000
          3       8.4096     -0.0000   5510.8339           8.4096     -0.0000   5520.5766
          (    5537.8446     86.2150      0.9850 ) (    5547.6867     86.2933      0.9801 )
   23     1    5593.1636     -0.0000    -17.1804        5602.9883     -0.0000    -17.1804
          2      -0.0000   5509.5364      0.0000          -0.0000   5519.4952      0.0000
          3      -8.4096      0.0000   5510.8339          -8.4096      0.0000   5520.5766
          (    5537.8446     86.2150      0.9850 ) (    5547.6867     86.2933      0.9801 )
   24     1    5593.1636      0.0000     17.1804        5602.9883      0.0000     17.1804
          2       0.0000   5509.5364      0.0000           0.0000   5519.4952      0.0000
          3       8.4096     -0.0000   5510.8339           8.4096     -0.0000   5520.5766
          (    5537.8446     86.2150      0.9850 ) (    5547.6867     86.2933      0.9801 )
   25     1    5458.7616    136.9770     11.8201        5468.5863    136.9770     11.8201
          2      67.3277   5513.8903     -8.0663          67.3277   5523.8490     -8.0663
          3      49.8965     34.4279   5475.2169          49.8965     34.4279   5484.9596
          (    5482.6229    221.4799      0.1554 ) (    5492.4650    221.5107      0.1564 )
   26     1    5458.7616   -136.9770    -11.8201        5468.5863   -136.9770    -11.8201
          2     -67.3277   5513.8903     -8.0663         -67.3277   5523.8490     -8.0663
          3     -49.8965     34.4279   5475.2169         -49.8965     34.4279   5484.9596
          (    5482.6229    221.4799      0.1554 ) (    5492.4650    221.5107      0.1564 )
   27     1    5458.7616   -136.9770     11.8201        5468.5863   -136.9770     11.8201
          2     -67.3277   5513.8903      8.0663         -67.3277   5523.8490      8.0663
          3      49.8965    -34.4279   5475.2169          49.8965    -34.4279   5484.9596
          (    5482.6229    221.4799      0.1554 ) (    5492.4650    221.5107      0.1564 )
   28     1    5458.7616    136.9770    -11.8201        5468.5863    136.9770    -11.8201
          2      67.3277   5513.8903      8.0663          67.3277   5523.8490      8.0663
          3     -49.8965    -34.4279   5475.2169         -49.8965    -34.4279   5484.9596
          (    5482.6229    221.4799      0.1554 ) (    5492.4650    221.5107      0.1564 )
   29     1    5458.7616    136.9770     11.8201        5468.5863    136.9770     11.8201
          2      67.3277   5513.8903     -8.0663          67.3277   5523.8490     -8.0663
          3      49.8965     34.4279   5475.2169          49.8965     34.4279   5484.9596
          (    5482.6229    221.4799      0.1554 ) (    5492.4650    221.5107      0.1564 )
   30     1    5458.7616   -136.9770    -11.8201        5468.5863   -136.9770    -11.8201
          2     -67.3277   5513.8903     -8.0663         -67.3277   5523.8490     -8.0663
          3     -49.8965     34.4279   5475.2169         -49.8965     34.4279   5484.9596
          (    5482.6229    221.4799      0.1554 ) (    5492.4650    221.5107      0.1564 )
   31     1    5458.7616   -136.9770     11.8201        5468.5863   -136.9770     11.8201
          2     -67.3277   5513.8903      8.0663         -67.3277   5523.8490      8.0663
          3      49.8965    -34.4279   5475.2169          49.8965    -34.4279   5484.9596
          (    5482.6229    221.4799      0.1554 ) (    5492.4650    221.5107      0.1564 )
   32     1    5458.7616    136.9770    -11.8201        5468.5863    136.9770    -11.8201
          2      67.3277   5513.8903      8.0663          67.3277   5523.8490      8.0663
          3     -49.8965    -34.4279   5475.2169         -49.8965    -34.4279   5484.9596
          (    5482.6229    221.4799      0.1554 ) (    5492.4650    221.5107      0.1564 )
```

The susceptibility's mean is -372.7. For a cell of 772.9 Å³ that is -0.801×10⁻⁶ by volume, so the sample's own field adds −(8π/3) × (-0.801) = 6.71 ppm. Atom 1's tensor without that term has the diagonal -288.03, -108.70, -310.03, whose mean is -235.59. With the term, and averaged over like atoms, O1 has -228.88 ppm. Like atoms differ by at most 0.00 ppm before they are averaged.

| Site | σ₁₁ | σ₂₂ | σ₃₃ | Isotropic |
| --- | --- | --- | --- | --- |
| O1 | -390.7 | -328.2 | 32.3 | -228.9 |
| O2 | -355.9 | -298.5 | -29.5 | -228.0 |
| O3 | -370.3 | -331.8 | -15.7 | -239.3 |
| Nb1 | 237.6 | 286.3 | 338.8 | 287.5 |
| Cs1 | 5515.5 | 5516.4 | 5601.8 | 5544.6 |
| Cs2 | 5384.4 | 5477.8 | 5605.9 | 5489.3 |

| Site | Atoms | Isotropic shielding (ppm) | Span (ppm) | Skew |
| --- | --- | --- | --- | --- |
| O1 | 8 | -228.5 ± 0.4 | 422.4 ± 0.6 | +0.70 |
| O2 | 4 | -227.7 ± 0.3 | 326.1 ± 0.3 | +0.65 |
| O3 | 4 | -238.9 ± 0.4 | 354.1 ± 0.5 | +0.78 |
| Nb1 | 4 | 289.0 ± 1.5 | 101.9 ± 0.7 | +0.04 |
| Cs1 | 4 | 5544.9 ± 0.4 | 86.5 ± 0.2 | +0.97 |
| Cs2 | 8 | 5489.3 ± 0.1 | 221.3 ± 0.2 | +0.17 |

### Cs2NaAsO4, a competing phase

Within 0.02 Å its space group is P21/m, and its cell of 16 atoms has these vectors in Å, which fix x, y and z: a₁ = (5.9963, 0.0000, 0.0000); a₂ = (0.0000, 6.0989, 0.0000); a₃ = (-0.3051, 0.0000, 8.2186). Each atom's number in VASP's tables for this cell (a supercell has its own), its site and its fractional coordinates are:

```
  1 O1    0.35783 0.97372 0.83077
  2 O1    0.64217 0.47372 0.16923
  3 O1    0.64217 0.02628 0.16923
  4 O1    0.35783 0.52628 0.83077
  5 O2    0.95205 0.75000 0.83296
  6 O3    0.19938 0.75000 0.55446
  7 O2    0.04795 0.25000 0.16704
  8 O3    0.80062 0.25000 0.44554
  9 Na1   0.63801 0.75000 0.97807
 10 Na1   0.36199 0.25000 0.02193
 11 As1   0.78611 0.25000 0.23931
 12 As1   0.21389 0.75000 0.76070
 13 Cs1   0.83536 0.25000 0.81113
 14 Cs1   0.16465 0.75000 0.18887
 15 Cs2   0.30028 0.25000 0.50497
 16 Cs2   0.69972 0.75000 0.49503
```

| Site | Atoms in the cell | Neighbours (within 1.2 times either atom's nearest, as they are or scaled by covalent radii, with no atom but hydrogen between; a cation among anions lists only those) |
| --- | --- | --- |
| O1 | 4 | 1 As at 1.70 Å; 2 Na at 2.30–2.45 Å; 4 Cs at 3.17–3.56 Å |
| O2 | 2 | 1 As at 1.70 Å; 1 Na at 2.27 Å; 4 Cs at 3.11–3.15 Å |
| O3 | 2 | 1 As at 1.70 Å; 5 Cs at 3.01–3.14 Å |
| Na1 | 2 | 5 O at 2.27–2.45 Å |
| As1 | 2 | 4 O at 1.70–1.70 Å |
| Cs1 | 2 | 10 O at 3.01–3.56 Å |
| Cs2 | 2 | 7 O at 3.02–3.17 Å |

The main mesh makes the crystal repeat after at least 30 Å, with 100 k-points. On it r²SCAN-L's least direct gap is 4.57 eV. VASP's susceptibility, in 10⁻⁶ cm³ per mole of cells, and its tensors, in ppm, are:

```
Approximate magnetic susceptibility, vGv (10^-6 cm^3/mole)
     1       -186.916819          0.000000         -1.275963
     2          0.000000       -189.141340          0.000000
     3         -1.282794          0.000000       -187.137346

CSA tensor (J. Mason, Solid State Nucl. Magn. Reson. 2, 285 (1993))
  for chemical shielding  (including the isotropic core contribution)
  BDIR labels direction of applied magnetic field (i.e. B0)
  For BDIR==1, B0 along x-axis, etc.
  Induced field listed along cartesian directions for each BDIR
 ------------------------------------------------------------------------------------------
                 EXCLUDING G=0 CONTRIBUTION              INCLUDING G=0 CONTRIBUTION
 ------------------------------------------------------------------------------------------
  ion  BDIR            X           Y           Z                X           Y           Z
          (   iso_shield        span        skew ) (   iso_shield        span        skew )
 ------------------------------------------------------------------------------------------
    1     1      91.1144     41.8680     14.2424         102.9111     41.8680     14.2865
          2      35.7424    115.9458     16.5589          35.7424    127.8206     16.5589
          3      10.4188     13.0640     66.8742          10.4732     13.0640     78.6754
          (      91.3114     87.4306      0.9445 ) (     103.1357     87.5307      0.9423 )
    2     1      91.1144    -41.8680     14.2424         102.9111    -41.8680     14.2865
          2     -35.7424    115.9458    -16.5589         -35.7424    127.8206    -16.5589
          3      10.4188    -13.0640     66.8742          10.4732    -13.0640     78.6754
          (      91.3114     87.4306      0.9445 ) (     103.1357     87.5307      0.9423 )
    3     1      91.1144     41.8680     14.2424         102.9111     41.8680     14.2865
          2      35.7424    115.9458     16.5589          35.7424    127.8206     16.5589
          3      10.4188     13.0640     66.8742          10.4732     13.0640     78.6754
          (      91.3114     87.4306      0.9445 ) (     103.1357     87.5307      0.9423 )
    4     1      91.1144    -41.8680     14.2424         102.9111    -41.8680     14.2865
          2     -35.7424    115.9458    -16.5589         -35.7424    127.8206    -16.5589
          3      10.4188    -13.0640     66.8742          10.4732    -13.0640     78.6754
          (      91.3114     87.4306      0.9445 ) (     103.1357     87.5307      0.9423 )
    5     1      69.0815      0.0000    -15.7828          80.8782      0.0000    -15.7387
          2      -0.0000     54.3014     -0.0000          -0.0000     66.1763     -0.0000
          3      -9.7128      0.0000     57.9812          -9.6585      0.0000     69.7825
          (      60.4547     27.8073      0.6639 ) (      72.2790     27.7152      0.6606 )
    6     1      32.5418      0.0000     -7.9789          44.3384      0.0000     -7.9347
          2       0.0000     18.5393     -0.0000           0.0000     30.4142     -0.0000
          3     -12.1074      0.0000     53.0689         -12.0531      0.0000     64.8701
          (      34.7166     38.6259      0.4871 ) (      46.5409     38.5172      0.4879 )
    7     1      69.0815      0.0000    -15.7828          80.8782      0.0000    -15.7387
          2      -0.0000     54.3014     -0.0000          -0.0000     66.1763     -0.0000
          3      -9.7128      0.0000     57.9812          -9.6585      0.0000     69.7825
          (      60.4547     27.8073      0.6639 ) (      72.2790     27.7152      0.6606 )
    8     1      32.5418      0.0000     -7.9789          44.3384      0.0000     -7.9347
          2       0.0000     18.5393     -0.0000           0.0000     30.4142     -0.0000
          3     -12.1074      0.0000     53.0689         -12.0531      0.0000     64.8701
          (      34.7166     38.6259      0.4871 ) (      46.5409     38.5172      0.4879 )
    9     1     545.4477      0.0000     -0.9207         557.2444      0.0000     -0.8765
          2       0.0000    541.0659      0.0000           0.0000    552.9408      0.0000
          3      -1.8311      0.0000    544.7476          -1.7768      0.0000    556.5489
          (     543.7538      5.4515      0.0417 ) (     555.5780      5.3273      0.0298 )
   10     1     545.4477      0.0000     -0.9207         557.2444      0.0000     -0.8765
          2       0.0000    541.0659      0.0000           0.0000    552.9408      0.0000
          3      -1.8311      0.0000    544.7476          -1.7768      0.0000    556.5489
          (     543.7538      5.4515      0.0417 ) (     555.5780      5.3273      0.0298 )
   11     1     955.6903      0.0000     -1.9269         967.4870      0.0000     -1.8827
          2       0.0000    956.0827      0.0000           0.0000    967.9575      0.0000
          3      -2.1198      0.0000    969.4669          -2.0654      0.0000    981.2682
          (     960.4133     14.3587      0.9048 ) (     972.2376     14.3356      0.8957 )
   12     1     955.6903      0.0000     -1.9269         967.4870      0.0000     -1.8827
          2       0.0000    956.0827      0.0000           0.0000    967.9575      0.0000
          3      -2.1198      0.0000    969.4669          -2.0654      0.0000    981.2682
          (     960.4133     14.3587      0.9048 ) (     972.2376     14.3356      0.8957 )
   13     1    5414.0792      0.0000     -8.6881        5425.8759      0.0000     -8.6440
          2      -0.0000   5520.4275      0.0000          -0.0000   5532.3024      0.0000
          3       0.9517     -0.0000   5518.1734           1.0061     -0.0000   5529.9747
          (    5484.2267    106.4918     -0.9604 ) (    5496.0510    106.5664     -0.9589 )
   14     1    5414.0792      0.0000     -8.6881        5425.8759      0.0000     -8.6440
          2      -0.0000   5520.4275      0.0000          -0.0000   5532.3024      0.0000
          3       0.9517     -0.0000   5518.1734           1.0061     -0.0000   5529.9747
          (    5484.2267    106.4918     -0.9604 ) (    5496.0510    106.5664     -0.9589 )
   15     1    5417.9912     -0.0000      1.1252        5429.7879     -0.0000      1.1693
          2       0.0000   5322.1567      0.0000           0.0000   5334.0316      0.0000
          3      -3.2193     -0.0000   5304.0941          -3.1649     -0.0000   5315.8954
          (    5348.0807    113.9163      0.6827 ) (    5359.9049    113.9100      0.6814 )
   16     1    5417.9912     -0.0000      1.1252        5429.7879     -0.0000      1.1693
          2       0.0000   5322.1567      0.0000           0.0000   5334.0316      0.0000
          3      -3.2193     -0.0000   5304.0941          -3.1649     -0.0000   5315.8954
          (    5348.0807    113.9163      0.6827 ) (    5359.9049    113.9100      0.6814 )
```

The susceptibility's mean is -187.7. For a cell of 300.6 Å³ that is -1.037×10⁻⁶ by volume, so the sample's own field adds −(8π/3) × (-1.037) = 8.69 ppm. Atom 1's tensor without that term has the diagonal 91.11, 115.95, 66.87, whose mean is 91.31. With the term, and averaged over like atoms, O1 has 100.00 ppm. Like atoms differ by at most 0.00 ppm before they are averaged.

| Site | σ₁₁ | σ₂₂ | σ₃₃ | Isotropic |
| --- | --- | --- | --- | --- |
| O1 | 70.0 | 72.5 | 157.5 | 100.0 |
| O2 | 58.3 | 63.1 | 86.0 | 69.1 |
| O3 | 27.3 | 37.1 | 65.8 | 43.4 |
| Na1 | 549.8 | 552.4 | 555.1 | 552.4 |
| As1 | 964.1 | 964.8 | 978.4 | 969.1 |
| Cs1 | 5422.6 | 5527.0 | 5529.2 | 5492.9 |
| Cs2 | 5312.7 | 5330.9 | 5426.7 | 5356.8 |

The coarser mesh makes the crystal repeat after at least 24 Å, with 48 k-points. On it r²SCAN-L's least direct gap is 4.73 eV. VASP's susceptibility, in 10⁻⁶ cm³ per mole of cells, and its tensors, in ppm, are:

```
Approximate magnetic susceptibility, vGv (10^-6 cm^3/mole)
     1       -186.572332          0.000000         -1.221599
     2          0.000000       -188.994077          0.000000
     3         -1.191270          0.000000       -186.723807

CSA tensor (J. Mason, Solid State Nucl. Magn. Reson. 2, 285 (1993))
  for chemical shielding  (including the isotropic core contribution)
  BDIR labels direction of applied magnetic field (i.e. B0)
  For BDIR==1, B0 along x-axis, etc.
  Induced field listed along cartesian directions for each BDIR
 ------------------------------------------------------------------------------------------
                 EXCLUDING G=0 CONTRIBUTION              INCLUDING G=0 CONTRIBUTION
 ------------------------------------------------------------------------------------------
  ion  BDIR            X           Y           Z                X           Y           Z
          (   iso_shield        span        skew ) (   iso_shield        span        skew )
 ------------------------------------------------------------------------------------------
    1     1      91.2394     41.8901     14.2625         103.0150     41.8901     14.3039
          2      35.7454    116.0264     16.5453          35.7454    127.8926     16.5453
          3      10.4240     13.0659     67.0134          10.4725     13.0659     78.7927
          (      91.4264     87.4289      0.9443 ) (     103.2335     87.5311      0.9422 )
    2     1      91.2394    -41.8901     14.2625         103.0150    -41.8901     14.3039
          2     -35.7454    116.0264    -16.5453         -35.7454    127.8926    -16.5453
          3      10.4240    -13.0659     67.0134          10.4725    -13.0659     78.7927
          (      91.4264     87.4289      0.9443 ) (     103.2335     87.5311      0.9422 )
    3     1      91.2394     41.8901     14.2625         103.0150     41.8901     14.3039
          2      35.7454    116.0264     16.5453          35.7454    127.8926     16.5453
          3      10.4240     13.0659     67.0134          10.4725     13.0659     78.7927
          (      91.4264     87.4289      0.9443 ) (     103.2335     87.5311      0.9422 )
    4     1      91.2394    -41.8901     14.2625         103.0150    -41.8901     14.3039
          2     -35.7454    116.0264    -16.5453         -35.7454    127.8926    -16.5453
          3      10.4240    -13.0659     67.0134          10.4725    -13.0659     78.7927
          (      91.4264     87.4289      0.9443 ) (     103.2335     87.5311      0.9422 )
    5     1      69.0847      0.0000    -15.7269          80.8603      0.0000    -15.6854
          2      -0.0000     54.3768      0.0000          -0.0000     66.2430      0.0000
          3      -9.6672      0.0000     58.1366          -9.6187      0.0000     69.9159
          (      60.5327     27.6535      0.6678 ) (      72.3397     27.5696      0.6634 )
    6     1      32.5707     -0.0000     -7.9530          44.3463     -0.0000     -7.9116
          2       0.0000     18.5847      0.0000           0.0000     30.4509      0.0000
          3     -12.0831     -0.0000     53.0958         -12.0346     -0.0000     64.8751
          (      34.7504     38.5902      0.4866 ) (      46.5574     38.4714      0.4880 )
    7     1      69.0847      0.0000    -15.7269          80.8603      0.0000    -15.6854
          2      -0.0000     54.3768      0.0000          -0.0000     66.2430      0.0000
          3      -9.6672      0.0000     58.1366          -9.6187      0.0000     69.9159
          (      60.5327     27.6535      0.6678 ) (      72.3397     27.5696      0.6634 )
    8     1      32.5707     -0.0000     -7.9530          44.3463     -0.0000     -7.9116
          2       0.0000     18.5847      0.0000           0.0000     30.4509      0.0000
          3     -12.0831     -0.0000     53.0958         -12.0346     -0.0000     64.8751
          (      34.7504     38.5902      0.4866 ) (      46.5574     38.4714      0.4880 )
    9     1     545.5039      0.0000     -0.9155         557.2795      0.0000     -0.8740
          2      -0.0000    541.1281     -0.0000          -0.0000    552.9943     -0.0000
          3      -1.8303      0.0000    544.7835          -1.7818      0.0000    556.5628
          (     543.8052      5.4350      0.0446 ) (     555.6122      5.3023      0.0376 )
   10     1     545.5039      0.0000     -0.9155         557.2795      0.0000     -0.8740
          2      -0.0000    541.1281     -0.0000          -0.0000    552.9943     -0.0000
          3      -1.8303      0.0000    544.7835          -1.7818      0.0000    556.5628
          (     543.8052      5.4350      0.0446 ) (     555.6122      5.3023      0.0376 )
   11     1     955.6716      0.0000     -1.9235         967.4472      0.0000     -1.8821
          2       0.0000    956.0963      0.0000           0.0000    967.9626      0.0000
          3      -2.1401      0.0000    969.5024          -2.0916      0.0000    981.2816
          (     960.4234     14.4154      0.9005 ) (     972.2305     14.3937      0.8895 )
   12     1     955.6716      0.0000     -1.9235         967.4472      0.0000     -1.8821
          2       0.0000    956.0963      0.0000           0.0000    967.9626      0.0000
          3      -2.1401      0.0000    969.5024          -2.0916      0.0000    981.2816
          (     960.4234     14.4154      0.9005 ) (     972.2305     14.3937      0.8895 )
   13     1    5414.5085      0.0000     -8.6738        5426.2842      0.0000     -8.6324
          2       0.0000   5521.2090      0.0000           0.0000   5533.0752      0.0000
          3       0.9681      0.0000   5518.8472           1.0166      0.0000   5530.6264
          (    5484.8549    106.8425     -0.9584 ) (    5496.6619    106.9298     -0.9568 )
   14     1    5414.5085      0.0000     -8.6738        5426.2842      0.0000     -8.6324
          2       0.0000   5521.2090      0.0000           0.0000   5533.0752      0.0000
          3       0.9681      0.0000   5518.8472           1.0166      0.0000   5530.6264
          (    5484.8549    106.8425     -0.9584 ) (    5496.6619    106.9298     -0.9568 )
   15     1    5418.4564      0.0000      1.1696        5430.2321      0.0000      1.2110
          2       0.0000   5322.6262     -0.0000           0.0000   5334.4924     -0.0000
          3      -3.1006      0.0000   5304.2856          -3.0521      0.0000   5316.0649
          (    5348.4561    114.1871      0.6786 ) (    5360.2631    114.1820      0.6771 )
   16     1    5418.4564      0.0000      1.1696        5430.2321      0.0000      1.2110
          2       0.0000   5322.6262     -0.0000           0.0000   5334.4924     -0.0000
          3      -3.1006      0.0000   5304.2856          -3.0521      0.0000   5316.0649
          (    5348.4561    114.1871      0.6786 ) (    5360.2631    114.1820      0.6771 )
```

The susceptibility's mean is -187.4. For a cell of 300.6 Å³ that is -1.036×10⁻⁶ by volume, so the sample's own field adds −(8π/3) × (-1.036) = 8.68 ppm. Atom 1's tensor without that term has the diagonal 91.24, 116.03, 67.01, whose mean is 91.43. With the term, and averaged over like atoms, O1 has 100.10 ppm. Like atoms differ by at most 0.00 ppm before they are averaged.

| Site | σ₁₁ | σ₂₂ | σ₃₃ | Isotropic |
| --- | --- | --- | --- | --- |
| O1 | 70.1 | 72.6 | 157.6 | 100.1 |
| O2 | 58.5 | 63.1 | 86.0 | 69.2 |
| O3 | 27.3 | 37.2 | 65.8 | 43.4 |
| Na1 | 549.9 | 552.4 | 555.1 | 552.5 |
| As1 | 964.0 | 964.8 | 978.4 | 969.1 |
| Cs1 | 5423.0 | 5527.6 | 5530.0 | 5493.5 |
| Cs2 | 5312.9 | 5331.4 | 5427.1 | 5357.1 |

| Site | Atoms | Isotropic shielding (ppm) | Span (ppm) | Skew |
| --- | --- | --- | --- | --- |
| O1 | 4 | 100.0 ± 0.1 | 87.6 ± <0.1 | +0.94 |
| O2 | 2 | 69.1 ± 0.1 | 27.7 ± 0.1 | +0.66 |
| O3 | 2 | 43.4 ± <0.1 | 38.5 ± <0.1 | +0.49 |
| Na1 | 2 | 552.4 ± <0.1 | 5.3 ± <0.1 | +0.03 |
| As1 | 2 | 969.1 ± <0.1 | 14.3 ± 0.1 | +0.89 |
| Cs1 | 2 | 5492.9 ± 0.6 | 106.6 ± 0.4 | -0.96 |
| Cs2 | 2 | 5356.8 ± 0.4 | 113.9 ± 0.3 | +0.68 |

### Cs3VO4, a competing phase

Within 0.02 Å its space group is Pnma, and its cell of 32 atoms has these vectors in Å, which fix x, y and z: a₁ = (8.3743, 0.0000, 0.0000); a₂ = (0.0000, 9.1976, 0.0000); a₃ = (0.0000, 0.0000, 9.3402). Each atom's number in VASP's tables for this cell (a supercell has its own), its site and its fractional coordinates are:

```
  1 O1    0.82394 0.40473 0.03842
  2 O1    0.32394 0.09527 0.46158
  3 O1    0.17606 0.90473 0.96158
  4 O1    0.67606 0.59527 0.53842
  5 O1    0.17606 0.59527 0.96158
  6 O1    0.67606 0.90473 0.53842
  7 O1    0.82394 0.09527 0.03842
  8 O1    0.32394 0.40473 0.46158
  9 O2    0.73469 0.25000 0.79436
 10 O2    0.23469 0.25000 0.70564
 11 O2    0.26531 0.75000 0.20564
 12 O2    0.76531 0.75000 0.29436
 13 O3    0.53484 0.25000 0.03409
 14 O3    0.03484 0.25000 0.46591
 15 O3    0.46516 0.75000 0.96591
 16 O3    0.96516 0.75000 0.53409
 17 V1    0.73099 0.25000 0.97908
 18 V1    0.23099 0.25000 0.52092
 19 V1    0.26901 0.75000 0.02092
 20 V1    0.76901 0.75000 0.47908
 21 Cs1   0.67472 0.25000 0.48754
 22 Cs1   0.17472 0.25000 0.01246
 23 Cs1   0.32528 0.75000 0.51246
 24 Cs1   0.82528 0.75000 0.98754
 25 Cs2   0.52973 0.98224 0.21892
 26 Cs2   0.02973 0.51776 0.28108
 27 Cs2   0.47027 0.48224 0.78108
 28 Cs2   0.97027 0.01776 0.71892
 29 Cs2   0.47027 0.01776 0.78108
 30 Cs2   0.97027 0.48224 0.71892
 31 Cs2   0.52973 0.51776 0.21892
 32 Cs2   0.02973 0.98224 0.28108
```

| Site | Atoms in the cell | Neighbours (within 1.2 times either atom's nearest, as they are or scaled by covalent radii, with no atom but hydrogen between; a cation among anions lists only those) |
| --- | --- | --- |
| O1 | 8 | 1 V at 1.71 Å; 5 Cs at 3.03–3.30 Å |
| O2 | 4 | 1 V at 1.73 Å; 5 Cs at 2.91–3.08 Å |
| O3 | 4 | 1 V at 1.72 Å; 5 Cs at 3.01–3.23 Å |
| V1 | 4 | 4 O at 1.71–1.73 Å |
| Cs1 | 4 | 6 O at 2.91–3.27 Å |
| Cs2 | 8 | 7 O at 2.99–3.30 Å |

The main mesh makes the crystal repeat after at least 18.4 Å, with 12 k-points. On it r²SCAN-L's least direct gap is 4.12 eV. VASP's susceptibility, in 10⁻⁶ cm³ per mole of cells, and its tensors, in ppm, are:

```
Approximate magnetic susceptibility, vGv (10^-6 cm^3/mole)
     1       -393.216483          0.000000          0.000000
     2          0.000000       -398.832022          0.000000
     3          0.000000          0.000000       -378.568902

CSA tensor (J. Mason, Solid State Nucl. Magn. Reson. 2, 285 (1993))
  for chemical shielding  (including the isotropic core contribution)
  BDIR labels direction of applied magnetic field (i.e. B0)
  For BDIR==1, B0 along x-axis, etc.
  Induced field listed along cartesian directions for each BDIR
 ------------------------------------------------------------------------------------------
                 EXCLUDING G=0 CONTRIBUTION              INCLUDING G=0 CONTRIBUTION
 ------------------------------------------------------------------------------------------
  ion  BDIR            X           Y           Z                X           Y           Z
          (   iso_shield        span        skew ) (   iso_shield        span        skew )
 ------------------------------------------------------------------------------------------
    1     1    -420.3220    197.6859     48.3958        -409.6706    197.6859     48.3958
          2     212.7625   -185.7549    157.4293         212.7625   -174.9895    157.4293
          3      48.6938    177.1710   -458.9259          48.6938    177.1710   -448.4251
          (    -355.0009    567.6851      0.7156 ) (    -344.3617    567.7604      0.7159 )
    2     1    -420.3220   -197.6859    -48.3958        -409.6706   -197.6859    -48.3958
          2    -212.7625   -185.7549    157.4293        -212.7625   -174.9895    157.4293
          3     -48.6938    177.1710   -458.9259         -48.6938    177.1710   -448.4251
          (    -355.0009    567.6851      0.7156 ) (    -344.3617    567.7604      0.7159 )
    3     1    -420.3220   -197.6859     48.3958        -409.6706   -197.6859     48.3958
          2    -212.7625   -185.7549   -157.4293        -212.7625   -174.9895   -157.4293
          3      48.6938   -177.1710   -458.9259          48.6938   -177.1710   -448.4251
          (    -355.0009    567.6851      0.7156 ) (    -344.3617    567.7604      0.7159 )
    4     1    -420.3220    197.6859    -48.3958        -409.6706    197.6859    -48.3958
          2     212.7625   -185.7549   -157.4293         212.7625   -174.9895   -157.4293
          3     -48.6938   -177.1710   -458.9259         -48.6938   -177.1710   -448.4251
          (    -355.0009    567.6851      0.7156 ) (    -344.3617    567.7604      0.7159 )
    5     1    -420.3220    197.6859     48.3958        -409.6706    197.6859     48.3958
          2     212.7625   -185.7549    157.4293         212.7625   -174.9895    157.4293
          3      48.6938    177.1710   -458.9259          48.6938    177.1710   -448.4251
          (    -355.0009    567.6851      0.7156 ) (    -344.3617    567.7604      0.7159 )
    6     1    -420.3220   -197.6859    -48.3958        -409.6706   -197.6859    -48.3958
          2    -212.7625   -185.7549    157.4293        -212.7625   -174.9895    157.4293
          3     -48.6938    177.1710   -458.9259         -48.6938    177.1710   -448.4251
          (    -355.0009    567.6851      0.7156 ) (    -344.3617    567.7604      0.7159 )
    7     1    -420.3220   -197.6859     48.3958        -409.6706   -197.6859     48.3958
          2    -212.7625   -185.7549   -157.4293        -212.7625   -174.9895   -157.4293
          3      48.6938   -177.1710   -458.9259          48.6938   -177.1710   -448.4251
          (    -355.0009    567.6851      0.7156 ) (    -344.3617    567.7604      0.7159 )
    8     1    -420.3220    197.6859    -48.3958        -409.6706    197.6859    -48.3958
          2     212.7625   -185.7549   -157.4293         212.7625   -174.9895   -157.4293
          3     -48.6938   -177.1710   -458.9259         -48.6938   -177.1710   -448.4251
          (    -355.0009    567.6851      0.7156 ) (    -344.3617    567.7604      0.7159 )
    9     1    -460.2805      0.0000     23.4359        -449.6291      0.0000     23.4359
          2       0.0000   -514.3289      0.0000           0.0000   -503.5636      0.0000
          3     -18.8477      0.0000    -51.5793         -18.8477      0.0000    -41.0785
          (    -342.0629    462.7624      0.7665 ) (    -331.4237    462.4980      0.7668 )
   10     1    -460.2805      0.0000    -23.4359        -449.6291      0.0000    -23.4359
          2       0.0000   -514.3289      0.0000           0.0000   -503.5636      0.0000
          3      18.8477      0.0000    -51.5793          18.8477      0.0000    -41.0785
          (    -342.0629    462.7624      0.7665 ) (    -331.4237    462.4980      0.7668 )
   11     1    -460.2805      0.0000     23.4359        -449.6291      0.0000     23.4359
          2      -0.0000   -514.3289      0.0000          -0.0000   -503.5636      0.0000
          3     -18.8477      0.0000    -51.5793         -18.8477      0.0000    -41.0785
          (    -342.0629    462.7624      0.7665 ) (    -331.4237    462.4980      0.7668 )
   12     1    -460.2805      0.0000    -23.4359        -449.6291      0.0000    -23.4359
          2       0.0000   -514.3289      0.0000           0.0000   -503.5636      0.0000
          3      18.8477      0.0000    -51.5793          18.8477      0.0000    -41.0785
          (    -342.0629    462.7624      0.7665 ) (    -331.4237    462.4980      0.7668 )
   13     1     -77.6546      0.0000   -135.3828         -67.0032      0.0000   -135.3828
          2      -0.0000   -536.5461      0.0000          -0.0000   -525.7808      0.0000
          3     -95.9674      0.0000   -466.9025         -95.9674      0.0000   -456.4017
          (    -360.3677    490.6725      0.8457 ) (    -349.7285    490.5480      0.8467 )
   14     1     -77.6546     -0.0000    135.3828         -67.0032     -0.0000    135.3828
          2       0.0000   -536.5461      0.0000           0.0000   -525.7808      0.0000
          3      95.9674      0.0000   -466.9025          95.9674      0.0000   -456.4017
          (    -360.3677    490.6725      0.8457 ) (    -349.7285    490.5480      0.8467 )
   15     1     -77.6546     -0.0000   -135.3828         -67.0032     -0.0000   -135.3828
          2      -0.0000   -536.5461      0.0000          -0.0000   -525.7808      0.0000
          3     -95.9674      0.0000   -466.9025         -95.9674      0.0000   -456.4017
          (    -360.3677    490.6725      0.8457 ) (    -349.7285    490.5480      0.8467 )
   16     1     -77.6546      0.0000    135.3828         -67.0032      0.0000    135.3828
          2       0.0000   -536.5461     -0.0000           0.0000   -525.7808     -0.0000
          3      95.9674      0.0000   -466.9025          95.9674      0.0000   -456.4017
          (    -360.3677    490.6725      0.8457 ) (    -349.7285    490.5480      0.8467 )
   17     1   -1362.4549     -0.0000     -5.5363       -1351.8035     -0.0000     -5.5363
          2       0.0000  -1335.6015      0.0000           0.0000  -1324.8362      0.0000
          3       8.7573      0.0000  -1405.5751           8.7573      0.0000  -1395.0743
          (   -1367.8772     70.0337     -0.2348 ) (   -1357.2380     70.2980     -0.2345 )
   18     1   -1362.4549      0.0000      5.5363       -1351.8035      0.0000      5.5363
          2       0.0000  -1335.6015      0.0000           0.0000  -1324.8362      0.0000
          3      -8.7573      0.0000  -1405.5751          -8.7573      0.0000  -1395.0743
          (   -1367.8772     70.0337     -0.2348 ) (   -1357.2380     70.2980     -0.2345 )
   19     1   -1362.4549     -0.0000     -5.5363       -1351.8035     -0.0000     -5.5363
          2       0.0000  -1335.6015     -0.0000           0.0000  -1324.8362     -0.0000
          3       8.7573      0.0000  -1405.5751           8.7573      0.0000  -1395.0743
          (   -1367.8772     70.0337     -0.2348 ) (   -1357.2380     70.2980     -0.2345 )
   20     1   -1362.4549      0.0000      5.5363       -1351.8035      0.0000      5.5363
          2      -0.0000  -1335.6015      0.0000          -0.0000  -1324.8362      0.0000
          3      -8.7573      0.0000  -1405.5751          -8.7573      0.0000  -1395.0743
          (   -1367.8772     70.0337     -0.2348 ) (   -1357.2380     70.2980     -0.2345 )
   21     1    5585.1075      0.0000      6.1838        5595.7590      0.0000      6.1838
          2      -0.0000   5489.7849      0.0000          -0.0000   5500.5502      0.0000
          3       1.0979      0.0000   5527.6532           1.0979      0.0000   5538.1540
          (    5534.1819     95.5524      0.2122 ) (    5544.8211     95.4379      0.2168 )
   22     1    5585.1075      0.0000     -6.1838        5595.7590      0.0000     -6.1838
          2       0.0000   5489.7849     -0.0000           0.0000   5500.5502     -0.0000
          3      -1.0979      0.0000   5527.6532          -1.0979      0.0000   5538.1540
          (    5534.1819     95.5524      0.2122 ) (    5544.8211     95.4379      0.2168 )
   23     1    5585.1075      0.0000      6.1838        5595.7590      0.0000      6.1838
          2      -0.0000   5489.7849      0.0000          -0.0000   5500.5502      0.0000
          3       1.0979      0.0000   5527.6532           1.0979      0.0000   5538.1540
          (    5534.1819     95.5524      0.2122 ) (    5544.8211     95.4379      0.2168 )
   24     1    5585.1075      0.0000     -6.1838        5595.7590      0.0000     -6.1838
          2       0.0000   5489.7849      0.0000           0.0000   5500.5502      0.0000
          3      -1.0979      0.0000   5527.6532          -1.0979      0.0000   5538.1540
          (    5534.1819     95.5524      0.2122 ) (    5544.8211     95.4379      0.2168 )
   25     1    5484.9993    171.5138     35.4253        5495.6507    171.5138     35.4253
          2      90.2310   5557.1859     25.5837          90.2310   5567.9512     25.5837
          3      76.5969     69.0899   5507.2795          76.5969     69.0899   5517.7804
          (    5516.4883    302.7670      0.3536 ) (    5527.1275    302.7726      0.3545 )
   26     1    5484.9993   -171.5138    -35.4253        5495.6507   -171.5138    -35.4253
          2     -90.2310   5557.1859     25.5837         -90.2310   5567.9512     25.5837
          3     -76.5969     69.0899   5507.2795         -76.5969     69.0899   5517.7804
          (    5516.4883    302.7670      0.3536 ) (    5527.1275    302.7726      0.3545 )
   27     1    5484.9993   -171.5138     35.4253        5495.6507   -171.5138     35.4253
          2     -90.2310   5557.1859    -25.5837         -90.2310   5567.9512    -25.5837
          3      76.5969    -69.0899   5507.2795          76.5969    -69.0899   5517.7804
          (    5516.4883    302.7670      0.3536 ) (    5527.1275    302.7726      0.3545 )
   28     1    5484.9993    171.5138    -35.4253        5495.6507    171.5138    -35.4253
          2      90.2310   5557.1859    -25.5837          90.2310   5567.9512    -25.5837
          3     -76.5969    -69.0899   5507.2795         -76.5969    -69.0899   5517.7804
          (    5516.4883    302.7670      0.3536 ) (    5527.1275    302.7726      0.3545 )
   29     1    5484.9993    171.5138     35.4253        5495.6507    171.5138     35.4253
          2      90.2310   5557.1859     25.5837          90.2310   5567.9512     25.5837
          3      76.5969     69.0899   5507.2795          76.5969     69.0899   5517.7804
          (    5516.4883    302.7670      0.3536 ) (    5527.1275    302.7726      0.3545 )
   30     1    5484.9993   -171.5138    -35.4253        5495.6507   -171.5138    -35.4253
          2     -90.2310   5557.1859     25.5837         -90.2310   5567.9512     25.5837
          3     -76.5969     69.0899   5507.2795         -76.5969     69.0899   5517.7804
          (    5516.4883    302.7670      0.3536 ) (    5527.1275    302.7726      0.3545 )
   31     1    5484.9993   -171.5138     35.4253        5495.6507   -171.5138     35.4253
          2     -90.2310   5557.1859    -25.5837         -90.2310   5567.9512    -25.5837
          3      76.5969    -69.0899   5507.2795          76.5969    -69.0899   5517.7804
          (    5516.4883    302.7670      0.3536 ) (    5527.1275    302.7726      0.3545 )
   32     1    5484.9993    171.5138    -35.4253        5495.6507    171.5138    -35.4253
          2      90.2310   5557.1859    -25.5837          90.2310   5567.9512    -25.5837
          3     -76.5969    -69.0899   5507.2795         -76.5969    -69.0899   5517.7804
          (    5516.4883    302.7670      0.3536 ) (    5527.1275    302.7726      0.3545 )
```

The susceptibility's mean is -390.2. For a cell of 719.4 Å³ that is -0.901×10⁻⁶ by volume, so the sample's own field adds −(8π/3) × (-0.901) = 7.55 ppm. Atom 1's tensor without that term has the diagonal -420.32, -185.75, -458.93, whose mean is -355.00. With the term, and averaged over like atoms, O1 has -347.46 ppm. Like atoms differ by at most 0.00 ppm before they are averaged.

| Site | σ₁₁ | σ₂₂ | σ₃₃ | Isotropic |
| --- | --- | --- | --- | --- |
| O1 | -563.6 | -483.0 | 4.2 | -347.5 |
| O2 | -506.6 | -452.7 | -44.2 | -334.5 |
| O3 | -528.8 | -491.3 | -38.3 | -352.8 |
| V1 | -1398.3 | -1354.8 | -1327.9 | -1360.3 |
| Cs1 | 5497.5 | 5534.7 | 5592.9 | 5541.7 |
| Cs2 | 5390.6 | 5488.2 | 5693.3 | 5524.0 |

The coarser mesh makes the crystal repeat after at least 16.7 Å, with 8 k-points. On it r²SCAN-L's least direct gap is 4.15 eV. VASP's susceptibility, in 10⁻⁶ cm³ per mole of cells, and its tensors, in ppm, are:

```
Approximate magnetic susceptibility, vGv (10^-6 cm^3/mole)
     1       -390.816358          0.000000          0.000000
     2          0.000000       -396.290126          0.000000
     3          0.000000          0.000000       -383.160996

CSA tensor (J. Mason, Solid State Nucl. Magn. Reson. 2, 285 (1993))
  for chemical shielding  (including the isotropic core contribution)
  BDIR labels direction of applied magnetic field (i.e. B0)
  For BDIR==1, B0 along x-axis, etc.
  Induced field listed along cartesian directions for each BDIR
 ------------------------------------------------------------------------------------------
                 EXCLUDING G=0 CONTRIBUTION              INCLUDING G=0 CONTRIBUTION
 ------------------------------------------------------------------------------------------
  ion  BDIR            X           Y           Z                X           Y           Z
          (   iso_shield        span        skew ) (   iso_shield        span        skew )
 ------------------------------------------------------------------------------------------
    1     1    -420.1463    197.3557     48.2406        -409.5280    197.3557     48.2406
          2     212.5394   -186.0218    157.6360         212.5394   -175.3103    157.6360
          3      48.6506    177.4449   -459.1604          48.6506    177.4449   -448.6425
          (    -355.1095    567.5723      0.7146 ) (    -344.4936    567.6291      0.7148 )
    2     1    -420.1463   -197.3557    -48.2406        -409.5280   -197.3557    -48.2406
          2    -212.5394   -186.0218    157.6360        -212.5394   -175.3103    157.6360
          3     -48.6506    177.4449   -459.1604         -48.6506    177.4449   -448.6425
          (    -355.1095    567.5723      0.7146 ) (    -344.4936    567.6291      0.7148 )
    3     1    -420.1463   -197.3557     48.2406        -409.5280   -197.3557     48.2406
          2    -212.5394   -186.0218   -157.6360        -212.5394   -175.3103   -157.6360
          3      48.6506   -177.4449   -459.1604          48.6506   -177.4449   -448.6425
          (    -355.1095    567.5723      0.7146 ) (    -344.4936    567.6291      0.7148 )
    4     1    -420.1463    197.3557    -48.2406        -409.5280    197.3557    -48.2406
          2     212.5394   -186.0218   -157.6360         212.5394   -175.3103   -157.6360
          3     -48.6506   -177.4449   -459.1604         -48.6506   -177.4449   -448.6425
          (    -355.1095    567.5723      0.7146 ) (    -344.4936    567.6291      0.7148 )
    5     1    -420.1463    197.3557     48.2406        -409.5280    197.3557     48.2406
          2     212.5394   -186.0218    157.6360         212.5394   -175.3103    157.6360
          3      48.6506    177.4449   -459.1604          48.6506    177.4449   -448.6425
          (    -355.1095    567.5723      0.7146 ) (    -344.4936    567.6291      0.7148 )
    6     1    -420.1463   -197.3557    -48.2406        -409.5280   -197.3557    -48.2406
          2    -212.5394   -186.0218    157.6360        -212.5394   -175.3103    157.6360
          3     -48.6506    177.4449   -459.1604         -48.6506    177.4449   -448.6425
          (    -355.1095    567.5723      0.7146 ) (    -344.4936    567.6291      0.7148 )
    7     1    -420.1463   -197.3557     48.2406        -409.5280   -197.3557     48.2406
          2    -212.5394   -186.0218   -157.6360        -212.5394   -175.3103   -157.6360
          3      48.6506   -177.4449   -459.1604          48.6506   -177.4449   -448.6425
          (    -355.1095    567.5723      0.7146 ) (    -344.4936    567.6291      0.7148 )
    8     1    -420.1463    197.3557    -48.2406        -409.5280    197.3557    -48.2406
          2     212.5394   -186.0218   -157.6360         212.5394   -175.3103   -157.6360
          3     -48.6506   -177.4449   -459.1604         -48.6506   -177.4449   -448.6425
          (    -355.1095    567.5723      0.7146 ) (    -344.4936    567.6291      0.7148 )
    9     1    -459.9530     -0.0000     23.4652        -449.3348     -0.0000     23.4652
          2       0.0000   -513.9410      0.0000           0.0000   -503.2295      0.0000
          3     -18.8035      0.0000    -51.5043         -18.8035      0.0000    -40.9864
          (    -341.7994    462.4501      0.7666 ) (    -331.1836    462.2564      0.7669 )
   10     1    -459.9530      0.0000    -23.4652        -449.3348      0.0000    -23.4652
          2      -0.0000   -513.9410     -0.0000          -0.0000   -503.2295     -0.0000
          3      18.8035     -0.0000    -51.5043          18.8035     -0.0000    -40.9864
          (    -341.7994    462.4501      0.7666 ) (    -331.1836    462.2564      0.7669 )
   11     1    -459.9530     -0.0000     23.4652        -449.3348     -0.0000     23.4652
          2       0.0000   -513.9410      0.0000           0.0000   -503.2295      0.0000
          3     -18.8035      0.0000    -51.5043         -18.8035      0.0000    -40.9864
          (    -341.7994    462.4501      0.7666 ) (    -331.1836    462.2564      0.7669 )
   12     1    -459.9530      0.0000    -23.4652        -449.3348      0.0000    -23.4652
          2      -0.0000   -513.9410      0.0000          -0.0000   -503.2295      0.0000
          3      18.8035     -0.0000    -51.5043          18.8035     -0.0000    -40.9864
          (    -341.7994    462.4501      0.7666 ) (    -331.1836    462.2564      0.7669 )
   13     1     -77.8249      0.0000   -135.2853         -67.2066      0.0000   -135.2853
          2      -0.0000   -536.5830      0.0000          -0.0000   -525.8714      0.0000
          3     -95.8523      0.0000   -466.5843         -95.8523      0.0000   -456.0664
          (    -360.3307    490.5191      0.8441 ) (    -349.7148    490.4187      0.8448 )
   14     1     -77.8249      0.0000    135.2853         -67.2066      0.0000    135.2853
          2       0.0000   -536.5830      0.0000           0.0000   -525.8714      0.0000
          3      95.8523      0.0000   -466.5843          95.8523      0.0000   -456.0664
          (    -360.3307    490.5191      0.8441 ) (    -349.7148    490.4187      0.8448 )
   15     1     -77.8249     -0.0000   -135.2853         -67.2066     -0.0000   -135.2853
          2      -0.0000   -536.5830      0.0000          -0.0000   -525.8714      0.0000
          3     -95.8523      0.0000   -466.5843         -95.8523      0.0000   -456.0664
          (    -360.3307    490.5191      0.8441 ) (    -349.7148    490.4187      0.8448 )
   16     1     -77.8249     -0.0000    135.2853         -67.2066     -0.0000    135.2853
          2       0.0000   -536.5830      0.0000           0.0000   -525.8714      0.0000
          3      95.8523     -0.0000   -466.5843          95.8523     -0.0000   -456.0664
          (    -360.3307    490.5191      0.8441 ) (    -349.7148    490.4187      0.8448 )
   17     1   -1361.8106      0.0000     -5.6669       -1351.1924      0.0000     -5.6669
          2       0.0000  -1335.0225     -0.0000           0.0000  -1324.3110     -0.0000
          3       8.6309     -0.0000  -1404.3811           8.6309     -0.0000  -1393.8632
          (   -1367.0714     69.4101     -0.2296 ) (   -1356.4555     69.6036     -0.2291 )
   18     1   -1361.8106     -0.0000      5.6669       -1351.1924     -0.0000      5.6669
          2      -0.0000  -1335.0225      0.0000          -0.0000  -1324.3110      0.0000
          3      -8.6309     -0.0000  -1404.3811          -8.6309     -0.0000  -1393.8632
          (   -1367.0714     69.4101     -0.2296 ) (   -1356.4555     69.6036     -0.2291 )
   19     1   -1361.8106     -0.0000     -5.6669       -1351.1924     -0.0000     -5.6669
          2       0.0000  -1335.0225     -0.0000           0.0000  -1324.3110     -0.0000
          3       8.6309     -0.0000  -1404.3811           8.6309     -0.0000  -1393.8632
          (   -1367.0714     69.4101     -0.2296 ) (   -1356.4555     69.6036     -0.2291 )
   20     1   -1361.8106      0.0000      5.6669       -1351.1924      0.0000      5.6669
          2       0.0000  -1335.0225      0.0000           0.0000  -1324.3110      0.0000
          3      -8.6309     -0.0000  -1404.3811          -8.6309     -0.0000  -1393.8632
          (   -1367.0714     69.4101     -0.2296 ) (   -1356.4555     69.6036     -0.2291 )
   21     1    5585.7569     -0.0000      5.7856        5596.3751     -0.0000      5.7856
          2       0.0000   5490.3890      0.0000           0.0000   5501.1006      0.0000
          3       1.0005      0.0000   5528.5631           1.0005      0.0000   5539.0810
          (    5534.9030     95.5684      0.2053 ) (    5545.5189     95.4748      0.2086 )
   22     1    5585.7569      0.0000     -5.7856        5596.3751      0.0000     -5.7856
          2       0.0000   5490.3890      0.0000           0.0000   5501.1006      0.0000
          3      -1.0005      0.0000   5528.5631          -1.0005      0.0000   5539.0810
          (    5534.9030     95.5684      0.2053 ) (    5545.5189     95.4748      0.2086 )
   23     1    5585.7569     -0.0000      5.7856        5596.3751     -0.0000      5.7856
          2       0.0000   5490.3890      0.0000           0.0000   5501.1006      0.0000
          3       1.0005      0.0000   5528.5631           1.0005      0.0000   5539.0810
          (    5534.9030     95.5684      0.2053 ) (    5545.5189     95.4748      0.2086 )
   24     1    5585.7569      0.0000     -5.7856        5596.3751      0.0000     -5.7856
          2       0.0000   5490.3890      0.0000           0.0000   5501.1006      0.0000
          3      -1.0005      0.0000   5528.5631          -1.0005      0.0000   5539.0810
          (    5534.9030     95.5684      0.2053 ) (    5545.5189     95.4748      0.2086 )
   25     1    5485.1904    171.4823     35.5463        5495.8086    171.4823     35.5463
          2      90.6358   5556.3236     25.7456          90.6358   5567.0352     25.7456
          3      75.9983     69.6009   5509.5847          75.9983     69.6009   5520.1026
          (    5517.0329    303.1074      0.3424 ) (    5527.6488    303.1134      0.3431 )
   26     1    5485.1904   -171.4823    -35.5463        5495.8086   -171.4823    -35.5463
          2     -90.6358   5556.3236     25.7456         -90.6358   5567.0352     25.7456
          3     -75.9983     69.6009   5509.5847         -75.9983     69.6009   5520.1026
          (    5517.0329    303.1074      0.3424 ) (    5527.6488    303.1134      0.3431 )
   27     1    5485.1904   -171.4823     35.5463        5495.8086   -171.4823     35.5463
          2     -90.6358   5556.3236    -25.7456         -90.6358   5567.0352    -25.7456
          3      75.9983    -69.6009   5509.5847          75.9983    -69.6009   5520.1026
          (    5517.0329    303.1074      0.3424 ) (    5527.6488    303.1134      0.3431 )
   28     1    5485.1904    171.4823    -35.5463        5495.8086    171.4823    -35.5463
          2      90.6358   5556.3236    -25.7456          90.6358   5567.0352    -25.7456
          3     -75.9983    -69.6009   5509.5847         -75.9983    -69.6009   5520.1026
          (    5517.0329    303.1074      0.3424 ) (    5527.6488    303.1134      0.3431 )
   29     1    5485.1904    171.4823     35.5463        5495.8086    171.4823     35.5463
          2      90.6358   5556.3236     25.7456          90.6358   5567.0352     25.7456
          3      75.9983     69.6009   5509.5847          75.9983     69.6009   5520.1026
          (    5517.0329    303.1074      0.3424 ) (    5527.6488    303.1134      0.3431 )
   30     1    5485.1904   -171.4823    -35.5463        5495.8086   -171.4823    -35.5463
          2     -90.6358   5556.3236     25.7456         -90.6358   5567.0352     25.7456
          3     -75.9983     69.6009   5509.5847         -75.9983     69.6009   5520.1026
          (    5517.0329    303.1074      0.3424 ) (    5527.6488    303.1134      0.3431 )
   31     1    5485.1904   -171.4823     35.5463        5495.8086   -171.4823     35.5463
          2     -90.6358   5556.3236    -25.7456         -90.6358   5567.0352    -25.7456
          3      75.9983    -69.6009   5509.5847          75.9983    -69.6009   5520.1026
          (    5517.0329    303.1074      0.3424 ) (    5527.6488    303.1134      0.3431 )
   32     1    5485.1904    171.4823    -35.5463        5495.8086    171.4823    -35.5463
          2      90.6358   5556.3236    -25.7456          90.6358   5567.0352    -25.7456
          3     -75.9983    -69.6009   5509.5847         -75.9983    -69.6009   5520.1026
          (    5517.0329    303.1074      0.3424 ) (    5527.6488    303.1134      0.3431 )
```

The susceptibility's mean is -390.1. For a cell of 719.4 Å³ that is -0.900×10⁻⁶ by volume, so the sample's own field adds −(8π/3) × (-0.900) = 7.54 ppm. Atom 1's tensor without that term has the diagonal -420.15, -186.02, -459.16, whose mean is -355.11. With the term, and averaged over like atoms, O1 has -347.57 ppm. Like atoms differ by at most 0.00 ppm before they are averaged.

| Site | σ₁₁ | σ₂₂ | σ₃₃ | Isotropic |
| --- | --- | --- | --- | --- |
| O1 | -563.8 | -482.8 | 3.9 | -347.6 |
| O2 | -506.3 | -452.4 | -44.1 | -334.3 |
| O3 | -528.9 | -490.9 | -38.5 | -352.8 |
| V1 | -1397.0 | -1354.2 | -1327.4 | -1359.5 |
| Cs1 | 5498.1 | 5535.8 | 5593.5 | 5542.4 |
| Cs2 | 5390.4 | 5489.9 | 5693.5 | 5524.6 |

| Site | Atoms | Isotropic shielding (ppm) | Span (ppm) | Skew |
| --- | --- | --- | --- | --- |
| O1 | 8 | -347.5 ± 0.1 | 567.8 ± 0.1 | +0.72 |
| O2 | 4 | -334.5 ± 0.3 | 462.4 ± 0.2 | +0.77 |
| O3 | 4 | -352.8 ± <0.1 | 490.5 ± 0.1 | +0.85 |
| V1 | 4 | -1360.3 ± 0.8 | 70.4 ± 0.8 | -0.24 |
| Cs1 | 4 | 5541.7 ± 0.7 | 95.4 ± <0.1 | +0.22 |
| Cs2 | 8 | 5524.0 ± 0.5 | 302.8 ± 0.4 | +0.36 |

### Cs2NaPO4, a competing phase

Within 0.02 Å its space group is P21/m, and its cell of 16 atoms has these vectors in Å, which fix x, y and z: a₁ = (5.8624, 0.0000, 0.0000); a₂ = (0.0000, 5.9628, 0.0000); a₃ = (-0.2815, 0.0000, 8.0566). Each atom's number in VASP's tables for this cell (a supercell has its own), its site and its fractional coordinates are:

```
  1 O1    0.84367 0.96046 0.33161
  2 O1    0.15633 0.46046 0.66839
  3 O1    0.15633 0.03954 0.66839
  4 O1    0.84367 0.53954 0.33161
  5 O2    0.46734 0.75000 0.33298
  6 O3    0.69994 0.75000 0.07484
  7 O2    0.53266 0.25000 0.66702
  8 O3    0.30006 0.25000 0.92517
  9 Na1   0.14040 0.75000 0.47818
 10 Na1   0.85960 0.25000 0.52182
 11 P1    0.28777 0.25000 0.73361
 12 P1    0.71223 0.75000 0.26639
 13 Cs1   0.33899 0.25000 0.30818
 14 Cs1   0.66101 0.75000 0.69182
 15 Cs2   0.79925 0.25000 0.00327
 16 Cs2   0.20075 0.75000 0.99673
```

| Site | Atoms in the cell | Neighbours (within 1.2 times either atom's nearest, as they are or scaled by covalent radii, with no atom but hydrogen between; a cation among anions lists only those) |
| --- | --- | --- |
| O1 | 4 | 1 P at 1.55 Å; 2 Na at 2.31–2.42 Å; 4 Cs at 3.16–3.43 Å |
| O2 | 2 | 1 P at 1.55 Å; 1 Na at 2.28 Å; 4 Cs at 3.07–3.08 Å |
| O3 | 2 | 1 P at 1.54 Å; 5 Cs at 2.97–3.10 Å |
| Na1 | 2 | 5 O at 2.28–2.42 Å |
| P1 | 2 | 4 O at 1.54–1.55 Å |
| Cs1 | 2 | 10 O at 3.07–3.43 Å |
| Cs2 | 2 | 7 O at 2.97–3.16 Å |

The main mesh makes the crystal repeat after at least 29.3 Å, with 100 k-points. On it r²SCAN-L's least direct gap is 5.37 eV. VASP's susceptibility, in 10⁻⁶ cm³ per mole of cells, and its tensors, in ppm, are:

```
Approximate magnetic susceptibility, vGv (10^-6 cm^3/mole)
     1       -178.348325          0.000000         -0.556397
     2          0.000000       -180.634918          0.000000
     3         -0.528029          0.000000       -177.338322

CSA tensor (J. Mason, Solid State Nucl. Magn. Reson. 2, 285 (1993))
  for chemical shielding  (including the isotropic core contribution)
  BDIR labels direction of applied magnetic field (i.e. B0)
  For BDIR==1, B0 along x-axis, etc.
  Induced field listed along cartesian directions for each BDIR
 ------------------------------------------------------------------------------------------
                 EXCLUDING G=0 CONTRIBUTION              INCLUDING G=0 CONTRIBUTION
 ------------------------------------------------------------------------------------------
  ion  BDIR            X           Y           Z                X           Y           Z
          (   iso_shield        span        skew ) (   iso_shield        span        skew )
 ------------------------------------------------------------------------------------------
    1     1     136.2258     21.0668      4.7957         147.9945     21.0668      4.8231
          2      15.6620    148.1548      5.4749          15.6620    160.0161      5.4749
          3      -0.8019      1.4478    121.9074          -0.7741      1.4478    133.6229
          (     135.4293     40.4987      0.9208 ) (     147.2112     40.5978      0.9186 )
    2     1     136.2258    -21.0668      4.7957         147.9945    -21.0668      4.8231
          2     -15.6620    148.1548     -5.4749         -15.6620    160.0161     -5.4749
          3      -0.8019     -1.4478    121.9074          -0.7741     -1.4478    133.6229
          (     135.4293     40.4987      0.9208 ) (     147.2112     40.5978      0.9186 )
    3     1     136.2258     21.0668      4.7957         147.9945     21.0668      4.8231
          2      15.6620    148.1548      5.4749          15.6620    160.0161      5.4749
          3      -0.8019      1.4478    121.9074          -0.7741      1.4478    133.6229
          (     135.4293     40.4987      0.9208 ) (     147.2112     40.5978      0.9186 )
    4     1     136.2258    -21.0668      4.7957         147.9945    -21.0668      4.8231
          2     -15.6620    148.1548     -5.4749         -15.6620    160.0161     -5.4749
          3      -0.8019     -1.4478    121.9074          -0.7741     -1.4478    133.6229
          (     135.4293     40.4987      0.9208 ) (     147.2112     40.5978      0.9186 )
    5     1      91.3697      0.0000      0.9073         103.1384      0.0000      0.9347
          2       0.0000    113.4526     -0.0000           0.0000    125.3138     -0.0000
          3       1.7768      0.0000    115.7154           1.8046      0.0000    127.4309
          (     106.8459     24.4932     -0.8092 ) (     118.6277     24.4465     -0.8205 )
    6     1      93.8700      0.0000    -11.7448         105.6387      0.0000    -11.7174
          2       0.0000     84.6741     -0.0000           0.0000     96.5354     -0.0000
          3      -5.5412     -0.0000     69.2570          -5.5134     -0.0000     80.9726
          (      82.6004     30.0766     -0.2068 ) (      94.3822     30.0885     -0.2147 )
    7     1      91.3697      0.0000      0.9073         103.1384      0.0000      0.9347
          2       0.0000    113.4526     -0.0000           0.0000    125.3138     -0.0000
          3       1.7768      0.0000    115.7154           1.8046      0.0000    127.4309
          (     106.8459     24.4932     -0.8092 ) (     118.6277     24.4465     -0.8205 )
    8     1      93.8700      0.0000    -11.7448         105.6387      0.0000    -11.7174
          2       0.0000     84.6741     -0.0000           0.0000     96.5354     -0.0000
          3      -5.5412     -0.0000     69.2570          -5.5134     -0.0000     80.9726
          (      82.6004     30.0766     -0.2068 ) (      94.3822     30.0885     -0.2147 )
    9     1     548.5248      0.0000     -2.7857         560.2934      0.0000     -2.7583
          2       0.0000    541.5546      0.0000           0.0000    553.4158      0.0000
          3      -3.6721      0.0000    547.6963          -3.6442      0.0000    559.4118
          (     545.9252      9.8113      0.3272 ) (     557.7070      9.6682      0.3369 )
   10     1     548.5248      0.0000     -2.7857         560.2934      0.0000     -2.7583
          2       0.0000    541.5546      0.0000           0.0000    553.4158      0.0000
          3      -3.6721      0.0000    547.6963          -3.6442      0.0000    559.4118
          (     545.9252      9.8113      0.3272 ) (     557.7070      9.6682      0.3369 )
   11     1     288.7763      0.0000     -2.0196         300.5450      0.0000     -1.9922
          2       0.0000    292.2411      0.0000           0.0000    304.1024      0.0000
          3      -2.0839      0.0000    296.8002          -2.0561      0.0000    308.5157
          (     292.6058      9.0123      0.1214 ) (     304.3877      8.9398      0.0957 )
   12     1     288.7763      0.0000     -2.0196         300.5450      0.0000     -1.9922
          2       0.0000    292.2411      0.0000           0.0000    304.1024      0.0000
          3      -2.0839      0.0000    296.8002          -2.0561      0.0000    308.5157
          (     292.6058      9.0123      0.1214 ) (     304.3877      8.9398      0.0957 )
   13     1    5415.2786     -0.0000    -13.1879        5427.0473     -0.0000    -13.1605
          2       0.0000   5536.5787     -0.0000           0.0000   5548.4400     -0.0000
          3      -6.3302     -0.0000   5529.9762          -6.3024     -0.0000   5541.6917
          (    5493.9445    122.1245     -0.9054 ) (    5505.7263    122.2128     -0.9030 )
   14     1    5415.2786     -0.0000    -13.1879        5427.0473     -0.0000    -13.1605
          2       0.0000   5536.5787     -0.0000           0.0000   5548.4400     -0.0000
          3      -6.3302     -0.0000   5529.9762          -6.3024     -0.0000   5541.6917
          (    5493.9445    122.1245     -0.9054 ) (    5505.7263    122.2128     -0.9030 )
   15     1    5465.4889      0.0000    -23.6012        5477.2576      0.0000    -23.5738
          2       0.0000   5369.1902     -0.0000           0.0000   5381.0515     -0.0000
          3     -16.4766     -0.0000   5292.2119         -16.4488     -0.0000   5303.9274
          (    5375.6303    177.8515      0.1086 ) (    5387.4121    177.8908      0.1073 )
   16     1    5465.4889      0.0000    -23.6012        5477.2576      0.0000    -23.5738
          2       0.0000   5369.1902     -0.0000           0.0000   5381.0515     -0.0000
          3     -16.4766     -0.0000   5292.2119         -16.4488     -0.0000   5303.9274
          (    5375.6303    177.8515      0.1086 ) (    5387.4121    177.8908      0.1073 )
```

The susceptibility's mean is -178.8. For a cell of 281.6 Å³ that is -1.054×10⁻⁶ by volume, so the sample's own field adds −(8π/3) × (-1.054) = 8.83 ppm. Atom 1's tensor without that term has the diagonal 136.23, 148.15, 121.91, whose mean is 135.43. With the term, and averaged over like atoms, O1 has 144.26 ppm. Like atoms differ by at most 0.00 ppm before they are averaged.

| Site | σ₁₁ | σ₂₂ | σ₃₃ | Isotropic |
| --- | --- | --- | --- | --- |
| O1 | 130.2 | 131.8 | 170.8 | 144.3 |
| O2 | 100.1 | 122.4 | 124.6 | 115.7 |
| O3 | 75.3 | 93.6 | 105.4 | 91.4 |
| Na1 | 550.5 | 553.7 | 560.1 | 554.8 |
| P1 | 297.1 | 301.2 | 306.0 | 301.4 |
| Cs1 | 5423.3 | 5539.6 | 5545.5 | 5502.8 |
| Cs2 | 5298.7 | 5378.1 | 5476.6 | 5384.5 |

The coarser mesh makes the crystal repeat after at least 23.4 Å, with 48 k-points. On it r²SCAN-L's least direct gap is 5.51 eV. VASP's susceptibility, in 10⁻⁶ cm³ per mole of cells, and its tensors, in ppm, are:

```
Approximate magnetic susceptibility, vGv (10^-6 cm^3/mole)
     1       -178.384458          0.000000         -0.449046
     2          0.000000       -180.672968          0.000000
     3         -0.618361          0.000000       -177.272355

CSA tensor (J. Mason, Solid State Nucl. Magn. Reson. 2, 285 (1993))
  for chemical shielding  (including the isotropic core contribution)
  BDIR labels direction of applied magnetic field (i.e. B0)
  For BDIR==1, B0 along x-axis, etc.
  Induced field listed along cartesian directions for each BDIR
 ------------------------------------------------------------------------------------------
                 EXCLUDING G=0 CONTRIBUTION              INCLUDING G=0 CONTRIBUTION
 ------------------------------------------------------------------------------------------
  ion  BDIR            X           Y           Z                X           Y           Z
          (   iso_shield        span        skew ) (   iso_shield        span        skew )
 ------------------------------------------------------------------------------------------
    1     1     136.2520     21.0642      4.7947         148.0270     21.0642      4.8165
          2      15.6668    148.1749      5.4852          15.6668    160.0402      5.4852
          3      -0.7986      1.4488    121.9625          -0.7644      1.4488    133.6778
          (     135.4631     40.4732      0.9219 ) (     147.2483     40.5764      0.9195 )
    2     1     136.2520    -21.0642      4.7947         148.0270    -21.0642      4.8165
          2     -15.6668    148.1749     -5.4852         -15.6668    160.0402     -5.4852
          3      -0.7986     -1.4488    121.9625          -0.7644     -1.4488    133.6778
          (     135.4631     40.4732      0.9219 ) (     147.2483     40.5764      0.9195 )
    3     1     136.2520     21.0642      4.7947         148.0270     21.0642      4.8165
          2      15.6668    148.1749      5.4852          15.6668    160.0402      5.4852
          3      -0.7986      1.4488    121.9625          -0.7644      1.4488    133.6778
          (     135.4631     40.4732      0.9219 ) (     147.2483     40.5764      0.9195 )
    4     1     136.2520    -21.0642      4.7947         148.0270    -21.0642      4.8165
          2     -15.6668    148.1749     -5.4852         -15.6668    160.0402     -5.4852
          3      -0.7986     -1.4488    121.9625          -0.7644     -1.4488    133.6778
          (     135.4631     40.4732      0.9219 ) (     147.2483     40.5764      0.9195 )
    5     1      91.3807     -0.0000      0.8951         103.1557     -0.0000      0.9169
          2       0.0000    113.4867     -0.0000           0.0000    125.3520     -0.0000
          3       1.7623      0.0000    115.8069           1.7965      0.0000    127.5222
          (     106.8914     24.5704     -0.8053 ) (     118.6766     24.5171     -0.8168 )
    6     1      93.8955      0.0000    -11.7349         105.6705      0.0000    -11.7131
          2       0.0000     84.7109      0.0000           0.0000     96.5762      0.0000
          3      -5.5189      0.0000     69.2762          -5.4847      0.0000     80.9914
          (      82.6275     30.0634     -0.2079 ) (      94.4127     30.0802     -0.2158 )
    7     1      91.3807     -0.0000      0.8951         103.1557     -0.0000      0.9169
          2       0.0000    113.4867     -0.0000           0.0000    125.3520     -0.0000
          3       1.7623      0.0000    115.8069           1.7965      0.0000    127.5222
          (     106.8914     24.5704     -0.8053 ) (     118.6766     24.5171     -0.8168 )
    8     1      93.8955      0.0000    -11.7349         105.6705      0.0000    -11.7131
          2       0.0000     84.7109      0.0000           0.0000     96.5762      0.0000
          3      -5.5189      0.0000     69.2762          -5.4847      0.0000     80.9914
          (      82.6275     30.0634     -0.2079 ) (      94.4127     30.0802     -0.2158 )
    9     1     548.5433     -0.0000     -2.7865         560.3183     -0.0000     -2.7647
          2       0.0000    541.5601      0.0000           0.0000    553.4254      0.0000
          3      -3.6752      0.0000    547.7002          -3.6410      0.0000    559.4155
          (     545.9345      9.8199      0.3272 ) (     557.7198      9.6760      0.3371 )
   10     1     548.5433     -0.0000     -2.7865         560.3183     -0.0000     -2.7647
          2       0.0000    541.5601      0.0000           0.0000    553.4254      0.0000
          3      -3.6752      0.0000    547.7002          -3.6410      0.0000    559.4155
          (     545.9345      9.8199      0.3272 ) (     557.7198      9.6760      0.3371 )
   11     1     288.7700     -0.0000     -2.0197         300.5451     -0.0000     -1.9979
          2       0.0000    292.2403      0.0000           0.0000    304.1056      0.0000
          3      -2.0865      0.0000    296.7994          -2.0522      0.0000    308.5147
          (     292.6032      9.0184      0.1207 ) (     304.3884      8.9397      0.0949 )
   12     1     288.7700     -0.0000     -2.0197         300.5451     -0.0000     -1.9979
          2       0.0000    292.2403      0.0000           0.0000    304.1056      0.0000
          3      -2.0865      0.0000    296.7994          -2.0522      0.0000    308.5147
          (     292.6032      9.0184      0.1207 ) (     304.3884      8.9397      0.0949 )
   13     1    5415.4145      0.0000    -13.1668        5427.1895      0.0000    -13.1450
          2      -0.0000   5536.8879     -0.0000          -0.0000   5548.7532     -0.0000
          3      -6.3341      0.0000   5530.3645          -6.2998      0.0000   5542.0798
          (    5494.2223    122.2946     -0.9067 ) (    5506.0075    122.3807     -0.9043 )
   14     1    5415.4145      0.0000    -13.1668        5427.1895      0.0000    -13.1450
          2      -0.0000   5536.8879     -0.0000          -0.0000   5548.7532     -0.0000
          3      -6.3341      0.0000   5530.3645          -6.2998      0.0000   5542.0798
          (    5494.2223    122.2946     -0.9067 ) (    5506.0075    122.3807     -0.9043 )
   15     1    5465.6681      0.0000    -23.5950        5477.4432      0.0000    -23.5732
          2       0.0000   5369.4665      0.0000           0.0000   5381.3318      0.0000
          3     -16.5018     -0.0000   5292.3474         -16.4675     -0.0000   5304.0627
          (    5375.8273    177.8983      0.1073 ) (    5387.6125    177.9439      0.1059 )
   16     1    5465.6681      0.0000    -23.5950        5477.4432      0.0000    -23.5732
          2       0.0000   5369.4665      0.0000           0.0000   5381.3318      0.0000
          3     -16.5018     -0.0000   5292.3474         -16.4675     -0.0000   5304.0627
          (    5375.8273    177.8983      0.1073 ) (    5387.6125    177.9439      0.1059 )
```

The susceptibility's mean is -178.8. For a cell of 281.6 Å³ that is -1.054×10⁻⁶ by volume, so the sample's own field adds −(8π/3) × (-1.054) = 8.83 ppm. Atom 1's tensor without that term has the diagonal 136.25, 148.17, 121.96, whose mean is 135.46. With the term, and averaged over like atoms, O1 has 144.29 ppm. Like atoms differ by at most 0.00 ppm before they are averaged.

| Site | σ₁₁ | σ₂₂ | σ₃₃ | Isotropic |
| --- | --- | --- | --- | --- |
| O1 | 130.2 | 131.9 | 170.8 | 144.3 |
| O2 | 100.1 | 122.4 | 124.6 | 115.7 |
| O3 | 75.3 | 93.6 | 105.4 | 91.5 |
| Na1 | 550.5 | 553.7 | 560.1 | 554.8 |
| P1 | 297.1 | 301.2 | 306.0 | 301.4 |
| Cs1 | 5423.4 | 5539.9 | 5545.8 | 5503.1 |
| Cs2 | 5298.8 | 5378.4 | 5476.8 | 5384.7 |

| Site | Atoms | Isotropic shielding (ppm) | Span (ppm) | Skew |
| --- | --- | --- | --- | --- |
| O1 | 4 | 144.3 ± <0.1 | 40.6 ± <0.1 | +0.92 |
| O2 | 2 | 115.7 ± <0.1 | 24.4 ± 0.1 | -0.82 |
| O3 | 2 | 91.4 ± <0.1 | 30.1 ± <0.1 | -0.22 |
| Na1 | 2 | 554.8 ± <0.1 | 9.7 ± <0.1 | +0.34 |
| P1 | 2 | 301.4 ± <0.1 | 8.9 ± <0.1 | +0.09 |
| Cs1 | 2 | 5502.8 ± 0.3 | 122.2 ± 0.2 | -0.90 |
| Cs2 | 2 | 5384.5 ± 0.2 | 177.9 ± 0.1 | +0.11 |

### Cs2NaVO4, a competing phase

Within 0.02 Å its space group is P21/m, and its cell of 16 atoms has these vectors in Å, which fix x, y and z: a₁ = (5.9949, 0.0000, 0.0000); a₂ = (0.0000, 6.1027, 0.0000); a₃ = (-0.4120, 0.0000, 8.2480). Each atom's number in VASP's tables for this cell (a supercell has its own), its site and its fractional coordinates are:

```
  1 O1    0.14813 0.97678 0.66928
  2 O1    0.85187 0.47678 0.33072
  3 O1    0.85187 0.02322 0.33072
  4 O1    0.14813 0.52322 0.66928
  5 O2    0.44160 0.25000 0.32604
  6 O3    0.69609 0.25000 0.05186
  7 O2    0.55840 0.75000 0.67396
  8 O3    0.30391 0.75000 0.94815
  9 Na1   0.12995 0.25000 0.47538
 10 Na1   0.87005 0.75000 0.52462
 11 V1    0.29151 0.75000 0.74106
 12 V1    0.70849 0.25000 0.25894
 13 Cs1   0.80187 0.75000 0.00939
 14 Cs1   0.19813 0.25000 0.99061
 15 Cs2   0.65788 0.25000 0.68412
 16 Cs2   0.34212 0.75000 0.31588
```

| Site | Atoms in the cell | Neighbours (within 1.2 times either atom's nearest, as they are or scaled by covalent radii, with no atom but hydrogen between; a cation among anions lists only those) |
| --- | --- | --- |
| O1 | 4 | 1 V at 1.72 Å; 2 Na at 2.31–2.43 Å; 4 Cs at 3.14–3.48 Å |
| O2 | 2 | 1 V at 1.72 Å; 1 Na at 2.29 Å; 4 Cs at 3.07–3.17 Å |
| O3 | 2 | 1 V at 1.71 Å; 5 Cs at 3.00–3.14 Å |
| Na1 | 2 | 5 O at 2.29–2.43 Å |
| V1 | 2 | 4 O at 1.71–1.72 Å |
| Cs1 | 2 | 7 O at 3.00–3.14 Å |
| Cs2 | 2 | 10 O at 3.03–3.48 Å |

The main mesh makes the crystal repeat after at least 30 Å, with 100 k-points. On it r²SCAN-L's least direct gap is 4.20 eV. VASP's susceptibility, in 10⁻⁶ cm³ per mole of cells, and its tensors, in ppm, are:

```
Approximate magnetic susceptibility, vGv (10^-6 cm^3/mole)
     1       -148.100855          0.000000         -0.823944
     2          0.000000       -151.065601          0.000000
     3         -0.681367          0.000000       -146.251637

CSA tensor (J. Mason, Solid State Nucl. Magn. Reson. 2, 285 (1993))
  for chemical shielding  (including the isotropic core contribution)
  BDIR labels direction of applied magnetic field (i.e. B0)
  For BDIR==1, B0 along x-axis, etc.
  Induced field listed along cartesian directions for each BDIR
 ------------------------------------------------------------------------------------------
                 EXCLUDING G=0 CONTRIBUTION              INCLUDING G=0 CONTRIBUTION
 ------------------------------------------------------------------------------------------
  ion  BDIR            X           Y           Z                X           Y           Z
          (   iso_shield        span        skew ) (   iso_shield        span        skew )
 ------------------------------------------------------------------------------------------
    1     1    -322.7965   -200.8786     79.9964        -313.5355   -200.8786     80.0445
          2    -196.4752   -126.1333   -120.3674        -196.4752   -116.7483   -120.3674
          3      77.0248   -124.5130   -373.5501          77.0540   -124.5130   -364.3857
          (    -274.1600    493.7776      0.9080 ) (    -264.8898    493.8350      0.9084 )
    2     1    -322.7965    200.8786     79.9964        -313.5355    200.8786     80.0445
          2     196.4752   -126.1333    120.3674         196.4752   -116.7483    120.3674
          3      77.0248    124.5130   -373.5501          77.0540    124.5130   -364.3857
          (    -274.1600    493.7776      0.9080 ) (    -264.8898    493.8350      0.9084 )
    3     1    -322.7965   -200.8786     79.9964        -313.5355   -200.8786     80.0445
          2    -196.4752   -126.1333   -120.3674        -196.4752   -116.7483   -120.3674
          3      77.0248   -124.5130   -373.5501          77.0540   -124.5130   -364.3857
          (    -274.1600    493.7776      0.9080 ) (    -264.8898    493.8350      0.9084 )
    4     1    -322.7965    200.8786     79.9964        -313.5355    200.8786     80.0445
          2     196.4752   -126.1333    120.3674         196.4752   -116.7483    120.3674
          3      77.0248    124.5130   -373.5501          77.0540    124.5130   -364.3857
          (    -274.1600    493.7776      0.9080 ) (    -264.8898    493.8350      0.9084 )
    5     1     -81.6257      0.0000   -128.7187         -72.3647      0.0000   -128.6706
          2       0.0000   -457.2797      0.0000           0.0000   -447.8947      0.0000
          3    -158.8171      0.0000   -424.8356        -158.7879      0.0000   -415.6712
          (    -321.2470    447.7386      0.9115 ) (    -311.9769    447.7630      0.9106 )
    6     1    -556.1430     -0.0000    -34.1798        -546.8820     -0.0000    -34.1317
          2       0.0000   -558.2763      0.0000           0.0000   -548.8913      0.0000
          3       4.2118      0.0000    -29.9101           4.2410      0.0000    -20.7456
          (    -381.4431    528.7925      0.9935 ) (    -372.1730    528.5698      0.9940 )
    7     1     -81.6257      0.0000   -128.7187         -72.3647      0.0000   -128.6706
          2       0.0000   -457.2797      0.0000           0.0000   -447.8947      0.0000
          3    -158.8171      0.0000   -424.8356        -158.7879      0.0000   -415.6712
          (    -321.2470    447.7386      0.9115 ) (    -311.9769    447.7630      0.9106 )
    8     1    -556.1430     -0.0000    -34.1798        -546.8820     -0.0000    -34.1317
          2       0.0000   -558.2763      0.0000           0.0000   -548.8913      0.0000
          3       4.2118      0.0000    -29.9101           4.2410      0.0000    -20.7456
          (    -381.4431    528.7925      0.9935 ) (    -372.1730    528.5698      0.9940 )
    9     1     555.0003      0.0000    -11.7755         564.2613      0.0000    -11.7274
          2       0.0000    545.2457      0.0000           0.0000    554.6307      0.0000
          3     -14.2350     -0.0000    561.8606         -14.2058     -0.0000    571.0251
          (     554.0355     26.9001      0.9803 ) (     563.3057     26.8007      0.9711 )
   10     1     555.0003      0.0000    -11.7755         564.2613      0.0000    -11.7274
          2       0.0000    545.2457      0.0000           0.0000    554.6307      0.0000
          3     -14.2350     -0.0000    561.8606         -14.2058     -0.0000    571.0251
          (     554.0355     26.9001      0.9803 ) (     563.3057     26.8007      0.9711 )
   11     1   -1363.2546     -0.0000      8.9876       -1353.9936     -0.0000      9.0358
          2       0.0000  -1368.2006      0.0000           0.0000  -1358.8156      0.0000
          3       5.9093     -0.0000  -1378.7416           5.9385     -0.0000  -1369.5772
          (   -1370.0656     21.4888     -0.2604 ) (   -1360.7954     21.6120     -0.2748 )
   12     1   -1363.2546     -0.0000      8.9876       -1353.9936     -0.0000      9.0358
          2       0.0000  -1368.2006      0.0000           0.0000  -1358.8156      0.0000
          3       5.9093     -0.0000  -1378.7416           5.9385     -0.0000  -1369.5772
          (   -1370.0656     21.4888     -0.2604 ) (   -1360.7954     21.6120     -0.2748 )
   13     1    5709.8317     -0.0000   -110.0070        5719.0927     -0.0000   -109.9588
          2       0.0000   5619.5964      0.0000           0.0000   5628.9814      0.0000
          3     -41.2386      0.0000   5378.7221         -41.2094      0.0000   5387.8865
          (    5569.3834    364.0176     -0.4138 ) (    5578.6536    364.0733     -0.4147 )
   14     1    5709.8317     -0.0000   -110.0070        5719.0927     -0.0000   -109.9588
          2       0.0000   5619.5964      0.0000           0.0000   5628.9814      0.0000
          3     -41.2386      0.0000   5378.7221         -41.2094      0.0000   5387.8865
          (    5569.3834    364.0176     -0.4138 ) (    5578.6536    364.0733     -0.4147 )
   15     1    5392.6279      0.0000    -10.6364        5401.8889      0.0000    -10.5882
          2      -0.0000   5487.7259      0.0000          -0.0000   5497.1109      0.0000
          3     -32.8045      0.0000   5674.4583         -32.7753      0.0000   5683.6228
          (    5518.2707    285.1588      0.3213 ) (    5527.5409    285.0516      0.3203 )
   16     1    5392.6279      0.0000    -10.6364        5401.8889      0.0000    -10.5882
          2      -0.0000   5487.7259      0.0000          -0.0000   5497.1109      0.0000
          3     -32.8045      0.0000   5674.4583         -32.7753      0.0000   5683.6228
          (    5518.2707    285.1588      0.3213 ) (    5527.5409    285.0516      0.3203 )
```

The susceptibility's mean is -148.5. For a cell of 301.8 Å³ that is -0.817×10⁻⁶ by volume, so the sample's own field adds −(8π/3) × (-0.817) = 6.84 ppm. Atom 1's tensor without that term has the diagonal -322.80, -126.13, -373.55, whose mean is -274.16. With the term, and averaged over like atoms, O1 has -267.32 ppm. Like atoms differ by at most 0.00 ppm before they are averaged.

| Site | σ₁₁ | σ₂₂ | σ₃₃ | Isotropic |
| --- | --- | --- | --- | --- |
| O1 | -439.5 | -416.9 | 54.4 | -267.3 |
| O2 | -470.3 | -450.3 | -22.6 | -314.4 |
| O3 | -551.3 | -549.7 | -22.7 | -374.6 |
| Na1 | 551.8 | 552.2 | 578.6 | 560.9 |
| V1 | -1375.0 | -1361.2 | -1353.4 | -1363.2 |
| Cs1 | 5369.0 | 5626.6 | 5733.1 | 5576.2 |
| Cs2 | 5397.8 | 5494.7 | 5682.9 | 5525.1 |

The coarser mesh makes the crystal repeat after at least 24 Å, with 48 k-points. On it r²SCAN-L's least direct gap is 4.21 eV. VASP's susceptibility, in 10⁻⁶ cm³ per mole of cells, and its tensors, in ppm, are:

```
Approximate magnetic susceptibility, vGv (10^-6 cm^3/mole)
     1       -149.502198          0.000000         -0.895233
     2          0.000000       -152.157877          0.000000
     3         -0.757637          0.000000       -147.472852

CSA tensor (J. Mason, Solid State Nucl. Magn. Reson. 2, 285 (1993))
  for chemical shielding  (including the isotropic core contribution)
  BDIR labels direction of applied magnetic field (i.e. B0)
  For BDIR==1, B0 along x-axis, etc.
  Induced field listed along cartesian directions for each BDIR
 ------------------------------------------------------------------------------------------
                 EXCLUDING G=0 CONTRIBUTION              INCLUDING G=0 CONTRIBUTION
 ------------------------------------------------------------------------------------------
  ion  BDIR            X           Y           Z                X           Y           Z
          (   iso_shield        span        skew ) (   iso_shield        span        skew )
 ------------------------------------------------------------------------------------------
    1     1    -322.6401   -200.7918     79.9699        -313.3310   -200.7918     80.0233
          2    -196.3841   -126.0584   -120.3069        -196.3841   -116.6352   -120.3069
          3      76.9942   -124.4232   -373.3985          77.0243   -124.4232   -364.1835
          (    -274.0323    493.5506      0.9081 ) (    -264.7166    493.6059      0.9085 )
    2     1    -322.6401    200.7918     79.9699        -313.3310    200.7918     80.0233
          2     196.3841   -126.0584    120.3069         196.3841   -116.6352    120.3069
          3      76.9942    124.4232   -373.3985          77.0243    124.4232   -364.1835
          (    -274.0323    493.5506      0.9081 ) (    -264.7166    493.6059      0.9085 )
    3     1    -322.6401   -200.7918     79.9699        -313.3310   -200.7918     80.0233
          2    -196.3841   -126.0584   -120.3069        -196.3841   -116.6352   -120.3069
          3      76.9942   -124.4232   -373.3985          77.0243   -124.4232   -364.1835
          (    -274.0323    493.5506      0.9081 ) (    -264.7166    493.6059      0.9085 )
    4     1    -322.6401    200.7918     79.9699        -313.3310    200.7918     80.0233
          2     196.3841   -126.0584    120.3069         196.3841   -116.6352    120.3069
          3      76.9942    124.4232   -373.3985          77.0243    124.4232   -364.1835
          (    -274.0323    493.5506      0.9081 ) (    -264.7166    493.6059      0.9085 )
    5     1     -81.5025      0.0000   -128.6609         -72.1934      0.0000   -128.6075
          2       0.0000   -457.0398     -0.0000           0.0000   -447.6166     -0.0000
          3    -158.6905      0.0000   -424.5306        -158.6603      0.0000   -415.3157
          (    -321.0243    447.4808      0.9119 ) (    -311.7086    447.4994      0.9111 )
    6     1    -555.8513      0.0000    -34.1386        -546.5422      0.0000    -34.0852
          2       0.0000   -557.9909      0.0000           0.0000   -548.5678      0.0000
          3       4.2553      0.0000    -29.8743           4.2855      0.0000    -20.6594
          (    -381.2389    528.5407      0.9935 ) (    -371.9231    528.3302      0.9939 )
    7     1     -81.5025      0.0000   -128.6609         -72.1934      0.0000   -128.6075
          2       0.0000   -457.0398     -0.0000           0.0000   -447.6166     -0.0000
          3    -158.6905      0.0000   -424.5306        -158.6603      0.0000   -415.3157
          (    -321.0243    447.4808      0.9119 ) (    -311.7086    447.4994      0.9111 )
    8     1    -555.8513      0.0000    -34.1386        -546.5422      0.0000    -34.0852
          2       0.0000   -557.9909      0.0000           0.0000   -548.5678      0.0000
          3       4.2553      0.0000    -29.8743           4.2855      0.0000    -20.6594
          (    -381.2389    528.5407      0.9935 ) (    -371.9231    528.3302      0.9939 )
    9     1     554.9720      0.0000    -11.7746         564.2810      0.0000    -11.7211
          2       0.0000    545.2086     -0.0000           0.0000    554.6317     -0.0000
          3     -14.2332     -0.0000    561.8179         -14.2030     -0.0000    571.0328
          (     553.9995     26.8937      0.9806 ) (     563.3152     26.7890      0.9724 )
   10     1     554.9720      0.0000    -11.7746         564.2810      0.0000    -11.7211
          2       0.0000    545.2086     -0.0000           0.0000    554.6317     -0.0000
          3     -14.2332     -0.0000    561.8179         -14.2030     -0.0000    571.0328
          (     553.9995     26.8937      0.9806 ) (     563.3152     26.7890      0.9724 )
   11     1   -1362.8428      0.0000      8.9713       -1353.5337      0.0000      9.0247
          2      -0.0000  -1367.3800      0.0000          -0.0000  -1357.9568      0.0000
          3       5.8412      0.0000  -1378.5407           5.8713      0.0000  -1369.3257
          (   -1369.5878     21.5832     -0.3069 ) (   -1360.2721     21.7090     -0.3199 )
   12     1   -1362.8428      0.0000      8.9713       -1353.5337      0.0000      9.0247
          2      -0.0000  -1367.3800      0.0000          -0.0000  -1357.9568      0.0000
          3       5.8412      0.0000  -1378.5407           5.8713      0.0000  -1369.3257
          (   -1369.5878     21.5832     -0.3069 ) (   -1360.2721     21.7090     -0.3199 )
   13     1    5708.9302      0.0000   -110.2658        5718.2393      0.0000   -110.2124
          2       0.0000   5618.3100      0.0000           0.0000   5627.7332      0.0000
          3     -41.5466     -0.0000   5378.0728         -41.5164     -0.0000   5387.2878
          (    5568.4377    364.0242     -0.4110 ) (    5577.7534    364.0749     -0.4118 )
   14     1    5708.9302      0.0000   -110.2658        5718.2393      0.0000   -110.2124
          2       0.0000   5618.3100      0.0000           0.0000   5627.7332      0.0000
          3     -41.5466     -0.0000   5378.0728         -41.5164     -0.0000   5387.2878
          (    5568.4377    364.0242     -0.4110 ) (    5577.7534    364.0749     -0.4118 )
   15     1    5391.6633      0.0000    -10.8820        5400.9724      0.0000    -10.8285
          2      -0.0000   5486.5136      0.0000          -0.0000   5495.9367      0.0000
          3     -33.0819     -0.0000   5673.2582         -33.0517     -0.0000   5682.4731
          (    5517.1450    285.0061      0.3224 ) (    5526.4607    284.9002      0.3214 )
   16     1    5391.6633      0.0000    -10.8820        5400.9724      0.0000    -10.8285
          2      -0.0000   5486.5136      0.0000          -0.0000   5495.9367      0.0000
          3     -33.0819     -0.0000   5673.2582         -33.0517     -0.0000   5682.4731
          (    5517.1450    285.0061      0.3224 ) (    5526.4607    284.9002      0.3214 )
```

The susceptibility's mean is -149.7. For a cell of 301.8 Å³ that is -0.824×10⁻⁶ by volume, so the sample's own field adds −(8π/3) × (-0.824) = 6.90 ppm. Atom 1's tensor without that term has the diagonal -322.64, -126.06, -373.40, whose mean is -274.03. With the term, and averaged over like atoms, O1 has -267.13 ppm. Like atoms differ by at most 0.00 ppm before they are averaged.

| Site | σ₁₁ | σ₂₂ | σ₃₃ | Isotropic |
| --- | --- | --- | --- | --- |
| O1 | -439.2 | -416.6 | 54.4 | -267.1 |
| O2 | -469.9 | -450.0 | -22.4 | -314.1 |
| O3 | -551.0 | -549.4 | -22.7 | -374.3 |
| Na1 | 551.8 | 552.2 | 578.6 | 560.9 |
| V1 | -1374.7 | -1360.4 | -1353.0 | -1362.7 |
| Cs1 | 5368.3 | 5625.3 | 5732.4 | 5575.3 |
| Cs2 | 5396.9 | 5493.5 | 5681.8 | 5524.0 |

| Site | Atoms | Isotropic shielding (ppm) | Span (ppm) | Skew |
| --- | --- | --- | --- | --- |
| O1 | 4 | -267.3 ± 0.2 | 493.8 ± 0.2 | +0.91 |
| O2 | 2 | -314.4 ± 0.3 | 447.8 ± 0.3 | +0.91 |
| O3 | 2 | -374.6 ± 0.3 | 528.6 ± 0.2 | +0.99 |
| Na1 | 2 | 560.9 ± <0.1 | 26.8 ± <0.1 | +0.97 |
| V1 | 2 | -1363.2 ± 0.5 | 21.6 ± 0.1 | -0.28 |
| Cs1 | 2 | 5576.2 ± 0.9 | 364.1 ± <0.1 | -0.41 |
| Cs2 | 2 | 5525.1 ± 1.1 | 285.1 ± 0.2 | +0.32 |

### Shifts

O's mean shielding in Cs3NbO4 is -230.9 ppm, so O1 has a shift of -230.9 − (88.0) = -318.9 ppm. The others follow in the same way.

| Element | Reference | Its mean shielding (ppm) |
| --- | --- | --- |
| O | Cs3NbO4 | -230.9 |
| Na | Cs2NaAsO4 | 552.4 |
| P | Cs2NaPO4 | 301.4 |
| V | Cs3VO4 | -1360.3 |
| As | Cs2NaAsO4 | 969.1 |
| Nb | Cs3NbO4 | 289.0 |
| Cs | Cs3NbO4 | 5507.8 |

| Phase | Site | Reference | Shift (ppm) |
| --- | --- | --- | --- |
| F2-5 | O1 | Cs3NbO4 | -318.9 ± 7.3 |
| F2-5 | O2 | Cs3NbO4 | +13.9 ± 15.9 |
| F2-5 | O3 | Cs3NbO4 | +78.5 ± 1.3 |
| F2-5 | O4 | Cs3NbO4 | -333.1 ± 12.9 |
| F2-5 | O5 | Cs3NbO4 | -37.3 ± 20.4 |
| F2-5 | O6 | Cs3NbO4 | +141.3 ± 17.9 |
| F2-5 | O7 | Cs3NbO4 | -43.3 ± 2.0 |
| F2-5 | O8 | Cs3NbO4 | +88.3 ± 16.7 |
| F2-5 | O9 | Cs3NbO4 | -334.5 ± 8.8 |
| F2-5 | O10 | Cs3NbO4 | -11.5 ± 2.7 |
| F2-5 | O11 | Cs3NbO4 | +40.8 ± 9.9 |
| F2-5 | O12 | Cs3NbO4 | -341.5 ± 6.2 |
| F2-5 | O13 | Cs3NbO4 | -16.1 ± 14.3 |
| F2-5 | O14 | Cs3NbO4 | -288.7 ± 31.1 |
| F2-5 | O15 | Cs3NbO4 | +135.7 ± 13.8 |
| F2-5 | O16 | Cs3NbO4 | +9.5 ± 18.0 |
| F2-5 | O17 | Cs3NbO4 | -275.0 ± 38.4 |
| F2-5 | O18 | Cs3NbO4 | +74.5 ± 10.8 |
| F2-5 | O19 | Cs3NbO4 | -293.4 ± 22.9 |
| F2-5 | O20 | Cs3NbO4 | +74.5 ± 10.7 |
| F2-5 | O21 | Cs3NbO4 | -4.1 ± 9.3 |
| F2-5 | O22 | Cs3NbO4 | -336.4 ± 25.9 |
| F2-5 | O23 | Cs3NbO4 | +75.0 ± 5.1 |
| F2-5 | O24 | Cs3NbO4 | -38.8 ± 26.7 |
| F2-16 | O1 | Cs3NbO4 | -317.9 |
| F2-16 | O2 | Cs3NbO4 | +14.1 |
| F2-16 | O3 | Cs3NbO4 | -305.9 |
| F2-16 | O4 | Cs3NbO4 | -333.5 |
| F2-16 | O5 | Cs3NbO4 | -36.2 |
| F2-16 | O6 | Cs3NbO4 | -276.4 |
| F2-16 | O7 | Cs3NbO4 | -45.0 |
| F2-16 | O8 | Cs3NbO4 | +85.8 |
| F2-16 | O9 | Cs3NbO4 | -334.2 |
| F2-16 | O10 | Cs3NbO4 | -10.7 |
| F2-16 | O11 | Cs3NbO4 | +42.3 |
| F2-16 | O12 | Cs3NbO4 | -341.4 |
| F2-16 | O13 | Cs3NbO4 | -15.6 |
| F2-16 | O14 | Cs3NbO4 | +114.8 |
| F2-16 | O15 | Cs3NbO4 | +136.8 |
| F2-16 | O16 | Cs3NbO4 | +8.0 |
| F2-16 | O17 | Cs3NbO4 | +130.0 |
| F2-16 | O18 | Cs3NbO4 | +75.8 |
| F2-16 | O19 | Cs3NbO4 | +79.9 |
| F2-16 | O20 | Cs3NbO4 | -287.8 |
| F2-16 | O21 | Cs3NbO4 | -4.4 |
| F2-16 | O22 | Cs3NbO4 | +38.8 |
| F2-16 | O23 | Cs3NbO4 | -310.6 |
| F2-16 | O24 | Cs3NbO4 | -35.8 |
| Cs3NbO4 | O1 | Cs3NbO4 | -2.4 ± <0.1 |
| Cs3NbO4 | O2 | Cs3NbO4 | -3.2 ± 0.1 |
| Cs3NbO4 | O3 | Cs3NbO4 | +8.0 ± <0.1 |
| Cs2NaAsO4 | O1 | Cs3NbO4 | -330.9 ± 0.5 |
| Cs2NaAsO4 | O2 | Cs3NbO4 | -300.0 ± 0.4 |
| Cs2NaAsO4 | O3 | Cs3NbO4 | -274.3 ± 0.4 |
| Cs3VO4 | O1 | Cs3NbO4 | +116.6 ± 0.2 |
| Cs3VO4 | O2 | Cs3NbO4 | +103.6 ± 0.6 |
| Cs3VO4 | O3 | Cs3NbO4 | +121.9 ± 0.4 |
| Cs2NaPO4 | O1 | Cs3NbO4 | -375.2 ± 0.4 |
| Cs2NaPO4 | O2 | Cs3NbO4 | -346.6 ± 0.4 |
| Cs2NaPO4 | O3 | Cs3NbO4 | -322.3 ± 0.4 |
| Cs2NaVO4 | O1 | Cs3NbO4 | +36.4 ± 0.5 |
| Cs2NaVO4 | O2 | Cs3NbO4 | +83.5 ± 0.6 |
| Cs2NaVO4 | O3 | Cs3NbO4 | +143.7 ± 0.6 |
| F2-5 | Na1 | Cs2NaAsO4 | -5.5 ± 1.1 |
| F2-5 | Na2 | Cs2NaAsO4 | +0.9 ± 0.9 |
| F2-5 | Na3 | Cs2NaAsO4 | -10.8 ± 1.8 |
| F2-16 | Na1 | Cs2NaAsO4 | -4.4 |
| F2-16 | Na2 | Cs2NaAsO4 | -7.7 |
| F2-16 | Na3 | Cs2NaAsO4 | -9.2 |
| Cs2NaPO4 | Na1 | Cs2NaAsO4 | -2.3 ± <0.1 |
| Cs2NaVO4 | Na1 | Cs2NaAsO4 | -8.4 ± <0.1 |
| F2-5 | P1 | Cs2NaPO4 | -0.8 ± 2.0 |
| F2-16 | P1 | Cs2NaPO4 | -0.5 |
| F2-5 | V1 | Cs3VO4 | +3.5 ± 5.6 |
| F2-5 | V2 | Cs3VO4 | +4.3 ± 4.1 |
| F2-16 | V1 | Cs3VO4 | -0.9 |
| F2-16 | V2 | Cs3VO4 | +6.1 |
| Cs2NaVO4 | V1 | Cs3VO4 | +2.9 ± 0.3 |
| F2-5 | As1 | Cs2NaAsO4 | -2.6 ± 5.4 |
| F2-16 | As1 | Cs2NaAsO4 | -1.5 |
| F2-5 | Nb1 | Cs3NbO4 | +17.9 ± 2.6 |
| F2-5 | Nb2 | Cs3NbO4 | -2.2 ± 5.0 |
| F2-16 | Nb1 | Cs3NbO4 | +18.0 |
| F2-16 | Nb2 | Cs3NbO4 | -3.6 |
| F2-5 | Cs1 | Cs3NbO4 | +136.8 ± 18.4 |
| F2-5 | Cs2 | Cs3NbO4 | -6.9 ± 40.1 |
| F2-5 | Cs3 | Cs3NbO4 | +26.5 ± 86.4 |
| F2-5 | Cs4 | Cs3NbO4 | +30.8 ± 27.7 |
| F2-5 | Cs5 | Cs3NbO4 | -26.8 ± 28.6 |
| F2-5 | Cs6 | Cs3NbO4 | -3.8 ± 3.5 |
| F2-5 | Cs7 | Cs3NbO4 | -30.3 ± 49.0 |
| F2-5 | Cs8 | Cs3NbO4 | -58.7 ± 19.8 |
| F2-5 | Cs9 | Cs3NbO4 | +146.9 ± 17.5 |
| F2-5 | Cs10 | Cs3NbO4 | -11.3 ± 52.4 |
| F2-5 | Cs11 | Cs3NbO4 | +14.4 ± 23.5 |
| F2-5 | Cs12 | Cs3NbO4 | -73.1 ± 25.2 |
| F2-5 | Cs13 | Cs3NbO4 | +28.4 ± 33.4 |
| F2-5 | Cs14 | Cs3NbO4 | +17.0 ± 5.9 |
| F2-5 | Cs15 | Cs3NbO4 | -29.5 ± 16.7 |
| F2-16 | Cs1 | Cs3NbO4 | +132.6 |
| F2-16 | Cs2 | Cs3NbO4 | -13.5 |
| F2-16 | Cs3 | Cs3NbO4 | +105.7 |
| F2-16 | Cs4 | Cs3NbO4 | -40.2 |
| F2-16 | Cs5 | Cs3NbO4 | +50.6 |
| F2-16 | Cs6 | Cs3NbO4 | -14.2 |
| F2-16 | Cs7 | Cs3NbO4 | -1.0 |
| F2-16 | Cs8 | Cs3NbO4 | -74.4 |
| F2-16 | Cs9 | Cs3NbO4 | +140.4 |
| F2-16 | Cs10 | Cs3NbO4 | +40.2 |
| F2-16 | Cs11 | Cs3NbO4 | -81.5 |
| F2-16 | Cs12 | Cs3NbO4 | -65.2 |
| F2-16 | Cs13 | Cs3NbO4 | +35.8 |
| F2-16 | Cs14 | Cs3NbO4 | +27.3 |
| F2-16 | Cs15 | Cs3NbO4 | -6.5 |
| Cs3NbO4 | Cs1 | Cs3NbO4 | -37.1 ± 0.3 |
| Cs3NbO4 | Cs2 | Cs3NbO4 | +18.6 ± 0.1 |
| Cs2NaAsO4 | Cs1 | Cs3NbO4 | +14.9 ± 0.7 |
| Cs2NaAsO4 | Cs2 | Cs3NbO4 | +151.0 ± 0.4 |
| Cs3VO4 | Cs1 | Cs3NbO4 | -33.9 ± 0.8 |
| Cs3VO4 | Cs2 | Cs3NbO4 | -16.2 ± 0.6 |
| Cs2NaPO4 | Cs1 | Cs3NbO4 | +5.0 ± 0.4 |
| Cs2NaPO4 | Cs2 | Cs3NbO4 | +123.4 ± 0.3 |
| Cs2NaVO4 | Cs1 | Cs3NbO4 | -68.4 ± 0.8 |
| Cs2NaVO4 | Cs2 | Cs3NbO4 | -17.3 ± 1.0 |

### Pictures

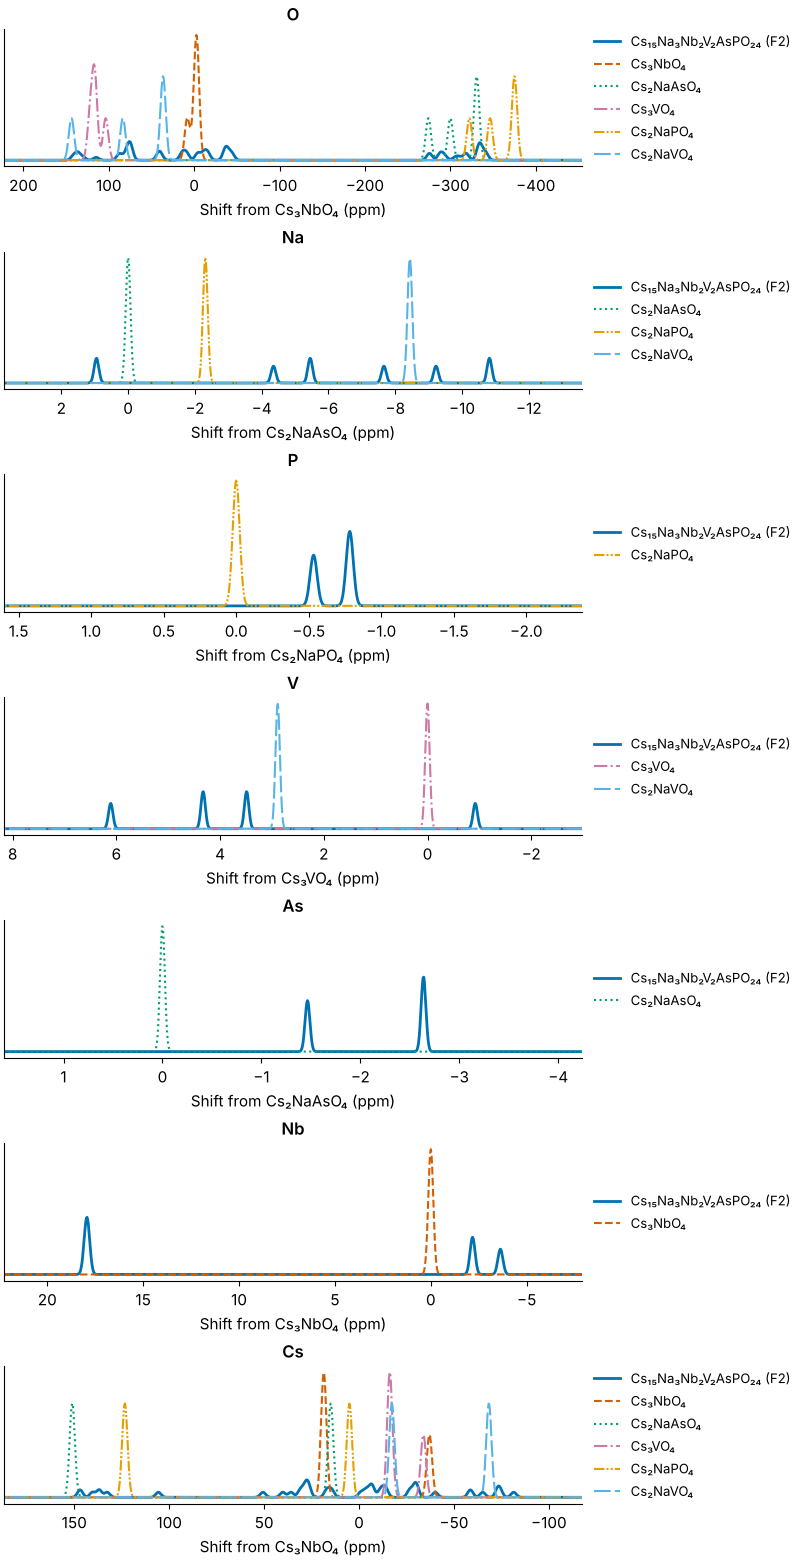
The isotropic NMR lines of Cs15Na3Nb2V2AsPO24 (F2) and of its competing phases, as fast spinning would leave them, in r²SCAN-L. Areas follow the numbers of atoms. The widths are only for drawing, and quadrupolar shifts and broadening are left out.

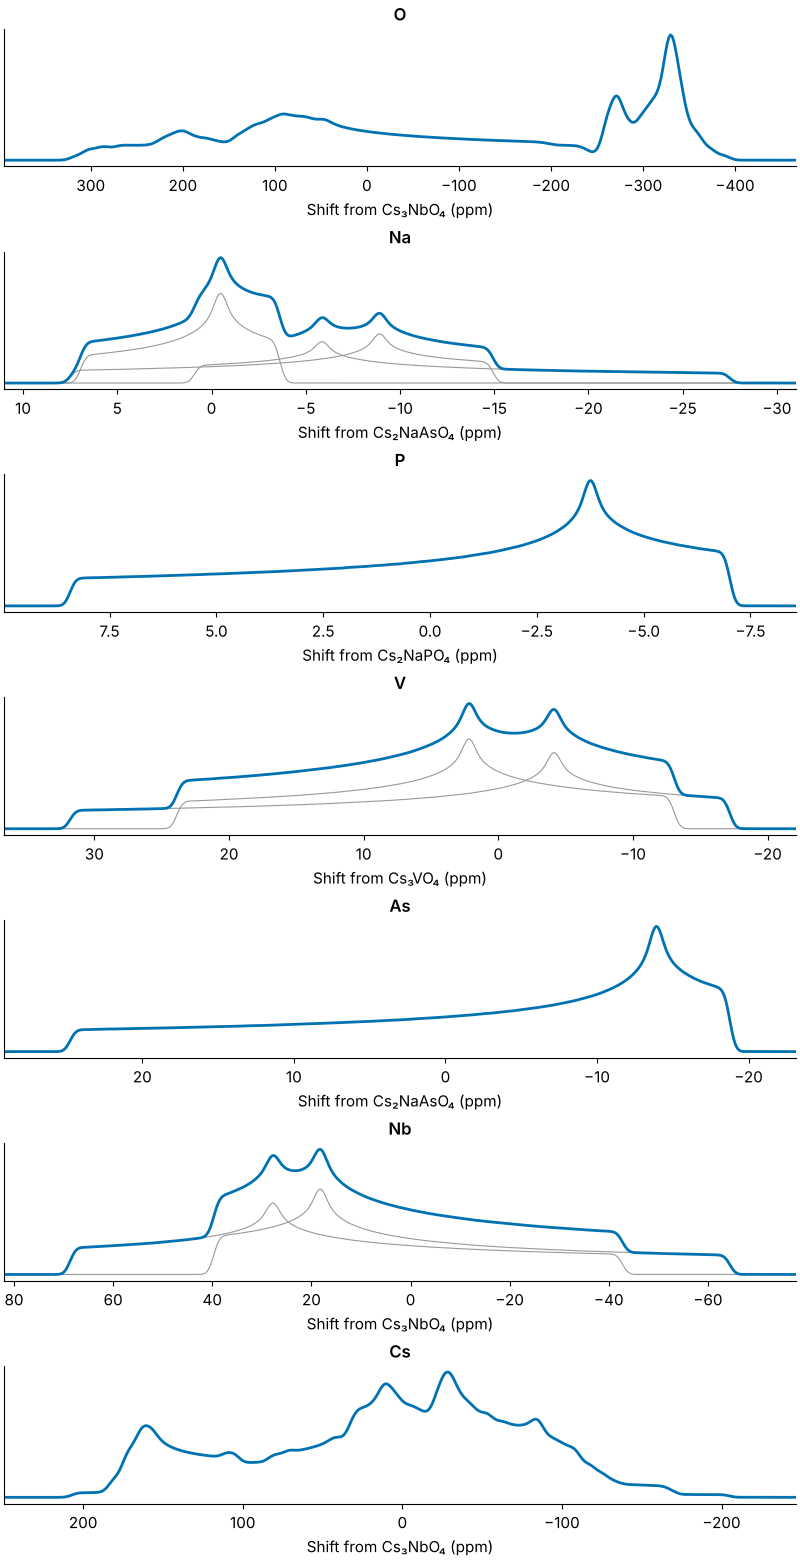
The lines of a powder of Cs15Na3Nb2V2AsPO24 (F2-5) at rest, from the shieldings' anisotropy alone. Thick lines are the sums, and thin ones single sites. Quadrupolar and dipolar broadening are left out.

### Wall times

Each is the whole time from the start to the converged result. Like runs can differ several times over from one machine to another.

```
VASP, r²SCAN-L, NMR shieldings, Cs15Na3Nb2V2AsPO24 (F2-5), 48 atoms, 600 eV, 4 k-points: 256.8 min on 60 virtual CPU cores (AMD EPYC)
VASP, r²SCAN-L, NMR shieldings, Cs15Na3Nb2V2AsPO24 (F2-5), 48 atoms, 600 eV, 2 k-points: 79.7 min on 16 virtual CPU cores (AMD EPYC)
VASP, r²SCAN-L, NMR shieldings, Cs15Na3Nb2V2AsPO24 (F2-16), 48 atoms, 600 eV, 4 k-points: 148.9 min on 16 virtual CPU cores (Intel(R) Xeon(R) Processor)
VASP, r²SCAN-L, NMR shieldings, Cs3NbO4, 32 atoms, 600 eV, 12 k-points: 46.3 min on 16 virtual CPU cores (Intel(R) Xeon(R) Processor)
VASP, r²SCAN-L, NMR shieldings, Cs3NbO4, 32 atoms, 600 eV, 8 k-points: 60.5 min on 16 virtual CPU cores (AMD EPYC)
VASP, r²SCAN-L, NMR shieldings, Cs2NaAsO4, 16 atoms, 600 eV, 100 k-points: 64.7 min on 16 virtual CPU cores (AMD EPYC)
VASP, r²SCAN-L, NMR shieldings, Cs2NaAsO4, 16 atoms, 600 eV, 48 k-points: 22.2 min on 16 virtual CPU cores (AMD EPYC)
VASP, r²SCAN-L, NMR shieldings, Cs3VO4, 32 atoms, 600 eV, 12 k-points: 72.7 min on 16 virtual CPU cores (Intel(R) Xeon(R) Processor @ 2.80GHz)
VASP, r²SCAN-L, NMR shieldings, Cs3VO4, 32 atoms, 600 eV, 8 k-points: 43.3 min on 16 virtual CPU cores (Intel(R) Xeon(R) Processor @ 2.80GHz)
VASP, r²SCAN-L, NMR shieldings, Cs2NaPO4, 16 atoms, 600 eV, 100 k-points: 80.4 min on 16 virtual CPU cores (Intel(R) Xeon(R) Processor)
VASP, r²SCAN-L, NMR shieldings, Cs2NaPO4, 16 atoms, 600 eV, 48 k-points: 14.5 min on 16 virtual CPU cores (AMD EPYC)
VASP, r²SCAN-L, NMR shieldings, Cs2NaVO4, 16 atoms, 600 eV, 100 k-points: 112.2 min on 16 virtual CPU cores (AMD EPYC)
VASP, r²SCAN-L, NMR shieldings, Cs2NaVO4, 16 atoms, 600 eV, 48 k-points: 26.2 min on 16 virtual CPU cores (AMD EPYC)
```

## Field gradients at the nuclei of Cs15Na3Nb2V2AsPO24, polymorph F2

A nucleus with a spin above 1/2 isn't spherical, so its energy depends on its direction in the gradient of the electric field at its site. That gradient is a traceless tensor, zero at a cubic site, and comes mostly from the atom's own p and d electrons close to the nucleus. It is therefore a sensitive mark of how a site is bonded. Its principal values are ordered so that |Vxx| ≤ |Vyy| ≤ |Vzz|, and it is described by Vzz and the asymmetry η = |Vxx − Vyy|/|Vzz|. The sign of Vzz means little where η is near 1.

VASP finds the tensor from the all-electron density that the PAW method rebuilds inside each atom. The structures are held as they were relaxed in r²SCAN+rVV10, and the dispersion term, which hardly touches the density, is left out here. Each run is made in r²SCAN and again in LAK, a meta-GGA of another design, and the difference is the error bar. Each functional has its own zero of total energy, so the two energies can't be compared. The bar shows how far a value hangs on the functional, and leaves out the error of the structure, vibrations and spin–orbit coupling. Like atoms' values are averaged. A gradient under 0.005×10²¹ V/m² is within the numerical noise, and gets no η or coupling.

The coupling C_Q = eQVzz/h sets the levels of H = h C_Q [3Iz² − I(I + 1) + η(Ix² − Iy²)]/(4I(2I − 1)), whose transitions in no magnetic field are the lines of quadrupole resonance. Nuclear constants, which are inputs: ¹⁷O, spin 5/2, Q = -25.6 mb; ²³Na, spin 3/2, Q = 104 mb; ⁵¹V, spin 7/2, Q = -52 mb; ⁷⁵As, spin 3/2, Q = 311 mb; ⁹³Nb, spin 9/2, Q = -320 mb; ¹³³Cs, spin 7/2, Q = -3.43 mb. The usual NMR nuclei of P have no quadrupole moment, so their gradients split no NMR line.

Orderings of polymorph F2: F2-5, P1, 48 atoms, standing for orderings with 44% of the polymorph's weight at 300 K; F2-16, P1, 48 atoms, standing for orderings with 30% of the polymorph's weight at 300 K.

For reference, Cs3NbO4, Cs2NaAsO4, Cs3VO4, Cs2NaPO4 and Cs2NaVO4 are relaxed in the same way and put through the same calculation. They made up the lowest mixture of competing phases at 0 K in the learned potential of the structure search. DFT may favour another mixture, so a sample that split could hold other phases, with other spectra.

### Cs15Na3Nb2V2AsPO24, polymorph F2, ordering F2-5

Within 0.02 Å its space group is P1, and its cell of 48 atoms has these vectors in Å, which fix x, y and z: a₁ = (8.4320, -0.0014, 0.0010); a₂ = (0.2408, 8.7106, -0.0068); a₃ = (3.8419, 0.0551, 13.7396). Each atom's number in VASP's tables for this cell (a supercell has its own), its site and its fractional coordinates are:

```
  1 O1    0.01107 0.53038 0.32834
  2 O2    0.36905 0.47541 0.70066
  3 O3    0.53123 0.56663 0.10406
  4 O4    0.76376 0.36325 0.34391
  5 O5    0.03342 0.33182 0.75609
  6 O6    0.31858 0.51676 0.98682
  7 O7    0.06272 0.67619 0.72829
  8 O8    0.96681 0.19817 0.00313
  9 O9    0.72694 0.65458 0.34720
 10 O10   0.18201 0.47470 0.55168
 11 O11   0.95461 0.93335 0.90230
 12 O12   0.87455 0.52207 0.19123
 13 O13   0.31034 0.94410 0.45902
 14 O14   0.77854 0.06250 0.57321
 15 O15   0.19829 0.96721 0.00372
 16 O16   0.11186 0.98403 0.31370
 17 O17   0.45740 0.02085 0.68181
 18 O18   0.86657 0.92340 0.10712
 19 O19   0.69733 0.79390 0.67832
 20 O20   0.62677 0.64610 0.90691
 21 O21   0.37017 0.20995 0.31871
 22 O22   0.70302 0.05884 0.77843
 23 O23   0.60598 0.33498 0.95976
 24 O24   0.47043 0.88773 0.24055
 25 Na1   0.69048 0.72264 0.18163
 26 Na2   0.82076 0.79990 0.80803
 27 Na3   0.84161 0.19223 0.87060
 28 P1    0.84373 0.51699 0.30391
 29 V1    0.99692 0.00289 0.00496
 30 V2    0.51991 0.51537 0.98999
 31 As1   0.65869 0.98745 0.67782
 32 Nb1   0.15871 0.48779 0.68466
 33 Nb2   0.31866 0.00437 0.33232
 34 Cs1   0.49455 0.72544 0.54156
 35 Cs2   0.33139 0.22969 0.86145
 36 Cs3   0.66967 0.26735 0.15774
 37 Cs4   0.48830 0.24731 0.51367
 38 Cs5   0.33416 0.76417 0.83204
 39 Cs6   0.37700 0.54207 0.33186
 40 Cs7   0.70503 0.45191 0.72475
 41 Cs8   0.95349 0.54412 0.96980
 42 Cs9   0.00559 0.26943 0.45868
 43 Cs10  0.16766 0.73930 0.15883
 44 Cs11  0.98476 0.74966 0.49525
 45 Cs12  0.15933 0.27662 0.15558
 46 Cs13  0.77141 0.99007 0.32841
 47 Cs14  0.10989 0.01677 0.67229
 48 Cs15  0.55767 0.94256 0.01668
```

(This table is printed above, under “NMR shieldings of Cs15Na3Nb2V2AsPO24, polymorph F2”.)

The main run is in r²SCAN, on a 3×3×2 mesh of k-points. Its settings, its last cycles and its gradients are:

```
ENCUT = 600
LASPH = True
EDIFF = 9.6e-06
ISMEAR = 0
SIGMA = 0.03
METAGGA = R2SCAN
LEFG = True

       N       E                     dE             d eps       ncg     rms          rms(c)
DAV:  10    -0.773787144931E+03    0.55629E-04   -0.24711E-04  6608   0.956E-02    0.483E-02
DAV:  11    -0.773787131576E+03    0.13355E-04   -0.47961E-05  5104   0.551E-02    0.151E-02
DAV:  12    -0.773787124330E+03    0.72461E-05   -0.88122E-06  3760   0.366E-02
   1 F= -.77378712E+03 E0= -.77378712E+03  d E =-.322061E-48

Electric field gradients (V/A^2)
---------------------------------------------------------------------
 ion       V_xx      V_yy      V_zz      V_xy      V_xz      V_yz
---------------------------------------------------------------------
   1      76.465   -41.179   -35.285     7.731    21.485     7.225
   2      -3.932     1.003     2.930    -2.147    -2.818     3.055
   3      -3.922    -2.770     6.691     5.702     3.325     2.518
   4     -26.021    50.999   -24.978    35.186   -17.081   -34.326
   5      -2.444    -5.385     7.829    -1.549     2.419     0.807
   6      13.022    -6.706    -6.317    -0.135     1.197    -2.582
   7       4.407    -6.218     1.811     3.671     0.941    -5.328
   8      -5.829    14.534    -8.705     0.941     1.921    -2.567
   9      -7.860    30.245   -22.384   -48.268   -17.739    34.772
  10       2.750     0.251    -3.001     1.372    -7.803    -5.812
  11       0.858    -4.365     3.507     0.528     4.832     2.953
  12     -38.781   -41.198    79.979    -3.283    11.880    -5.138
  13       2.258     2.301    -4.559     4.682    -4.953     5.639
  14     -40.099   -37.205    77.304    24.071   -53.064   -52.451
  15      13.833    -4.905    -8.929    -0.110     1.931     4.690
  16      -6.833     4.785     2.048    -0.682    -0.576    -6.778
  17     120.262   -55.388   -64.874   -28.311    -2.008     4.143
  18      -5.798     3.040     2.758     2.695    -5.620    -3.738
  19     -53.681   117.317   -63.636   -29.918    -0.564    -0.732
  20      -3.038     2.665     0.373     5.555    -6.453    -9.059
  21       3.787    -4.596     0.809    -4.030     6.988     1.256
  22     -23.259   -40.558    63.817    28.657    68.683    49.253
  23      -6.673     8.905    -2.232    -3.659    -5.247     1.686
  24      -1.466     1.413     0.053     4.929     3.527    -5.002
  25      -5.770    -7.188    12.958     9.127     1.211    -1.967
  26      -7.416     5.595     1.821    -1.570    -4.444    -3.986
  27      -2.593     4.092    -1.499    -2.142    -2.951    -3.213
  28      -2.335    -2.914     5.249    -0.359     0.336     2.269
  29      -8.424     9.532    -1.108    -4.002    -0.945     9.899
  30      -2.210     0.378     1.832    -0.187    -2.704    -5.824
  31      -5.002    12.817    -7.814     2.309     0.982     7.432
  32      16.481    -3.192   -13.289     0.941    20.188    18.209
  33      14.271     3.271   -17.542     6.114     9.808   -14.340
  34      29.027    30.398   -59.426    31.466   -53.143    19.172
  35      25.695    -8.197   -17.498     1.560    15.606    -7.063
  36      37.874    34.903   -72.777    -9.093    55.632    -2.216
  37      21.833    32.092   -53.925    39.280   -16.425    48.926
  38      13.426     5.667   -19.094    36.262     2.065    -3.626
  39      -5.056   -32.330    37.386   -51.359    25.761    36.767
  40     -71.679   -33.203   104.882    52.373   -35.809   -11.841
  41      -4.727     2.947     1.780    23.877   -34.456    28.955
  42       5.310   -30.691    25.382   -92.230   -16.133    70.776
  43      39.598   -13.381   -26.217   -13.014    23.719    10.010
  44      58.117   -12.161   -45.956    31.479    17.937   -36.738
  45      39.635   -13.700   -25.935    25.491   -52.811     8.414
  46     -46.373   -27.012    73.385   -33.934   -22.646   -21.232
  47      -3.814   -15.093    18.907    29.288    32.984   -38.598
  48     -26.853    41.245   -14.391     8.225   -12.605    -1.972
```

For an error bar it is repeated in LAK, on a 3×3×2 mesh of k-points. Its settings, its last cycles and its gradients are:

```
ENCUT = 600
LASPH = True
EDIFF = 9.6e-06
ISMEAR = 0
SIGMA = 0.03
METAGGA = LAK
LEFG = True

       N       E                     dE             d eps       ncg     rms          rms(c)
DAV:  10     0.328107033248E+03    0.59330E-04   -0.23603E-04  7784   0.881E-02    0.439E-02
DAV:  11     0.328107045002E+03    0.11753E-04   -0.46693E-05  5712   0.383E-02    0.307E-02
DAV:  12     0.328107039276E+03   -0.57258E-05   -0.76064E-06  3760   0.312E-02
   1 F= 0.32810704E+03 E0= 0.32810704E+03  d E =-.244961E-28

Electric field gradients (V/A^2)
---------------------------------------------------------------------
 ion       V_xx      V_yy      V_zz      V_xy      V_xz      V_yz
---------------------------------------------------------------------
   1      78.525   -42.081   -36.443     7.970    22.093     7.758
   2       0.609    -1.327     0.718    -2.526    -2.279     3.455
   3      -4.437    -3.850     8.287     6.913     4.143     3.428
   4     -26.928    52.024   -25.096    35.923   -18.095   -34.782
   5      -3.752    -4.554     8.306     0.824     0.918    -1.563
   6      16.001    -8.281    -7.720    -0.105     1.349    -2.696
   7       2.686    -3.287     0.601     1.658    -0.069    -3.354
   8      -7.498    17.248    -9.750     0.502     2.485    -2.949
   9      -8.234    30.629   -22.395   -49.457   -18.006    35.347
  10       0.470    -1.717     1.247     1.580    -7.073    -5.604
  11       0.119    -4.704     4.584     1.360     6.221     3.663
  12     -40.120   -42.132    82.252    -3.828    12.227    -5.431
  13       0.349     0.646    -0.995     4.370    -3.797     4.189
  14     -39.717   -36.032    75.749    23.715   -51.415   -50.280
  15      16.405    -6.139   -10.266    -0.427     2.164     5.532
  16      -2.824     2.403     0.421    -0.054     0.669    -7.352
  17     117.926   -54.080   -63.846   -27.883    -2.020     4.446
  18      -6.784     3.070     3.714     4.024    -6.720    -4.393
  19     -52.875   115.481   -62.606   -29.551    -0.535    -0.619
  20      -3.552     2.840     0.712     6.617    -7.486   -10.945
  21       1.717    -0.555    -1.162    -2.606     7.376     0.565
  22     -23.382   -39.189    62.571    28.359    67.059    47.815
  23      -7.484    11.064    -3.580    -4.443    -6.495     2.408
  24      -2.375     1.314     1.062     2.639     1.348    -2.731
  25      -5.615    -6.881    12.496     8.912     1.280    -2.013
  26      -7.145     5.409     1.736    -1.469    -4.330    -4.011
  27      -2.519     3.916    -1.397    -2.192    -2.793    -3.277
  28      -2.554    -2.912     5.467    -0.304     0.274     2.293
  29      -8.009     9.202    -1.194    -4.126    -0.977     9.807
  30      -1.844     0.155     1.689    -0.320    -2.586    -5.724
  31      -5.433    13.227    -7.794     2.542     1.055     7.758
  32      16.952    -3.471   -13.480     0.630    19.446    18.151
  33      15.043     3.367   -18.410     6.223     9.216   -13.427
  34      29.271    32.655   -61.927    29.530   -56.193    19.630
  35      27.548    -9.341   -18.207     0.271    16.811    -6.299
  36      40.612    35.333   -75.946    -8.314    58.135    -1.643
  37      22.241    33.097   -55.338    42.939   -16.497    49.283
  38      15.025     5.726   -20.751    36.706     1.485    -3.663
  39      -3.879   -33.566    37.445   -52.711    26.716    38.200
  40     -77.154   -32.573   109.726    54.051   -36.327   -11.206
  41      -6.330     3.895     2.435    24.193   -34.668    30.652
  42       4.770   -32.674    27.904   -95.870   -16.210    73.014
  43      41.362   -14.220   -27.142   -13.886    23.972    11.875
  44      59.433   -12.463   -46.970    33.180    19.024   -38.469
  45      41.260   -13.692   -27.568    27.376   -55.608     8.548
  46     -49.466   -26.975    76.441   -33.403   -25.102   -22.794
  47      -4.534   -15.248    19.781    29.053    35.149   -40.690
  48     -28.732    42.816   -14.084     6.754   -12.875    -2.767
```

At Nb1, atom 32 of the table, the tensor's principal values are 2.87, 29.60 and -32.47 V/Å². As 1 V/Å² is 10²⁰ V/m², Vzz = -3.247×10²¹ V/m², and η = |0.287 − (2.960)|/3.247 = 0.82. Its coupling is C_Q = eQVzz/h = 0.02418 × (-320) × (-3.247) = 25.123 MHz.

| Site | Atoms | Vzz (10²¹ V/m²) | η |
| --- | --- | --- | --- |
| O1 | 1 | +8.111 ± 0.220 | 0.14 ± 0.01 |
| O2 | 1 | +0.639 ± 0.082 | 0.61 ± 0.16 |
| O3 | 1 | +0.919 ± 0.236 | 0.98 ± 0.07 |
| O4 | 1 | +7.872 ± 0.162 | 0.08 ± 0.02 |
| O5 | 1 | +0.839 ± 0.016 | 0.49 ± 0.25 |
| O6 | 1 | +1.310 ± 0.298 | 0.39 ± 0.06 |
| O7 | 1 | -0.984 ± 0.438 | 0.18 ± 0.15 |
| O8 | 1 | +1.484 ± 0.273 | 0.34 ± 0.02 |
| O9 | 1 | +7.805 ± 0.151 | 0.12 ± 0.01 |
| O10 | 1 | +1.033 ± 0.008 | 0.96 ± 0.43 |
| O11 | 1 | +0.779 ± 0.215 | 0.44 ± 0.20 |
| O12 | 1 | +8.140 ± 0.233 | 0.07 ± 0.01 |
| O13 | 1 | -1.105 ± 0.279 | 0.27 ± 0.07 |
| O14 | 1 | +11.898 ± 0.338 | 0.06 ± 0.01 |
| O15 | 1 | +1.400 ± 0.258 | 0.73 ± 0.01 |
| O16 | 1 | +1.033 ± 0.148 | 0.36 ± 0.01 |
| O17 | 1 | +12.475 ± 0.238 | 0.07 ± 0.01 |
| O18 | 1 | +0.902 ± 0.210 | 0.92 ± 0.06 |
| O19 | 1 | +12.240 ± 0.188 | 0.04 ± <0.01 |
| O20 | 1 | +1.468 ± 0.279 | 0.15 ± 0.02 |
| O21 | 1 | +0.985 ± 0.173 | 0.70 ± 0.23 |
| O22 | 1 | +12.161 ± 0.283 | 0.02 ± 0.01 |
| O23 | 1 | +1.041 ± 0.262 | 1.00 ± 0.08 |
| O24 | 1 | -0.901 ± 0.416 | 0.38 ± 0.31 |
| Na1 | 1 | -1.581 ± 0.043 | 0.66 ± 0.01 |
| Na2 | 1 | -0.980 ± 0.031 | 0.67 ± 0.03 |
| Na3 | 1 | -0.638 ± 0.014 | 0.77 ± 0.02 |
| P1 | 1 | +0.584 ± 0.021 | 0.25 ± 0.05 |
| V1 | 1 | +1.608 ± 0.029 | 0.20 ± 0.01 |
| V2 | 1 | +0.737 ± 0.032 | 0.59 ± 0.07 |
| As1 | 1 | +1.552 ± 0.061 | 0.32 ± 0.03 |
| Nb1 | 1 | -3.247 ± 0.018 | 0.82 ± 0.02 |
| Nb2 | 1 | -2.799 ± 0.035 | 0.25 ± 0.06 |
| Cs1 | 1 | -9.221 ± 0.380 | 0.46 ± 0.06 |
| Cs2 | 1 | +3.076 ± 0.237 | 0.66 ± 0.09 |
| Cs3 | 1 | -9.593 ± 0.408 | 0.33 ± <0.01 |
| Cs4 | 1 | -8.563 ± 0.205 | 0.71 ± 0.05 |
| Cs5 | 1 | +4.603 ± 0.137 | 0.25 ± 0.05 |
| Cs6 | 1 | -8.789 ± 0.256 | 0.22 ± 0.01 |
| Cs7 | 1 | +11.531 ± 0.438 | 0.92 ± 0.02 |
| Cs8 | 1 | -5.861 ± 0.152 | 0.21 ± 0.02 |
| Cs9 | 1 | -12.171 ± 0.525 | 0.97 ± 0.02 |
| Cs10 | 1 | +4.870 ± 0.173 | 0.68 ± 0.04 |
| Cs11 | 1 | -7.728 ± 0.307 | 0.82 ± 0.01 |
| Cs12 | 1 | +7.297 ± 0.375 | 0.74 ± 0.01 |
| Cs13 | 1 | +7.980 ± 0.403 | 0.96 ± 0.04 |
| Cs14 | 1 | -6.870 ± 0.250 | 0.41 ± 0.04 |
| Cs15 | 1 | +4.244 ± 0.129 | 0.66 ± 0.01 |

| Site | Nucleus | C_Q (MHz) | Lines with no applied or hyperfine field (MHz) |
| --- | --- | --- | --- |
| O1 | ¹⁷O | -5.02 ± 0.14 | 0.77, 1.50 |
| O2 | ¹⁷O | -0.395 ± 0.051 | 0.080, 0.111 |
| O3 | ¹⁷O | -0.569 ± 0.146 | 0.149, 0.151 |
| O4 | ¹⁷O | -4.87 ± 0.10 | 0.74, 1.46 |
| O5 | ¹⁷O | -0.519 ± 0.010 | 0.096, 0.149 |
| O6 | ¹⁷O | -0.811 ± 0.184 | 0.141, 0.236 |
| O7 | ¹⁷O | +0.609 ± 0.271 | 0.095, 0.182 |
| O8 | ¹⁷O | -0.919 ± 0.169 | 0.154, 0.270 |
| O9 | ¹⁷O | -4.83 ± 0.09 | 0.74, 1.44 |
| O10 | ¹⁷O | -0.640 ± 0.005 | 0.165, 0.170 |
| O11 | ¹⁷O | -0.482 ± 0.133 | 0.086, 0.140 |
| O12 | ¹⁷O | -5.04 ± 0.14 | 0.76, 1.51 |
| O13 | ¹⁷O | +0.684 ± 0.173 | 0.110, 0.202 |
| O14 | ¹⁷O | -7.37 ± 0.21 | 1.11, 2.21 |
| O15 | ¹⁷O | -0.867 ± 0.160 | 0.191, 0.240 |
| O16 | ¹⁷O | -0.640 ± 0.092 | 0.109, 0.187 |
| O17 | ¹⁷O | -7.72 ± 0.15 | 1.17, 2.31 |
| O18 | ¹⁷O | -0.558 ± 0.130 | 0.140, 0.150 |
| O19 | ¹⁷O | -7.58 ± 0.12 | 1.14, 2.27 |
| O20 | ¹⁷O | -0.909 ± 0.173 | 0.140, 0.271 |
| O21 | ¹⁷O | -0.609 ± 0.107 | 0.131, 0.169 |
| O22 | ¹⁷O | -7.53 ± 0.17 | 1.13, 2.26 |
| O23 | ¹⁷O | -0.644 ± 0.162 | 0.170, 0.170 |
| O24 | ¹⁷O | +0.558 ± 0.257 | 0.096, 0.163 |
| Na1 | ²³Na | -3.98 ± 0.11 | 2.13 |
| Na2 | ²³Na | -2.46 ± 0.08 | 1.32 |
| Na3 | ²³Na | -1.60 ± 0.04 | 0.88 |
| V1 | ⁵¹V | -2.02 ± 0.04 | 0.16, 0.28, 0.43 |
| V2 | ⁵¹V | -0.926 ± 0.040 | 0.122, 0.121, 0.191 |
| As1 | ⁷⁵As | +11.67 ± 0.46 | 5.93 |
| Nb1 | ⁹³Nb | +25.12 ± 0.14 | 3.34, 2.29, 2.74, 3.95 |
| Nb2 | ⁹³Nb | +21.66 ± 0.27 | 1.31, 1.71, 2.67, 3.59 |
| Cs1 | ¹³³Cs | +0.765 ± 0.031 | 0.086, 0.102, 0.160 |
| Cs2 | ¹³³Cs | -0.255 ± 0.020 | 0.036, 0.033, 0.052 |
| Cs3 | ¹³³Cs | +0.796 ± 0.034 | 0.076, 0.108, 0.169 |
| Cs4 | ¹³³Cs | +0.710 ± 0.017 | 0.105, 0.092, 0.144 |
| Cs5 | ¹³³Cs | -0.382 ± 0.011 | 0.033, 0.053, 0.081 |
| Cs6 | ¹³³Cs | +0.729 ± 0.021 | 0.060, 0.102, 0.155 |
| Cs7 | ¹³³Cs | -0.956 ± 0.036 | 0.172, 0.127, 0.186 |
| Cs8 | ¹³³Cs | +0.486 ± 0.013 | 0.040, 0.068, 0.104 |
| Cs9 | ¹³³Cs | +1.01 ± 0.04 | 0.19, 0.14, 0.19 |
| Cs10 | ¹³³Cs | -0.404 ± 0.014 | 0.058, 0.052, 0.082 |
| Cs11 | ¹³³Cs | +0.641 ± 0.025 | 0.106, 0.084, 0.127 |
| Cs12 | ¹³³Cs | -0.605 ± 0.031 | 0.093, 0.079, 0.122 |
| Cs13 | ¹³³Cs | -0.662 ± 0.033 | 0.123, 0.088, 0.128 |
| Cs14 | ¹³³Cs | +0.570 ± 0.021 | 0.060, 0.076, 0.120 |
| Cs15 | ¹³³Cs | -0.352 ± 0.011 | 0.050, 0.046, 0.072 |

### Cs15Na3Nb2V2AsPO24, polymorph F2, ordering F2-16

Within 0.02 Å its space group is P1, and its cell of 48 atoms has these vectors in Å, which fix x, y and z: a₁ = (8.4368, -0.0028, -0.0023); a₂ = (0.2617, 8.7241, -0.0043); a₃ = (3.8795, 0.0660, 13.7072). Each atom's number in VASP's tables for this cell (a supercell has its own), its site and its fractional coordinates are:

```
  1 O1    0.01099 0.52744 0.32823
  2 O2    0.36821 0.47775 0.70064
  3 O3    0.53661 0.57157 0.10140
  4 O4    0.76070 0.36409 0.34564
  5 O5    0.03546 0.33072 0.75614
  6 O6    0.32034 0.51456 0.98972
  7 O7    0.05913 0.67501 0.72744
  8 O8    0.96520 0.19728 0.00339
  9 O9    0.72825 0.65538 0.34795
 10 O10   0.18233 0.47343 0.55106
 11 O11   0.95672 0.93267 0.90144
 12 O12   0.87296 0.52085 0.19181
 13 O13   0.30799 0.94217 0.46000
 14 O14   0.77556 0.05495 0.56819
 15 O15   0.19790 0.96762 0.00429
 16 O16   0.11142 0.98287 0.31391
 17 O17   0.45472 0.02209 0.68296
 18 O18   0.86556 0.92230 0.10683
 19 O19   0.69416 0.79166 0.67964
 20 O20   0.62603 0.64476 0.90588
 21 O21   0.36759 0.20917 0.32010
 22 O22   0.70679 0.06328 0.77647
 23 O23   0.60953 0.33936 0.95967
 24 O24   0.47075 0.88828 0.24107
 25 Na1   0.69096 0.72280 0.18097
 26 Na2   0.81864 0.79808 0.80940
 27 Na3   0.84163 0.19544 0.87193
 28 P1    0.84287 0.51633 0.30464
 29 V1    0.65791 0.98644 0.67727
 30 V2    0.99660 0.00229 0.00483
 31 As1   0.52136 0.51669 0.98988
 32 Nb1   0.15816 0.48757 0.68425
 33 Nb2   0.31742 0.00356 0.33313
 34 Cs1   0.49371 0.72467 0.54181
 35 Cs2   0.33177 0.22833 0.85995
 36 Cs3   0.66920 0.26643 0.15916
 37 Cs4   0.48660 0.24361 0.51488
 38 Cs5   0.33078 0.76432 0.83114
 39 Cs6   0.37655 0.54150 0.33180
 40 Cs7   0.70488 0.44882 0.72422
 41 Cs8   0.95417 0.54243 0.97079
 42 Cs9   0.00484 0.26921 0.45931
 43 Cs10  0.16487 0.73992 0.15988
 44 Cs11  0.98041 0.74874 0.49645
 45 Cs12  0.15918 0.27580 0.15574
 46 Cs13  0.77080 0.98946 0.32958
 47 Cs14  0.10518 0.01630 0.67261
 48 Cs15  0.55557 0.94310 0.01761
```

(This table is printed above, under “NMR shieldings of Cs15Na3Nb2V2AsPO24, polymorph F2”.)

The main run is in r²SCAN, on a 3×3×2 mesh of k-points. Its settings, its last cycles and its gradients are:

```
ENCUT = 600
LASPH = True
EDIFF = 9.6e-06
ISMEAR = 0
SIGMA = 0.03
METAGGA = R2SCAN
LEFG = True

       N       E                     dE             d eps       ncg     rms          rms(c)
DAV:  10    -0.773739545970E+03    0.40841E-04   -0.20635E-04  6528   0.864E-02    0.485E-02
DAV:  11    -0.773739525225E+03    0.20745E-04   -0.21621E-05  4328   0.436E-02    0.181E-02
DAV:  12    -0.773739518172E+03    0.70530E-05   -0.13682E-05  4000   0.292E-02
   1 F= -.77373952E+03 E0= -.77373952E+03  d E =-.148650E-48

Electric field gradients (V/A^2)
---------------------------------------------------------------------
 ion       V_xx      V_yy      V_zz      V_xy      V_xz      V_yz
---------------------------------------------------------------------
   1      77.327   -41.378   -35.949     6.471    20.521     7.189
   2      -3.750     0.876     2.875    -2.563    -2.525     3.215
   3     -39.742   -44.357    84.098    23.069    54.435    49.335
   4     -24.918    49.354   -24.437    36.127   -17.647   -34.825
   5      -2.325    -5.467     7.791    -1.804     2.663     0.933
   6     127.902   -64.533   -63.368     3.894    -0.232    -3.177
   7       4.737    -6.167     1.430     3.837     1.152    -5.236
   8      -5.846    14.853    -9.007     1.156     1.713    -2.253
   9      -9.325    31.885   -22.560   -47.446   -16.932    35.188
  10       2.983     0.231    -3.214     1.330    -7.829    -6.150
  11       0.841    -4.082     3.241     0.423     5.057     3.243
  12     -38.745   -40.917    79.663    -3.290    12.377    -4.677
  13       2.190     2.519    -4.709     4.921    -4.818     5.634
  14      -6.158    -2.921     9.079    -0.242    -0.114     1.238
  15      13.901    -5.033    -8.868    -0.136     1.788     4.734
  16      -6.803     4.984     1.820    -0.802    -0.661    -6.900
  17      10.905    -0.210   -10.695    -2.558     0.582     2.248
  18      -5.743     2.935     2.809     2.306    -5.581    -3.652
  19      -3.247    14.333   -11.086    -2.847    -2.421     0.695
  20     -33.984    16.148    17.836    43.182   -45.597   -79.671
  21       3.616    -4.489     0.873    -3.918     7.013     0.996
  22      -4.175    -2.892     7.067    -0.188     5.224     2.697
  23     -42.796    90.630   -47.835   -55.230   -19.741    41.864
  24      -1.421     1.716    -0.295     4.955     3.573    -5.112
  25      -4.962    -7.254    12.217     8.819     0.543    -2.417
  26      -6.633     4.707     1.926    -2.325    -3.827    -4.487
  27      -2.710     4.357    -1.646    -2.553    -4.094    -4.116
  28      -2.157    -2.821     4.978    -0.455     0.525     2.311
  29      -1.430    14.940   -13.510     4.231    -4.817    -0.499
  30      -7.976     9.361    -1.385    -4.422    -0.774     9.287
  31     -12.742     5.810     6.932    -1.248    -1.393    -8.918
  32      17.622    -3.723   -13.899     2.439    18.701    18.663
  33      14.227     3.383   -17.610     6.362    10.091   -13.534
  34      27.863    26.864   -54.726    31.150   -50.088    24.645
  35      28.272    -4.036   -24.236    -6.622     5.598   -10.096
  36      40.390    35.793   -76.183   -12.058    53.960     6.607
  37      18.885    31.338   -50.224    36.926   -11.433    49.655
  38       9.089     2.286   -11.376    44.324    -2.334    -9.253
  39      -4.730   -33.874    38.604   -50.327    23.625    37.684
  40     -63.810   -39.024   102.834    51.837   -39.136    -8.965
  41       3.611     0.685    -4.296    20.565   -31.886    26.533
  42      -2.562   -38.119    40.680  -100.337   -17.673    69.689
  43      49.009   -22.675   -26.334    -9.893    27.075     5.606
  44      58.936   -17.297   -41.639    32.104    13.033   -31.383
  45      47.518   -18.277   -29.241    23.071   -50.110    11.325
  46     -44.005   -23.572    67.577   -34.562   -27.185   -23.573
  47      -5.618   -10.762    16.380    24.216    36.961   -42.603
  48     -29.636    37.691    -8.055    11.858   -15.471    -1.018
```

For an error bar it is repeated in LAK, on a 3×3×2 mesh of k-points. Its settings, its last cycles and its gradients are:

```
ENCUT = 600
LASPH = True
EDIFF = 9.6e-06
ISMEAR = 0
SIGMA = 0.03
METAGGA = LAK
LEFG = True

       N       E                     dE             d eps       ncg     rms          rms(c)
DAV:   9     0.328155913971E+03    0.53760E-04   -0.48148E-04  7904   0.109E-01    0.969E-02
DAV:  10     0.328155970001E+03    0.56030E-04   -0.21151E-04  7872   0.767E-02    0.393E-02
DAV:  11     0.328155979547E+03    0.95461E-05   -0.32143E-05  4768   0.348E-02
   1 F= 0.32815598E+03 E0= 0.32815598E+03  d E =-.246868E-26

Electric field gradients (V/A^2)
---------------------------------------------------------------------
 ion       V_xx      V_yy      V_zz      V_xy      V_xz      V_yz
---------------------------------------------------------------------
   1      79.412   -42.280   -37.132     6.677    21.109     7.763
   2       0.823    -1.574     0.751    -2.844    -1.956     3.644
   3     -38.673   -43.673    82.346    23.571    53.085    48.349
   4     -25.827    50.338   -24.511    36.865   -18.675   -35.262
   5      -3.700    -4.549     8.249     0.497     1.175    -1.486
   6     125.543   -63.424   -62.119     3.808    -0.170    -3.298
   7       3.070    -3.296     0.226     1.784     0.091    -3.336
   8      -7.427    17.482   -10.056     0.727     2.261    -2.619
   9      -9.688    32.303   -22.615   -48.623   -17.199    35.748
  10       0.670    -1.716     1.046     1.534    -7.087    -5.905
  11       0.108    -4.405     4.297     1.310     6.408     3.948
  12     -40.010   -41.887    81.897    -3.839    12.747    -4.958
  13       0.253     0.915    -1.168     4.651    -3.681     4.137
  14      -7.375    -3.596    10.970     0.512    -0.929     0.995
  15      16.434    -6.225   -10.209    -0.461     2.007     5.577
  16      -2.784     2.605     0.179    -0.184     0.608    -7.493
  17      13.407    -1.276   -12.131    -3.270     0.485     2.636
  18      -6.741     2.967     3.774     3.647    -6.714    -4.301
  19      -4.680    17.041   -12.361    -3.676    -2.468     0.657
  20     -33.092    15.772    17.320    42.600   -44.961   -78.530
  21       1.527    -0.448    -1.079    -2.525     7.419     0.349
  22      -5.072    -3.381     8.453     0.816     6.412     3.242
  23     -42.002    89.280   -47.278   -53.782   -20.422    40.863
  24      -2.287     1.603     0.684     2.684     1.381    -2.837
  25      -4.805    -6.966    11.772     8.610     0.643    -2.433
  26      -6.378     4.537     1.842    -2.231    -3.750    -4.586
  27      -2.638     4.180    -1.541    -2.641    -3.957    -4.145
  28      -2.357    -2.812     5.169    -0.392     0.464     2.330
  29      -1.077    14.403   -13.326     4.412    -4.716    -0.508
  30      -7.607     9.030    -1.423    -4.523    -0.828     9.187
  31     -13.204     6.053     7.150    -1.387    -1.475    -9.060
  32      18.069    -4.008   -14.061     2.149    18.002    18.553
  33      15.049     3.368   -18.416     6.456     9.541   -12.627
  34      28.030    29.359   -57.390    29.363   -52.977    25.553
  35      30.346    -4.986   -25.360    -7.724     7.048    -9.406
  36      43.304    36.252   -79.556   -11.633    56.756     7.123
  37      19.431    32.107   -51.538    40.999   -11.619    50.327
  38      10.544     2.280   -12.824    44.681    -2.603    -9.833
  39      -3.728   -35.361    39.089   -51.658    24.603    39.081
  40     -68.883   -39.078   107.960    53.327   -39.681    -7.946
  41       2.434     1.488    -3.921    20.530   -31.781    28.082
  42      -3.365   -40.356    43.721  -104.286   -17.851    71.980
  43      51.003   -23.770   -27.233   -10.890    27.313     7.555
  44      60.221   -17.664   -42.558    34.305    14.223   -33.373
  45      49.388   -18.465   -30.922    25.005   -52.855    11.437
  46     -46.781   -23.386    70.167   -33.784   -29.864   -25.075
  47      -6.437   -10.613    17.050    23.793    39.249   -44.738
  48     -31.710    39.525    -7.814    10.677   -15.855    -1.539
```

At Nb1, atom 32 of the table, the tensor's principal values are 2.23, 29.85 and -32.08 V/Å². As 1 V/Å² is 10²⁰ V/m², Vzz = -3.208×10²¹ V/m², and η = |0.223 − (2.985)|/3.208 = 0.86. Its coupling is C_Q = eQVzz/h = 0.02418 × (-320) × (-3.208) = 24.826 MHz.

| Site | Atoms | Vzz (10²¹ V/m²) | η |
| --- | --- | --- | --- |
| O1 | 1 | +8.140 ± 0.221 | 0.15 ± 0.01 |
| O2 | 1 | +0.648 ± 0.082 | 0.56 ± 0.05 |
| O3 | 1 | +12.232 ± 0.244 | 0.07 ± 0.02 |
| O4 | 1 | +7.871 ± 0.159 | 0.08 ± 0.02 |
| O5 | 1 | +0.847 ± 0.005 | 0.55 ± 0.37 |
| O6 | 1 | +12.798 ± 0.236 | 0.05 ± <0.01 |
| O7 | 1 | -0.990 ± 0.430 | 0.22 ± 0.14 |
| O8 | 1 | +1.511 ± 0.263 | 0.33 ± 0.02 |
| O9 | 1 | +7.795 ± 0.150 | 0.13 ± <0.01 |
| O10 | 1 | +1.053 ± 0.015 | 0.99 ± 0.42 |
| O11 | 1 | +0.791 ± 0.213 | 0.46 ± 0.20 |
| O12 | 1 | +8.115 ± 0.230 | 0.07 ± 0.01 |
| O13 | 1 | -1.111 ± 0.278 | 0.32 ± 0.04 |
| O14 | 1 | +0.921 ± 0.187 | 0.34 ± 0.01 |
| O15 | 1 | +1.404 ± 0.254 | 0.73 ± 0.01 |
| O16 | 1 | +1.048 ± 0.148 | 0.36 ± 0.03 |
| O17 | 1 | +1.147 ± 0.264 | 0.96 ± 0.14 |
| O18 | 1 | +0.875 ± 0.212 | 0.95 ± 0.07 |
| O19 | 1 | +1.483 ± 0.286 | 0.59 ± 0.11 |
| O20 | 1 | +12.195 ± 0.184 | 0.03 ± <0.01 |
| O21 | 1 | +0.981 ± 0.170 | 0.65 ± 0.27 |
| O22 | 1 | +0.960 ± 0.214 | 0.38 ± 0.07 |
| O23 | 1 | +12.296 ± 0.221 | 0.07 ± 0.02 |
| O24 | 1 | -0.913 ± 0.423 | 0.41 ± 0.33 |
| Na1 | 1 | -1.517 ± 0.042 | 0.65 ± 0.01 |
| Na2 | 1 | -0.919 ± 0.024 | 0.75 ± 0.04 |
| Na3 | 1 | -0.806 ± 0.012 | 0.61 ± <0.01 |
| P1 | 1 | +0.563 ± 0.018 | 0.31 ± 0.05 |
| V1 | 1 | +1.606 ± 0.039 | 0.90 ± 0.01 |
| V2 | 1 | +1.548 ± 0.028 | 0.23 ± 0.01 |
| As1 | 1 | +1.531 ± 0.037 | 0.71 ± 0.02 |
| Nb1 | 1 | -3.208 ± 0.017 | 0.86 ± 0.02 |
| Nb2 | 1 | -2.761 ± 0.035 | 0.29 ± 0.07 |
| Cs1 | 1 | -8.944 ± 0.383 | 0.41 ± 0.06 |
| Cs2 | 1 | +3.063 ± 0.269 | 0.86 ± 0.11 |
| Cs3 | 1 | -9.816 ± 0.446 | 0.31 ± 0.01 |
| Cs4 | 1 | -8.097 ± 0.237 | 0.77 ± 0.05 |
| Cs5 | 1 | +5.117 ± 0.124 | 0.55 ± 0.04 |
| Cs6 | 1 | -8.731 ± 0.270 | 0.25 ± 0.01 |
| Cs7 | 1 | +11.442 ± 0.451 | 0.89 ± 0.01 |
| Cs8 | 1 | -5.329 ± 0.094 | 0.21 ± 0.02 |
| Cs9 | 1 | -13.341 ± 0.580 | 0.88 ± 0.02 |
| Cs10 | 1 | +5.847 ± 0.192 | 0.35 ± 0.04 |
| Cs11 | 1 | +7.068 ± 0.266 | 0.98 ± 0.02 |
| Cs12 | 1 | +7.499 ± 0.382 | 0.69 ± 0.01 |
| Cs13 | 1 | -7.864 ± 0.221 | 0.94 ± 0.04 |
| Cs14 | 1 | -6.955 ± 0.257 | 0.54 ± 0.04 |
| Cs15 | 1 | +4.001 ± 0.140 | 0.95 ± 0.01 |

| Site | Nucleus | C_Q (MHz) | Lines with no applied or hyperfine field (MHz) |
| --- | --- | --- | --- |
| O1 | ¹⁷O | -5.04 ± 0.14 | 0.77, 1.50 |
| O2 | ¹⁷O | -0.401 ± 0.050 | 0.078, 0.114 |
| O3 | ¹⁷O | -7.57 ± 0.15 | 1.14, 2.27 |
| O4 | ¹⁷O | -4.87 ± 0.10 | 0.74, 1.46 |
| O5 | ¹⁷O | -0.524 ± 0.003 | 0.101, 0.149 |
| O6 | ¹⁷O | -7.92 ± 0.15 | 1.19, 2.38 |
| O7 | ¹⁷O | +0.613 ± 0.266 | 0.097, 0.182 |
| O8 | ¹⁷O | -0.935 ± 0.163 | 0.156, 0.275 |
| O9 | ¹⁷O | -4.83 ± 0.09 | 0.74, 1.44 |
| O10 | ¹⁷O | -0.652 ± 0.009 | 0.172, 0.173 |
| O11 | ¹⁷O | -0.490 ± 0.132 | 0.089, 0.141 |
| O12 | ¹⁷O | -5.02 ± 0.14 | 0.76, 1.51 |
| O13 | ¹⁷O | +0.688 ± 0.172 | 0.114, 0.202 |
| O14 | ¹⁷O | -0.570 ± 0.116 | 0.096, 0.167 |
| O15 | ¹⁷O | -0.869 ± 0.157 | 0.191, 0.240 |
| O16 | ¹⁷O | -0.649 ± 0.091 | 0.110, 0.190 |
| O17 | ¹⁷O | -0.710 ± 0.163 | 0.182, 0.189 |
| O18 | ¹⁷O | -0.541 ± 0.131 | 0.138, 0.144 |
| O19 | ¹⁷O | -0.918 ± 0.177 | 0.182, 0.260 |
| O20 | ¹⁷O | -7.55 ± 0.11 | 1.13, 2.26 |
| O21 | ¹⁷O | -0.607 ± 0.105 | 0.126, 0.170 |
| O22 | ¹⁷O | -0.594 ± 0.132 | 0.102, 0.174 |
| O23 | ¹⁷O | -7.61 ± 0.14 | 1.15, 2.28 |
| O24 | ¹⁷O | +0.565 ± 0.262 | 0.099, 0.164 |
| Na1 | ²³Na | -3.82 ± 0.11 | 2.04 |
| Na2 | ²³Na | -2.31 ± 0.06 | 1.26 |
| Na3 | ²³Na | -2.03 ± 0.03 | 1.07 |
| V1 | ⁵¹V | -2.02 ± 0.05 | 0.36, 0.27, 0.40 |
| V2 | ⁵¹V | -1.95 ± 0.04 | 0.16, 0.27, 0.41 |
| As1 | ⁷⁵As | +11.51 ± 0.28 | 6.22 |
| Nb1 | ⁹³Nb | +24.83 ± 0.13 | 3.40, 2.33, 2.67, 3.88 |
| Nb2 | ⁹³Nb | +21.36 ± 0.27 | 1.39, 1.67, 2.63, 3.54 |
| Cs1 | ¹³³Cs | +0.742 ± 0.032 | 0.078, 0.100, 0.156 |
| Cs2 | ¹³³Cs | -0.254 ± 0.022 | 0.044, 0.033, 0.050 |
| Cs3 | ¹³³Cs | +0.814 ± 0.037 | 0.076, 0.111, 0.173 |
| Cs4 | ¹³³Cs | +0.672 ± 0.020 | 0.106, 0.087, 0.135 |
| Cs5 | ¹³³Cs | -0.424 ± 0.010 | 0.053, 0.056, 0.088 |
| Cs6 | ¹³³Cs | +0.724 ± 0.022 | 0.063, 0.100, 0.154 |
| Cs7 | ¹³³Cs | -0.949 ± 0.037 | 0.166, 0.125, 0.186 |
| Cs8 | ¹³³Cs | +0.442 ± 0.008 | 0.036, 0.062, 0.094 |
| Cs9 | ¹³³Cs | +1.11 ± 0.05 | 0.19, 0.15, 0.22 |
| Cs10 | ¹³³Cs | -0.485 ± 0.016 | 0.047, 0.066, 0.103 |
| Cs11 | ¹³³Cs | -0.586 ± 0.022 | 0.110, 0.079, 0.113 |
| Cs12 | ¹³³Cs | -0.622 ± 0.032 | 0.091, 0.081, 0.126 |
| Cs13 | ¹³³Cs | +0.652 ± 0.018 | 0.120, 0.087, 0.126 |
| Cs14 | ¹³³Cs | +0.577 ± 0.021 | 0.071, 0.076, 0.120 |
| Cs15 | ¹³³Cs | -0.332 ± 0.012 | 0.061, 0.044, 0.064 |

### Cs3NbO4, a competing phase

Within 0.02 Å its space group is Pnma, and its cell of 32 atoms has these vectors in Å, which fix x, y and z: a₁ = (8.6789, 0.0000, 0.0000); a₂ = (0.0000, 9.3144, 0.0000); a₃ = (0.0000, 0.0000, 9.5610). Each atom's number in VASP's tables for this cell (a supercell has its own), its site and its fractional coordinates are:

(This output is printed above, under “NMR shieldings of Cs15Na3Nb2V2AsPO24, polymorph F2”.)

(This table is printed above, under “NMR shieldings of Cs15Na3Nb2V2AsPO24, polymorph F2”.)

The main run is in r²SCAN, on a 3×3×3 mesh of k-points. Its settings, its last cycles and its gradients are:

```
ENCUT = 600
LASPH = True
EDIFF = 6.4e-06
ISMEAR = 0
SIGMA = 0.03
METAGGA = R2SCAN
LEFG = True

       N       E                     dE             d eps       ncg     rms          rms(c)
DAV:   6    -0.597415444729E+03    0.10282E-03   -0.20250E-03  3464   0.215E-01    0.173E-01
DAV:   7    -0.597415445307E+03   -0.57734E-06   -0.32764E-04  3904   0.794E-02    0.773E-02
DAV:   8    -0.597415441698E+03    0.36089E-05   -0.57166E-05  2992   0.325E-02
   1 F= -.59741544E+03 E0= -.59741544E+03  d E =-.546347E-13

Electric field gradients (V/A^2)
---------------------------------------------------------------------
 ion       V_xx      V_yy      V_zz      V_xy      V_xz      V_yz
---------------------------------------------------------------------
   1      -1.857    -1.796     3.654    -7.213    -5.431    -7.007
   2      -1.857    -1.796     3.654     7.213     5.431    -7.007
   3      -1.857    -1.796     3.654     7.213    -5.431     7.007
   4      -1.857    -1.796     3.654    -7.213     5.431     7.007
   5      -1.857    -1.796     3.654    -7.213    -5.431    -7.007
   6      -1.857    -1.796     3.654     7.213     5.431    -7.007
   7      -1.857    -1.796     3.654     7.213    -5.431     7.007
   8      -1.857    -1.796     3.654    -7.213     5.431     7.007
   9       4.374    -3.063    -1.312     0.000     0.129     0.000
  10       4.374    -3.063    -1.312     0.000    -0.129     0.000
  11       4.374    -3.063    -1.312     0.000     0.129    -0.000
  12       4.374    -3.063    -1.312    -0.000    -0.129    -0.000
  13      -5.325    -2.947     8.271     0.000     4.524    -0.000
  14      -5.325    -2.947     8.271     0.000    -4.524    -0.000
  15      -5.325    -2.947     8.271    -0.000     4.524    -0.000
  16      -5.325    -2.947     8.271     0.000    -4.524    -0.000
  17      10.434   -31.688    21.254     0.000     5.483    -0.000
  18      10.434   -31.688    21.254     0.000    -5.483    -0.000
  19      10.434   -31.688    21.254     0.000     5.483     0.000
  20      10.434   -31.688    21.254    -0.000    -5.483    -0.000
  21     -32.484   -32.150    64.634     0.000   -17.882     0.000
  22     -32.484   -32.150    64.634     0.000    17.882    -0.000
  23     -32.484   -32.150    64.634     0.000   -17.882     0.000
  24     -32.484   -32.150    64.634    -0.000    17.882     0.000
  25       2.686    -5.152     2.466    34.717    65.259    32.333
  26       2.686    -5.152     2.466   -34.717   -65.259    32.333
  27       2.686    -5.152     2.466   -34.717    65.259   -32.333
  28       2.686    -5.152     2.466    34.717   -65.259   -32.333
  29       2.686    -5.152     2.466    34.717    65.259    32.333
  30       2.686    -5.152     2.466   -34.717   -65.259    32.333
  31       2.686    -5.152     2.466   -34.717    65.259   -32.333
  32       2.686    -5.152     2.466    34.717   -65.259   -32.333
```

For an error bar it is repeated in LAK, on a 3×3×3 mesh of k-points. Its settings, its last cycles and its gradients are:

```
ENCUT = 600
LASPH = True
EDIFF = 6.4e-06
ISMEAR = 0
SIGMA = 0.03
METAGGA = LAK
LEFG = True

       N       E                     dE             d eps       ncg     rms          rms(c)
DAV:   8     0.322293846378E+03    0.87656E-04   -0.28858E-03  3896   0.194E-01    0.700E-02
DAV:   9     0.322293856476E+03    0.10098E-04   -0.26618E-04  3576   0.577E-02    0.658E-02
DAV:  10     0.322293861324E+03    0.48486E-05   -0.35711E-05  2832   0.342E-02
   1 F= 0.32229386E+03 E0= 0.32229386E+03  d E =-.883032E-46

Electric field gradients (V/A^2)
---------------------------------------------------------------------
 ion       V_xx      V_yy      V_zz      V_xy      V_xz      V_yz
---------------------------------------------------------------------
   1      -3.058     0.682     2.376    -4.744    -4.275    -6.023
   2      -3.058     0.682     2.376     4.744     4.275    -6.023
   3      -3.058     0.682     2.376     4.744    -4.275     6.023
   4      -3.058     0.682     2.376    -4.744     4.275     6.023
   5      -3.058     0.682     2.376    -4.744    -4.275    -6.023
   6      -3.058     0.682     2.376     4.744     4.275    -6.023
   7      -3.058     0.682     2.376     4.744    -4.275     6.023
   8      -3.058     0.682     2.376    -4.744     4.275     6.023
   9       2.111    -4.966     2.855     0.000     0.018    -0.000
  10       2.111    -4.966     2.855     0.000    -0.018     0.000
  11       2.111    -4.966     2.855     0.000     0.018     0.000
  12       2.111    -4.966     2.855    -0.000    -0.018    -0.000
  13      -1.633    -5.539     7.172     0.000     2.179    -0.000
  14      -1.633    -5.539     7.172     0.000    -2.179    -0.000
  15      -1.633    -5.539     7.172    -0.000     2.179    -0.000
  16      -1.633    -5.539     7.172     0.000    -2.179    -0.000
  17      10.988   -29.848    18.860    -0.000     5.493    -0.000
  18      10.988   -29.848    18.860     0.000    -5.493    -0.000
  19      10.988   -29.848    18.860     0.000     5.493     0.000
  20      10.988   -29.848    18.860    -0.000    -5.493     0.000
  21     -33.735   -32.362    66.097     0.000   -20.012    -0.000
  22     -33.735   -32.362    66.097     0.000    20.012    -0.000
  23     -33.735   -32.362    66.097     0.000   -20.012    -0.000
  24     -33.735   -32.362    66.097     0.000    20.012    -0.000
  25       3.264    -5.893     2.630    34.143    67.058    33.623
  26       3.264    -5.893     2.630   -34.143   -67.058    33.623
  27       3.264    -5.893     2.630   -34.143    67.058   -33.623
  28       3.264    -5.893     2.630    34.143   -67.058   -33.623
  29       3.264    -5.893     2.630    34.143    67.058    33.623
  30       3.264    -5.893     2.630   -34.143   -67.058    33.623
  31       3.264    -5.893     2.630   -34.143    67.058   -33.623
  32       3.264    -5.893     2.630    34.143   -67.058   -33.623
```

At Nb1, atom 17 of the table, the tensor's principal values are 8.14, 23.55 and -31.69 V/Å². As 1 V/Å² is 10²⁰ V/m², Vzz = -3.169×10²¹ V/m², and η = |0.814 − (2.355)|/3.169 = 0.49. Its coupling is C_Q = eQVzz/h = 0.02418 × (-320) × (-3.169) = 24.519 MHz.

| Site | Atoms | Vzz (10²¹ V/m²) | η |
| --- | --- | --- | --- |
| O1 | 8 | -1.355 ± 0.332 | 0.25 ± 0.24 |
| O2 | 4 | +0.438 ± 0.934 | 0.40 ± 0.25 |
| O3 | 4 | +0.964 ± 0.196 | 0.39 ± 0.05 |
| Nb1 | 4 | -3.169 ± 0.184 | 0.49 ± 0.03 |
| Cs1 | 4 | +6.782 ± 0.214 | 0.05 ± 0.02 |
| Cs2 | 8 | +9.118 ± 0.201 | 0.38 ± <0.01 |

| Site | Nucleus | C_Q (MHz) | Lines with no applied or hyperfine field (MHz) |
| --- | --- | --- | --- |
| O1 | ¹⁷O | +0.839 ± 0.205 | 0.134, 0.249 |
| O2 | ¹⁷O | -0.271 ± 0.578 | 0.047, 0.079 |
| O3 | ¹⁷O | -0.597 ± 0.121 | 0.103, 0.174 |
| Nb1 | ⁹³Nb | +24.52 ± 1.42 | 2.24, 1.90, 2.92, 4.01 |
| Cs1 | ¹³³Cs | -0.562 ± 0.018 | 0.041, 0.080, 0.121 |
| Cs2 | ¹³³Cs | -0.756 ± 0.017 | 0.076, 0.102, 0.160 |

### Cs2NaAsO4, a competing phase

Within 0.02 Å its space group is P21/m, and its cell of 16 atoms has these vectors in Å, which fix x, y and z: a₁ = (5.9963, 0.0000, 0.0085); a₂ = (0.0000, 6.0989, 0.0000); a₃ = (-0.3167, 0.0000, 8.2181). Each atom's number in VASP's tables for this cell (a supercell has its own), its site and its fractional coordinates are:

(This output is printed above, under “NMR shieldings of Cs15Na3Nb2V2AsPO24, polymorph F2”.)

(This table is printed above, under “NMR shieldings of Cs15Na3Nb2V2AsPO24, polymorph F2”.)

The main run is in r²SCAN, on a 4×4×3 mesh of k-points. Its settings, its last cycles and its gradients are:

```
ENCUT = 600
LASPH = True
EDIFF = 3.2e-06
ISMEAR = 0
SIGMA = 0.03
METAGGA = R2SCAN
LEFG = True

       N       E                     dE             d eps       ncg     rms          rms(c)
DAV:   6    -0.221627566959E+03    0.33949E-03   -0.12386E-03  5064   0.266E-01    0.781E-02
DAV:   7    -0.221627551061E+03    0.15898E-04   -0.21412E-04  4960   0.683E-02    0.972E-03
DAV:   8    -0.221627547941E+03    0.31203E-05   -0.75058E-06  3048   0.185E-02
   1 F= -.22162755E+03 E0= -.22162755E+03  d E =-.726671E-30

Electric field gradients (V/A^2)
---------------------------------------------------------------------
 ion       V_xx      V_yy      V_zz      V_xy      V_xz      V_yz
---------------------------------------------------------------------
   1      -9.653    49.084   -39.431    73.092    30.237    49.925
   2      -9.653    49.084   -39.431   -73.092    30.237   -49.925
   3      -9.653    49.084   -39.431    73.092    30.237    49.925
   4      -9.653    49.084   -39.431   -73.092    30.237   -49.925
   5     102.307   -61.447   -40.860     0.000   -62.319     0.000
   6     -68.245   -58.297   126.542    -0.000     0.980     0.000
   7     102.307   -61.447   -40.860     0.000   -62.319     0.000
   8     -68.245   -58.297   126.542     0.000     0.980    -0.000
   9       4.294    -3.103    -1.192     0.000    -2.583     0.000
  10       4.294    -3.103    -1.192     0.000    -2.583    -0.000
  11       1.447    10.037   -11.483     0.000    -3.567     0.000
  12       1.447    10.037   -11.483    -0.000    -3.567     0.000
  13      64.256   -44.015   -20.241    -0.000   -35.202     0.000
  14      64.256   -44.015   -20.241    -0.000   -35.202     0.000
  15     -28.439    15.266    13.173    -0.000   -43.041    -0.000
  16     -28.439    15.266    13.173    -0.000   -43.041    -0.000
```

For an error bar it is repeated in LAK, on a 4×4×3 mesh of k-points. Its settings, its last cycles and its gradients are:

```
ENCUT = 600
LASPH = True
EDIFF = 3.2e-06
ISMEAR = 0
SIGMA = 0.03
METAGGA = LAK
LEFG = True

       N       E                     dE             d eps       ncg     rms          rms(c)
DAV:   8     0.957342762607E+02    0.80982E-04   -0.68030E-05  5352   0.709E-02    0.364E-02
DAV:   9     0.957343756489E+02    0.99388E-04   -0.94688E-05  5384   0.746E-02    0.399E-02
DAV:  10     0.957343735287E+02   -0.21202E-05   -0.17172E-05  4184   0.369E-02
   1 F= 0.95734374E+02 E0= 0.95734374E+02  d E =-.124373E-30

Electric field gradients (V/A^2)
---------------------------------------------------------------------
 ion       V_xx      V_yy      V_zz      V_xy      V_xz      V_yz
---------------------------------------------------------------------
   1      -8.968    48.149   -39.181    71.268    29.322    49.254
   2      -8.968    48.149   -39.181   -71.268    29.322   -49.254
   3      -8.968    48.149   -39.181    71.268    29.322    49.254
   4      -8.968    48.149   -39.181   -71.268    29.322   -49.254
   5     100.546   -60.305   -40.242     0.000   -61.439     0.000
   6     -67.670   -56.701   124.371     0.000     1.053     0.000
   7     100.546   -60.305   -40.242     0.000   -61.439     0.000
   8     -67.670   -56.701   124.371     0.000     1.053    -0.000
   9       4.334    -3.202    -1.132     0.000    -2.485     0.000
  10       4.334    -3.202    -1.132     0.000    -2.485    -0.000
  11       1.740    10.628   -12.368     0.000    -3.732    -0.000
  12       1.740    10.628   -12.368    -0.000    -3.732     0.000
  13      67.868   -44.281   -23.587    -0.000   -34.635     0.000
  14      67.868   -44.281   -23.587    -0.000   -34.635     0.000
  15     -30.479    15.753    14.726    -0.000   -44.389     0.000
  16     -30.479    15.753    14.726    -0.000   -44.389    -0.000
```

At As1, atom 11 of the table, the tensor's principal values are 2.37, 10.04 and -12.40 V/Å². As 1 V/Å² is 10²⁰ V/m², Vzz = -1.240×10²¹ V/m², and η = |0.237 − (1.004)|/1.240 = 0.62. Its coupling is C_Q = eQVzz/h = 0.02418 × (311) × (-1.240) = -9.326 MHz.

| Site | Atoms | Vzz (10²¹ V/m²) | η |
| --- | --- | --- | --- |
| O1 | 4 | +11.983 ± 0.253 | 0.05 ± 0.01 |
| O2 | 2 | +12.563 ± 0.205 | 0.02 ± <0.01 |
| O3 | 2 | +12.655 ± 0.217 | 0.08 ± 0.01 |
| Na1 | 2 | +0.532 ± 0.002 | 0.17 ± 0.04 |
| As1 | 2 | -1.240 ± 0.089 | 0.62 ± 0.02 |
| Cs1 | 2 | +7.700 ± 0.250 | 0.14 ± 0.03 |
| Cs2 | 2 | -5.544 ± 0.225 | 0.45 ± <0.01 |

| Site | Nucleus | C_Q (MHz) | Lines with no applied or hyperfine field (MHz) |
| --- | --- | --- | --- |
| O1 | ¹⁷O | -7.42 ± 0.16 | 1.12, 2.22 |
| O2 | ¹⁷O | -7.78 ± 0.13 | 1.17, 2.33 |
| O3 | ¹⁷O | -7.83 ± 0.13 | 1.18, 2.35 |
| Na1 | ²³Na | +1.34 ± 0.01 | 0.67 |
| As1 | ⁷⁵As | -9.33 ± 0.67 | 4.95 |
| Cs1 | ¹³³Cs | -0.639 ± 0.021 | 0.049, 0.090, 0.137 |
| Cs2 | ¹³³Cs | +0.460 ± 0.019 | 0.051, 0.061, 0.096 |

### Cs3VO4, a competing phase

Within 0.02 Å its space group is Pnma, and its cell of 32 atoms has these vectors in Å, which fix x, y and z: a₁ = (8.3743, 0.0000, 0.0000); a₂ = (0.0000, 9.1976, 0.0000); a₃ = (0.0000, 0.0000, 9.3402). Each atom's number in VASP's tables for this cell (a supercell has its own), its site and its fractional coordinates are:

(This output is printed above, under “NMR shieldings of Cs15Na3Nb2V2AsPO24, polymorph F2”.)

(This table is printed above, under “NMR shieldings of Cs15Na3Nb2V2AsPO24, polymorph F2”.)

The main run is in r²SCAN, on a 3×3×3 mesh of k-points. Its settings, its last cycles and its gradients are:

```
ENCUT = 600
LASPH = True
EDIFF = 6.4e-06
ISMEAR = 0
SIGMA = 0.03
METAGGA = R2SCAN
LEFG = True

       N       E                     dE             d eps       ncg     rms          rms(c)
DAV:   9    -0.556632002098E+03   -0.29655E-05   -0.66116E-05  2840   0.577E-02    0.514E-02
DAV:  10    -0.556631993931E+03    0.81673E-05   -0.55159E-05  2976   0.652E-02    0.130E-02
DAV:  11    -0.556631995272E+03   -0.13413E-05   -0.96931E-06  2096   0.324E-02
   1 F= -.55663200E+03 E0= -.55663200E+03  d E =-.159898E-14

Electric field gradients (V/A^2)
---------------------------------------------------------------------
 ion       V_xx      V_yy      V_zz      V_xy      V_xz      V_yz
---------------------------------------------------------------------
   1      -4.713     7.061    -2.348     3.700    -1.131     0.575
   2      -4.713     7.061    -2.348    -3.700     1.131     0.575
   3      -4.713     7.061    -2.348    -3.700    -1.131    -0.575
   4      -4.713     7.061    -2.348     3.700     1.131    -0.575
   5      -4.713     7.061    -2.348     3.700    -1.131     0.575
   6      -4.713     7.061    -2.348    -3.700     1.131     0.575
   7      -4.713     7.061    -2.348    -3.700    -1.131    -0.575
   8      -4.713     7.061    -2.348     3.700     1.131    -0.575
   9      -4.286   -11.855    16.141    -0.000     0.104    -0.000
  10      -4.286   -11.855    16.141     0.000    -0.104     0.000
  11      -4.286   -11.855    16.141     0.000     0.104    -0.000
  12      -4.286   -11.855    16.141     0.000    -0.104    -0.000
  13      10.382   -11.067     0.684     0.000    -3.112    -0.000
  14      10.382   -11.067     0.684    -0.000     3.112     0.000
  15      10.382   -11.067     0.684     0.000    -3.112     0.000
  16      10.382   -11.067     0.684    -0.000     3.112     0.000
  17       2.048   -13.791    11.744    -0.000     1.727    -0.000
  18       2.048   -13.791    11.744     0.000    -1.727     0.000
  19       2.048   -13.791    11.744    -0.000     1.727     0.000
  20       2.048   -13.791    11.744    -0.000    -1.727    -0.000
  21     -64.226    -8.535    72.761     0.000   -28.705     0.000
  22     -64.226    -8.535    72.761     0.000    28.705    -0.000
  23     -64.226    -8.535    72.761     0.000   -28.705    -0.000
  24     -64.226    -8.535    72.761    -0.000    28.705    -0.000
  25      21.035   -21.421     0.386    15.852    46.358    35.775
  26      21.035   -21.421     0.386   -15.852   -46.358    35.775
  27      21.035   -21.421     0.386   -15.852    46.358   -35.775
  28      21.035   -21.421     0.386    15.852   -46.358   -35.775
  29      21.035   -21.421     0.386    15.852    46.358    35.775
  30      21.035   -21.421     0.386   -15.852   -46.358    35.775
  31      21.035   -21.421     0.386   -15.852    46.358   -35.775
  32      21.035   -21.421     0.386    15.852   -46.358   -35.775
```

For an error bar it is repeated in LAK, on a 3×3×3 mesh of k-points. Its settings, its last cycles and its gradients are:

```
ENCUT = 600
LASPH = True
EDIFF = 6.4e-06
ISMEAR = 0
SIGMA = 0.03
METAGGA = LAK
LEFG = True

       N       E                     dE             d eps       ncg     rms          rms(c)
DAV:  11     0.255477160958E+03    0.96562E-05   -0.93854E-05  3344   0.727E-02    0.498E-02
DAV:  12     0.255477148114E+03   -0.12844E-04   -0.16108E-04  3648   0.701E-02    0.518E-03
DAV:  13     0.255477152481E+03    0.43666E-05   -0.55042E-06  1984   0.348E-02
   1 F= 0.25547715E+03 E0= 0.25547715E+03  d E =-.545498E-29

Electric field gradients (V/A^2)
---------------------------------------------------------------------
 ion       V_xx      V_yy      V_zz      V_xy      V_xz      V_yz
---------------------------------------------------------------------
   1      -5.738     8.492    -2.754     5.124    -0.318     0.735
   2      -5.738     8.492    -2.754    -5.124     0.318     0.735
   3      -5.738     8.492    -2.754    -5.124    -0.318    -0.735
   4      -5.738     8.492    -2.754     5.124     0.318    -0.735
   5      -5.738     8.492    -2.754     5.124    -0.318     0.735
   6      -5.738     8.492    -2.754    -5.124     0.318     0.735
   7      -5.738     8.492    -2.754    -5.124    -0.318    -0.735
   8      -5.738     8.492    -2.754     5.124     0.318    -0.735
   9      -5.608   -12.831    18.440    -0.000    -0.047    -0.000
  10      -5.608   -12.831    18.440     0.000     0.047     0.000
  11      -5.608   -12.831    18.440     0.000    -0.047    -0.000
  12      -5.608   -12.831    18.440     0.000     0.047    -0.000
  13      12.627   -12.947     0.320     0.000    -4.560    -0.000
  14      12.627   -12.947     0.320    -0.000     4.560     0.000
  15      12.627   -12.947     0.320     0.000    -4.560     0.000
  16      12.627   -12.947     0.320    -0.000     4.560     0.000
  17       2.215   -13.438    11.223    -0.000     1.920    -0.000
  18       2.215   -13.438    11.223     0.000    -1.920    -0.000
  19       2.215   -13.438    11.223    -0.000     1.920     0.000
  20       2.215   -13.438    11.223    -0.000    -1.920    -0.000
  21     -66.155    -8.108    74.262     0.000   -31.764     0.000
  22     -66.155    -8.108    74.262    -0.000    31.764     0.000
  23     -66.155    -8.108    74.262     0.000   -31.764    -0.000
  24     -66.155    -8.108    74.262    -0.000    31.764    -0.000
  25      22.564   -22.385    -0.180    14.891    48.102    36.993
  26      22.564   -22.385    -0.180   -14.891   -48.102    36.993
  27      22.564   -22.385    -0.180   -14.891    48.102   -36.993
  28      22.564   -22.385    -0.180    14.891   -48.102   -36.993
  29      22.564   -22.385    -0.180    14.891    48.102    36.993
  30      22.564   -22.385    -0.180   -14.891   -48.102    36.993
  31      22.564   -22.385    -0.180   -14.891    48.102   -36.993
  32      22.564   -22.385    -0.180    14.891   -48.102   -36.993
```

At V1, atom 17 of the table, the tensor's principal values are 1.75, 12.04 and -13.79 V/Å². As 1 V/Å² is 10²⁰ V/m², Vzz = -1.379×10²¹ V/m², and η = |0.175 − (1.204)|/1.379 = 0.75. Its coupling is C_Q = eQVzz/h = 0.02418 × (-52) × (-1.379) = 1.734 MHz.

| Site | Atoms | Vzz (10²¹ V/m²) | η |
| --- | --- | --- | --- |
| O1 | 8 | +0.813 ± 0.204 | 0.52 ± 0.06 |
| O2 | 4 | +1.614 ± 0.230 | 0.47 ± 0.08 |
| O3 | 4 | +1.129 ± 0.284 | 0.96 ± 0.13 |
| V1 | 4 | -1.379 ± 0.035 | 0.75 ± 0.02 |
| Cs1 | 4 | +7.853 ± 0.258 | 0.78 ± 0.02 |
| Cs2 | 8 | +7.161 ± 0.198 | 0.47 ± 0.04 |

| Site | Nucleus | C_Q (MHz) | Lines with no applied or hyperfine field (MHz) |
| --- | --- | --- | --- |
| O1 | ¹⁷O | -0.503 ± 0.126 | 0.095, 0.144 |
| O2 | ¹⁷O | -0.999 ± 0.142 | 0.182, 0.288 |
| O3 | ¹⁷O | -0.699 ± 0.176 | 0.180, 0.186 |
| V1 | ⁵¹V | +1.73 ± 0.04 | 0.27, 0.23, 0.35 |
| Cs1 | ¹³³Cs | -0.651 ± 0.021 | 0.104, 0.085, 0.130 |
| Cs2 | ¹³³Cs | -0.594 ± 0.016 | 0.068, 0.079, 0.124 |

### Cs2NaPO4, a competing phase

Within 0.02 Å its space group is P21/m, and its cell of 16 atoms has these vectors in Å, which fix x, y and z: a₁ = (5.8624, 0.0000, 0.0126); a₂ = (0.0000, 5.9628, 0.0000); a₃ = (-0.2988, 0.0000, 8.0560). Each atom's number in VASP's tables for this cell (a supercell has its own), its site and its fractional coordinates are:

(This output is printed above, under “NMR shieldings of Cs15Na3Nb2V2AsPO24, polymorph F2”.)

(This table is printed above, under “NMR shieldings of Cs15Na3Nb2V2AsPO24, polymorph F2”.)

The main run is in r²SCAN, on a 4×4×3 mesh of k-points. Its settings, its last cycles and its gradients are:

```
ENCUT = 600
LASPH = True
EDIFF = 3.2e-06
ISMEAR = 0
SIGMA = 0.03
METAGGA = R2SCAN
LEFG = True

       N       E                     dE             d eps       ncg     rms          rms(c)
DAV:   8    -0.218233126105E+03    0.13482E-04   -0.16750E-05  3808   0.310E-02    0.241E-02
DAV:   9    -0.218233110820E+03    0.15285E-04   -0.56363E-06  2394   0.209E-02    0.715E-03
DAV:  10    -0.218233113155E+03   -0.23353E-05   -0.20510E-06  1960   0.178E-02
   1 F= -.21823311E+03 E0= -.21823311E+03  d E =-.531088E-11

Electric field gradients (V/A^2)
---------------------------------------------------------------------
 ion       V_xx      V_yy      V_zz      V_xy      V_xz      V_yz
---------------------------------------------------------------------
   1      -8.375    34.375   -26.000    47.664    19.235    33.620
   2      -8.375    34.375   -26.000   -47.664    19.235   -33.620
   3      -8.375    34.375   -26.000    47.664    19.235    33.620
   4      -8.375    34.375   -26.000   -47.664    19.235   -33.620
   5      69.372   -41.859   -27.513     0.000   -40.796    -0.000
   6     -44.910   -35.772    80.682     0.000     0.718     0.000
   7      69.372   -41.859   -27.513     0.000   -40.796     0.000
   8     -44.910   -35.772    80.682    -0.000     0.718    -0.000
   9       2.444    -2.913     0.469     0.000    -3.666    -0.000
  10       2.444    -2.913     0.469     0.000    -3.666    -0.000
  11       1.567     4.770    -6.337    -0.000    -0.799     0.000
  12       1.567     4.770    -6.337    -0.000    -0.799     0.000
  13      70.770   -46.434   -24.336     0.000   -26.907    -0.000
  14      70.770   -46.434   -24.336    -0.000   -26.907    -0.000
  15     -34.015    18.569    15.446    -0.000   -30.986    -0.000
  16     -34.015    18.569    15.446     0.000   -30.986     0.000
```

For an error bar it is repeated in LAK, on a 4×4×3 mesh of k-points. Its settings, its last cycles and its gradients are:

```
ENCUT = 600
LASPH = True
EDIFF = 3.2e-06
ISMEAR = 0
SIGMA = 0.03
METAGGA = LAK
LEFG = True

       N       E                     dE             d eps       ncg     rms          rms(c)
DAV:  12     0.543194102241E+02    0.78959E-05   -0.16773E-05  3304   0.245E-02    0.173E-02
DAV:  13     0.543194142037E+02    0.39796E-05   -0.83099E-06  2336   0.195E-02    0.545E-03
DAV:  14     0.543194137383E+02   -0.46542E-06   -0.10726E-05  2504   0.129E-02
   1 F= 0.54319414E+02 E0= 0.54319414E+02  d E =-.144447E-26

Electric field gradients (V/A^2)
---------------------------------------------------------------------
 ion       V_xx      V_yy      V_zz      V_xy      V_xz      V_yz
---------------------------------------------------------------------
   1      -8.315    35.495   -27.180    48.733    19.557    34.807
   2      -8.315    35.495   -27.180   -48.733    19.557   -34.807
   3      -8.315    35.495   -27.180    48.733    19.557    34.807
   4      -8.315    35.495   -27.180   -48.733    19.557   -34.807
   5      71.412   -42.945   -28.468    -0.000   -42.138    -0.000
   6     -46.594   -36.453    83.048     0.000     0.931     0.000
   7      71.412   -42.945   -28.468     0.000   -42.138     0.000
   8     -46.594   -36.453    83.048    -0.000     0.931    -0.000
   9       2.496    -2.997     0.501    -0.000    -3.682    -0.000
  10       2.496    -2.997     0.501     0.000    -3.682    -0.000
  11       1.786     5.037    -6.823     0.000    -0.801     0.000
  12       1.786     5.037    -6.823    -0.000    -0.801     0.000
  13      74.348   -47.054   -27.294     0.000   -25.685    -0.000
  14      74.348   -47.054   -27.294    -0.000   -25.685     0.000
  15     -36.472    18.990    17.482    -0.000   -31.418    -0.000
  16     -36.472    18.990    17.482    -0.000   -31.418    -0.000
```

At Na1, atom 9 of the table, the tensor's principal values are -2.34, -2.91 and 5.25 V/Å². As 1 V/Å² is 10²⁰ V/m², Vzz = 0.525×10²¹ V/m², and η = |-0.234 − (-0.291)|/0.525 = 0.11. Its coupling is C_Q = eQVzz/h = 0.02418 × (104) × (0.525) = 1.321 MHz.

| Site | Atoms | Vzz (10²¹ V/m²) | η |
| --- | --- | --- | --- |
| O1 | 4 | +7.943 ± 0.219 | 0.05 ± 0.01 |
| O2 | 2 | +8.426 ± 0.255 | 0.01 ± <0.01 |
| O3 | 2 | +8.069 ± 0.237 | 0.11 ± 0.01 |
| Na1 | 2 | +0.525 ± 0.006 | 0.11 ± 0.02 |
| P1 | 2 | -0.642 ± 0.048 | 0.49 ± 0.03 |
| Cs1 | 2 | +7.785 ± 0.262 | 0.19 ± 0.02 |
| Cs2 | 2 | -4.893 ± 0.198 | 0.24 ± 0.01 |

| Site | Nucleus | C_Q (MHz) | Lines with no applied or hyperfine field (MHz) |
| --- | --- | --- | --- |
| O1 | ¹⁷O | -4.92 ± 0.14 | 0.74, 1.47 |
| O2 | ¹⁷O | -5.22 ± 0.16 | 0.78, 1.56 |
| O3 | ¹⁷O | -4.99 ± 0.15 | 0.76, 1.49 |
| Na1 | ²³Na | +1.32 ± 0.02 | 0.66 |
| Cs1 | ¹³³Cs | -0.646 ± 0.022 | 0.052, 0.091, 0.138 |
| Cs2 | ¹³³Cs | +0.406 ± 0.016 | 0.035, 0.056, 0.086 |

### Cs2NaVO4, a competing phase

Within 0.02 Å its space group is P21/m, and its cell of 16 atoms has these vectors in Å, which fix x, y and z: a₁ = (5.9949, 0.0000, 0.0053); a₂ = (0.0000, 6.1027, 0.0000); a₃ = (-0.4193, 0.0000, 8.2477). Each atom's number in VASP's tables for this cell (a supercell has its own), its site and its fractional coordinates are:

```
  1 O1    0.14813 0.97678 0.66928
  2 O1    0.85187 0.47678 0.33072
  3 O1    0.85187 0.02322 0.33072
  4 O1    0.14813 0.52322 0.66928
  5 O2    0.44160 0.25000 0.32604
  6 O3    0.69609 0.25000 0.05186
  7 O2    0.55840 0.75000 0.67396
  8 O3    0.30391 0.75000 0.94814
  9 Na1   0.12995 0.25000 0.47538
 10 Na1   0.87005 0.75000 0.52462
 11 V1    0.29151 0.75000 0.74106
 12 V1    0.70849 0.25000 0.25894
 13 Cs1   0.80187 0.75000 0.00939
 14 Cs1   0.19813 0.25000 0.99061
 15 Cs2   0.65788 0.25000 0.68412
 16 Cs2   0.34212 0.75000 0.31588
```

(This table is printed above, under “NMR shieldings of Cs15Na3Nb2V2AsPO24, polymorph F2”.)

The main run is in r²SCAN, on a 4×4×3 mesh of k-points. Its settings, its last cycles and its gradients are:

```
ENCUT = 600
LASPH = True
EDIFF = 3.2e-06
ISMEAR = 0
SIGMA = 0.03
METAGGA = R2SCAN
LEFG = True

       N       E                     dE             d eps       ncg     rms          rms(c)
DAV:   9    -0.232551995599E+03   -0.44233E-05   -0.11491E-05  3720   0.345E-02    0.243E-02
DAV:  10    -0.232552006207E+03   -0.10608E-04   -0.65057E-06  3256   0.451E-02    0.377E-03
DAV:  11    -0.232552009216E+03   -0.30095E-05   -0.69309E-06  3562   0.242E-02
   1 F= -.23255201E+03 E0= -.23255201E+03  d E =-.470303E-49

Electric field gradients (V/A^2)
---------------------------------------------------------------------
 ion       V_xx      V_yy      V_zz      V_xy      V_xz      V_yz
---------------------------------------------------------------------
   1       2.011     2.443    -4.454    -6.918     0.808    -4.551
   2       2.011     2.443    -4.454     6.918     0.808     4.551
   3       2.011     2.443    -4.454    -6.918     0.808    -4.551
   4       2.011     2.443    -4.454     6.918     0.808     4.551
   5      12.362    -5.858    -6.504     0.000    -6.527    -0.000
   6      -9.790    -2.139    11.930    -0.000     0.905     0.000
   7      12.362    -5.858    -6.504    -0.000    -6.527    -0.000
   8      -9.790    -2.139    11.930    -0.000     0.905    -0.000
   9       5.200    -2.422    -2.779    -0.000    -0.475     0.000
  10       5.200    -2.422    -2.779     0.000    -0.475     0.000
  11      -5.212     9.369    -4.157     0.000    -3.489     0.000
  12      -5.212     9.369    -4.157    -0.000    -3.489    -0.000
  13     -15.953    27.987   -12.034     0.000   -33.714     0.000
  14     -15.953    27.987   -12.034     0.000   -33.714    -0.000
  15      63.677   -43.687   -19.990    -0.000   -23.901    -0.000
  16      63.677   -43.687   -19.990     0.000   -23.901    -0.000
```

For an error bar it is repeated in LAK, on a 4×4×3 mesh of k-points. Its settings, its last cycles and its gradients are:

```
ENCUT = 600
LASPH = True
EDIFF = 3.2e-06
ISMEAR = 0
SIGMA = 0.03
METAGGA = LAK
LEFG = True

       N       E                     dE             d eps       ncg     rms          rms(c)
DAV:  12     0.555580708476E+02   -0.40474E-05   -0.26801E-06  2968   0.257E-02    0.676E-03
DAV:  13     0.555580641899E+02   -0.66577E-05   -0.23230E-06  2840   0.256E-02    0.150E-03
DAV:  14     0.555580649640E+02    0.77411E-06   -0.14749E-06  2704   0.239E-02
   1 F= 0.55558065E+02 E0= 0.55558065E+02  d E =-.674431E-22

Electric field gradients (V/A^2)
---------------------------------------------------------------------
 ion       V_xx      V_yy      V_zz      V_xy      V_xz      V_yz
---------------------------------------------------------------------
   1       2.248     3.357    -5.605    -8.242     1.138    -6.014
   2       2.248     3.357    -5.605     8.242     1.138     6.014
   3       2.248     3.357    -5.605    -8.242     1.138    -6.014
   4       2.248     3.357    -5.605     8.242     1.138     6.014
   5      14.698    -7.164    -7.534     0.000    -7.999    -0.000
   6     -11.720    -3.043    14.763    -0.000     0.910     0.000
   7      14.698    -7.164    -7.534    -0.000    -7.999     0.000
   8     -11.720    -3.043    14.763     0.000     0.910     0.000
   9       5.240    -2.595    -2.644    -0.000    -0.343     0.000
  10       5.240    -2.595    -2.644     0.000    -0.343    -0.000
  11      -5.337     8.979    -3.641     0.000    -3.473    -0.000
  12      -5.337     8.979    -3.641    -0.000    -3.473    -0.000
  13     -17.663    28.797   -11.133     0.000   -35.516     0.000
  14     -17.663    28.797   -11.133    -0.000   -35.516    -0.000
  15      66.599   -44.652   -21.948    -0.000   -23.004    -0.000
  16      66.599   -44.652   -21.948     0.000   -23.004    -0.000
```

At Na1, atom 9 of the table, the tensor's principal values are -2.42, -2.81 and 5.23 V/Å². As 1 V/Å² is 10²⁰ V/m², Vzz = 0.523×10²¹ V/m², and η = |-0.242 − (-0.281)|/0.523 = 0.07. Its coupling is C_Q = eQVzz/h = 0.02418 × (104) × (0.523) = 1.315 MHz.

| Site | Atoms | Vzz (10²¹ V/m²) | η |
| --- | --- | --- | --- |
| O1 | 4 | +1.018 ± 0.240 | 0.50 ± 0.02 |
| O2 | 2 | +1.440 ± 0.288 | 0.19 ± 0.02 |
| O3 | 2 | +1.197 ± 0.283 | 0.64 ± 0.05 |
| Na1 | 2 | +0.523 ± 0.003 | 0.07 ± 0.06 |
| V1 | 2 | +0.937 ± 0.039 | 0.75 ± 0.04 |
| Cs1 | 2 | -4.776 ± 0.230 | 0.17 ± 0.02 |
| Cs2 | 2 | +7.002 ± 0.220 | 0.25 ± 0.01 |

| Site | Nucleus | C_Q (MHz) | Lines with no applied or hyperfine field (MHz) |
| --- | --- | --- | --- |
| O1 | ¹⁷O | -0.630 ± 0.149 | 0.117, 0.181 |
| O2 | ¹⁷O | -0.891 ± 0.178 | 0.139, 0.266 |
| O3 | ¹⁷O | -0.741 ± 0.175 | 0.153, 0.208 |
| Na1 | ²³Na | +1.31 ± 0.01 | 0.66 |
| V1 | ⁵¹V | -1.18 ± 0.05 | 0.18, 0.15, 0.24 |
| Cs1 | ¹³³Cs | +0.396 ± 0.019 | 0.031, 0.056, 0.085 |
| Cs2 | ¹³³Cs | -0.581 ± 0.018 | 0.050, 0.081, 0.124 |

### Pictures

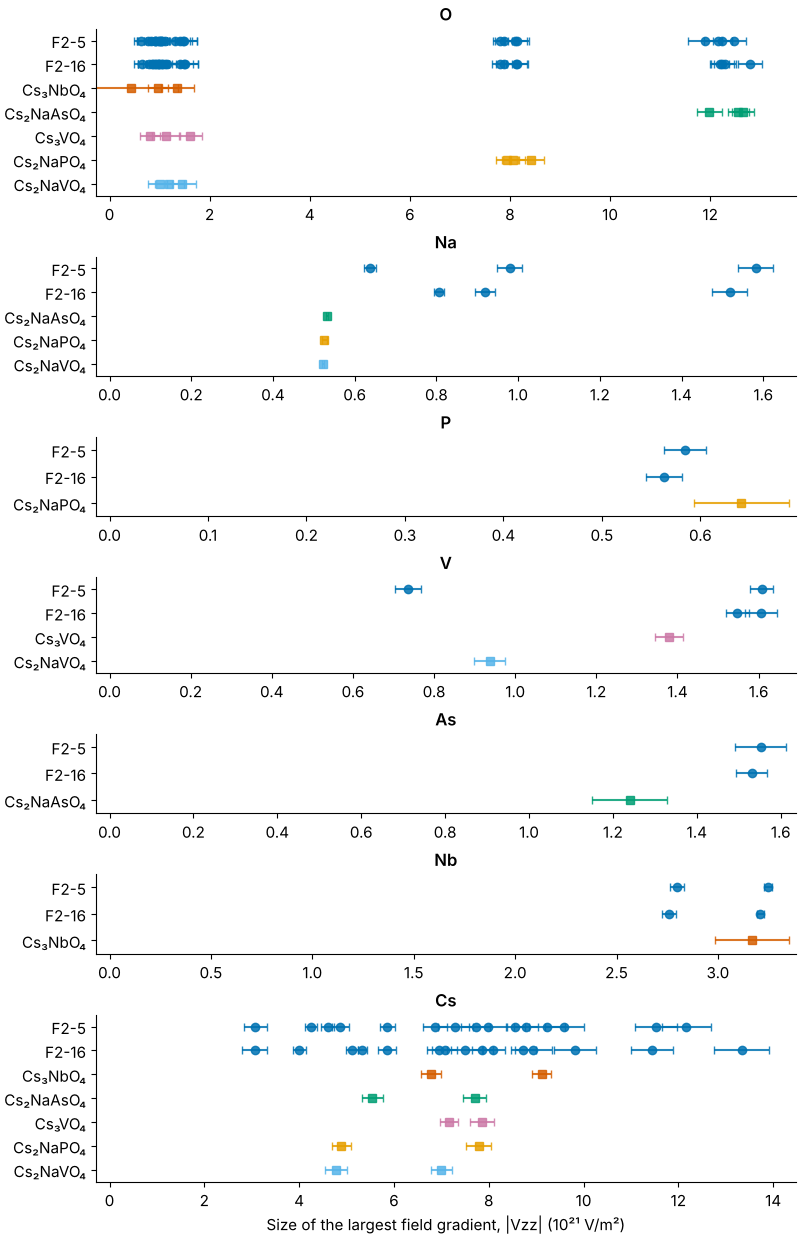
The size of the largest principal field gradient, |Vzz|, at each site of Cs15Na3Nb2V2AsPO24 (F2), as circles, and of its competing phases, as squares, in VASP's r²SCAN. A bar is the change to LAK. Each element has its own scale.

### Wall times

Each is the whole time from the start to the converged result. Like runs can differ several times over from one machine to another.

```
VASP, r²SCAN, field gradients, Cs15Na3Nb2V2AsPO24 (F2-5), 48 atoms, 600 eV, 3×3×2 k-points: 56.5 min on 16 virtual CPU cores (Intel(R) Xeon(R) Processor)
VASP, LAK, field gradients, Cs15Na3Nb2V2AsPO24 (F2-5), 48 atoms, 600 eV, 3×3×2 k-points: 28.3 min on 16 virtual CPU cores (AMD EPYC)
VASP, r²SCAN, field gradients, Cs15Na3Nb2V2AsPO24 (F2-16), 48 atoms, 600 eV, 3×3×2 k-points: 19.1 min on 16 virtual CPU cores (AMD EPYC)
VASP, LAK, field gradients, Cs15Na3Nb2V2AsPO24 (F2-16), 48 atoms, 600 eV, 3×3×2 k-points: 36.6 min on 16 virtual CPU cores (AMD EPYC)
VASP, r²SCAN, field gradients, Cs3NbO4, 32 atoms, 600 eV, 3×3×3 k-points: 12.3 min on 16 virtual CPU cores (Intel(R) Xeon(R) Processor)
VASP, LAK, field gradients, Cs3NbO4, 32 atoms, 600 eV, 3×3×3 k-points: 6.2 min on 16 virtual CPU cores (AMD EPYC)
VASP, r²SCAN, field gradients, Cs2NaAsO4, 16 atoms, 600 eV, 4×4×3 k-points: 2.9 min on 16 virtual CPU cores (Intel(R) Xeon(R) Processor @ 2.80GHz)
VASP, LAK, field gradients, Cs2NaAsO4, 16 atoms, 600 eV, 4×4×3 k-points: 3.2 min on 16 virtual CPU cores (AMD EPYC)
VASP, r²SCAN, field gradients, Cs3VO4, 32 atoms, 600 eV, 3×3×3 k-points: 10.3 min on 16 virtual CPU cores (Intel(R) Xeon(R) Processor)
VASP, LAK, field gradients, Cs3VO4, 32 atoms, 600 eV, 3×3×3 k-points: 5.5 min on 16 virtual CPU cores (AMD EPYC)
VASP, r²SCAN, field gradients, Cs2NaPO4, 16 atoms, 600 eV, 4×4×3 k-points: 3.0 min on 16 virtual CPU cores (AMD EPYC)
VASP, LAK, field gradients, Cs2NaPO4, 16 atoms, 600 eV, 4×4×3 k-points: 4.2 min on 16 virtual CPU cores (AMD EPYC)
VASP, r²SCAN, field gradients, Cs2NaVO4, 16 atoms, 600 eV, 4×4×3 k-points: 3.7 min on 16 virtual CPU cores (AMD EPYC)
VASP, LAK, field gradients, Cs2NaVO4, 16 atoms, 600 eV, 4×4×3 k-points: 13.8 min on 16 virtual CPU cores (Intel(R) Xeon(R) Processor)
```

Further known sources of error: the PAW files or their frozen cores.

## Core-level photoemission of Cs15Na3Nb2V2AsPO24, polymorph F2

A core electron's binding energy is the cost of taking it out, and has two parts. The first is the depth of its level in the ground state, which follows the electrostatic potential at the atom. The second is the energy that the other electrons gain as they screen the hole. The second's change between crystals can outweigh the first's, so both are calculated. What the hole adds to the depth is E(hole) − E(ground) + the level in that supercell + the images' correction, or in a metal less the Fermi level in place of that correction. Softer PAW files move the zero of all levels, so a supercell's level differs from that in the crystal's own cell.

The depths come from the crystal's own cell, in r²SCAN at a cutoff of 500 eV, on the structure that r²SCAN+rVV10 relaxed. They are repeated in LAK, a meta-GGA of another design, for an error bar. A level includes exchange and correlation, and feels the potential over its own shell, so its shifts differ from shell to shell, and from those of the electrostatic potential at the core. The holes are made one at a time in supercells, in the same functional at 450 eV with the atoms held, and with softer PAW files for the atoms that only screen. They are made on sites that are picked to differ in depth and in neighbours, and each other site takes the screening of the one that is most like it in both.

Every energy with a hole holds a constant of that atom's PAW file, so the sums below aren't binding energies, and only their differences between crystals or sites have meaning. Each crystal's energies are counted from its own valence top, or from its Fermi level if it has no gap. A spectrometer counts from the Fermi level, whose place in a gap depends on the sample, so a measurement would shift all of one insulator's lines together, and their spacings are the safer test. Spin–orbit partners, multiplets and satellites aren't calculated.

Orderings of polymorph F2: F2-5, P1, 48 atoms, standing for orderings with 44% of the polymorph's weight at 300 K; F2-16, P1, 48 atoms, standing for orderings with 30% of the polymorph's weight at 300 K.

For reference, Cs3NbO4, Cs2NaAsO4, Cs3VO4, Cs2NaPO4 and Cs2NaVO4 are relaxed in the same way and put through the same calculation. They made up the lowest mixture of competing phases at 0 K in the learned potential of the structure search. DFT may favour another mixture, so a sample that split could hold other phases, with other spectra.

### Cs15Na3Nb2V2AsPO24, polymorph F2, ordering F2-5

Within 0.02 Å its space group is P1, and its cell of 48 atoms has these vectors in Å, which fix x, y and z: a₁ = (8.4320, -0.0014, 0.0010); a₂ = (0.2408, 8.7106, -0.0068); a₃ = (3.8419, 0.0551, 13.7396). Each atom's number in VASP's tables for this cell (a supercell has its own), its site and its fractional coordinates are:

(This output is printed above, under “Field gradients at the nuclei of Cs15Na3Nb2V2AsPO24, polymorph F2”.)

(This table is printed above, under “NMR shieldings of Cs15Na3Nb2V2AsPO24, polymorph F2”.)

The ground state in r²SCAN, on a 3×3×2 mesh, where the highest filled level is at 2.1071 and the lowest empty one at 6.2548 eV. Its core levels, by atom, are:

```
       N       E                     dE             d eps       ncg     rms          rms(c)
DAV:  11    -0.773642624253E+03    0.63766E-05   -0.98616E-06  4000   0.424E-02
   1 F= -.77364262E+03 E0= -.77364262E+03  d E =-.165671E-17

the core state eigenenergies are
   1-  1s   -514.2106
   2-  1s   -514.5285
   3-  1s   -514.6722
   4-  1s   -514.2481
   5-  1s   -514.5051
   6-  1s   -514.6321
   7-  1s   -514.5420
   8-  1s   -514.6176
   9-  1s   -514.3122
  10-  1s   -514.5467
  11-  1s   -514.6543
  12-  1s   -514.2359
  13-  1s   -514.5134
  14-  1s   -514.7171
  15-  1s   -514.6045
  16-  1s   -514.4710
  17-  1s   -514.6577
  18-  1s   -514.6459
  19-  1s   -514.6190
  20-  1s   -514.6312
  21-  1s   -514.4704
  22-  1s   -514.7717
  23-  1s   -514.6805
  24-  1s   -514.4387
  25-  1s  -1043.1202  2s    -52.3275
  26-  1s  -1042.9062  2s    -52.1350
  27-  1s  -1043.1315  2s    -52.3336
  28-  1s  -2105.4748  2s   -174.2958  2p   -124.5552
  29-  1s  -5402.9910  2s   -609.2570  2p   -510.4082
  30-  1s  -5403.0188  2s   -609.2822  2p   -510.4338
  31-  1s -11781.6809  2s  -1502.1466  2p  -1320.4464  3s   -192.6047  3p   -135.2039
       3d    -40.1779
  32-  1s -18891.9573  2s  -2656.8460  2p  -2376.9144  3s   -446.9916  3p   -354.2067
       3d   -202.2644
  33-  1s -18891.8681  2s  -2656.7573  2p  -2376.8256  3s   -446.9055  3p   -354.1207
       3d   -202.1782
  34-  1s -35915.1209  2s  -5655.2058  2p  -5078.8419  3s  -1181.0868  3p   -994.4377
       3d   -720.8033  4s   -221.4662  4p   -161.1960  4d    -72.9013
  35-  1s -35914.7031  2s  -5654.7886  2p  -5078.4246  3s  -1180.6690  3p   -994.0199
       3d   -720.3856  4s   -221.0470  4p   -160.7766  4d    -72.4817
  36-  1s -35914.5311  2s  -5654.6191  2p  -5078.2546  3s  -1180.5060  3p   -993.8569
       3d   -720.2218  4s   -220.8960  4p   -160.6268  4d    -72.3346
  37-  1s -35915.1274  2s  -5655.2114  2p  -5078.8477  3s  -1181.0892  3p   -994.4401
       3d   -720.8061  4s   -221.4629  4p   -161.1921  4d    -72.8960
  38-  1s -35914.6030  2s  -5654.6899  2p  -5078.3256  3s  -1180.5733  3p   -993.9242
       3d   -720.2896  4s   -220.9568  4p   -160.6870  4d    -72.3933
  39-  1s -35915.2486  2s  -5655.3337  2p  -5078.9699  3s  -1181.2122  3p   -994.5631
       3d   -720.9290  4s   -221.5869  4p   -161.3162  4d    -73.0206
  40-  1s -35915.2887  2s  -5655.3717  2p  -5079.0081  3s  -1181.2478  3p   -994.5987
       3d   -720.9648  4s   -221.6187  4p   -161.3476  4d    -73.0510
  41-  1s -35915.2328  2s  -5655.3161  2p  -5078.9525  3s  -1181.1904  3p   -994.5414
       3d   -720.9078  4s   -221.5579  4p   -161.2865  4d    -72.9892
  42-  1s -35914.6996  2s  -5654.7869  2p  -5078.4225  3s  -1180.6721  3p   -994.0230
       3d   -720.3881  4s   -221.0591  4p   -160.7896  4d    -72.4968
  43-  1s -35914.4640  2s  -5654.5514  2p  -5078.1871  3s  -1180.4360  3p   -993.7869
       3d   -720.1521  4s   -220.8214  4p   -160.5517  4d    -72.2585
  44-  1s -35915.0695  2s  -5655.1533  2p  -5078.7895  3s  -1181.0305  3p   -994.3815
       3d   -720.7475  4s   -221.4033  4p   -161.1324  4d    -72.8361
  45-  1s -35915.3496  2s  -5655.4310  2p  -5079.0677  3s  -1181.3032  3p   -994.6541
       3d   -721.0207  4s   -221.6671  4p   -161.3953  4d    -73.0969
  46-  1s -35915.2174  2s  -5655.3027  2p  -5078.9387  3s  -1181.1828  3p   -994.5337
       3d   -720.8994  4s   -221.5606  4p   -161.2903  4d    -72.9954
  47-  1s -35915.1219  2s  -5655.2070  2p  -5078.8431  3s  -1181.0857  3p   -994.4366
       3d   -720.8025  4s   -221.4609  4p   -161.1903  4d    -72.8947
  48-  1s -35915.3148  2s  -5655.3981  2p  -5079.0345  3s  -1181.2743  3p   -994.6252
       3d   -720.9914  4s   -221.6451  4p   -161.3740  4d    -73.0774
```

The ground state in LAK, on a 3×3×2 mesh, where the highest filled level is at 2.1980 and the lowest empty one at 6.4477 eV. Its core levels, by atom, are:

```
       N       E                     dE             d eps       ncg     rms          rms(c)
DAV:  11     0.328350349374E+03   -0.32678E-05   -0.24289E-05  4600   0.275E-02
   1 F= 0.32835035E+03 E0= 0.32835035E+03  d E =-.946450E-12

the core state eigenenergies are
   1-  1s   -514.8231
   2-  1s   -515.1047
   3-  1s   -515.2606
   4-  1s   -514.8824
   5-  1s   -515.0963
   6-  1s   -515.2142
   7-  1s   -515.1357
   8-  1s   -515.1914
   9-  1s   -514.9445
  10-  1s   -515.1253
  11-  1s   -515.2485
  12-  1s   -514.8586
  13-  1s   -515.0948
  14-  1s   -515.3113
  15-  1s   -515.1763
  16-  1s   -515.0512
  17-  1s   -515.2403
  18-  1s   -515.2343
  19-  1s   -515.2011
  20-  1s   -515.2103
  21-  1s   -515.0423
  22-  1s   -515.3781
  23-  1s   -515.2741
  24-  1s   -515.0229
  25-  1s  -1044.7198  2s    -53.8931
  26-  1s  -1044.5072  2s    -53.6969
  27-  1s  -1044.7266  2s    -53.8948
  28-  1s  -2109.0189  2s   -176.6121  2p   -126.5635
  29-  1s  -5411.7540  2s   -613.3063  2p   -514.8919
  30-  1s  -5411.7882  2s   -613.3374  2p   -514.9233
  31-  1s -11795.4199  2s  -1509.1043  2p  -1328.2025  3s   -195.9654  3p   -138.2401
       3d    -42.3602
  32-  1s -18910.3987  2s  -2666.7104  2p  -2387.7704  3s   -451.3865  3p   -358.4532
       3d   -206.2390
  33-  1s -18910.3055  2s  -2666.6180  2p  -2387.6778  3s   -451.2970  3p   -358.3637
       3d   -206.1494
  34-  1s -35940.7958  2s  -5669.8161  2p  -5094.6687  3s  -1186.9439  3p  -1000.5095
       3d   -727.7122  4s   -224.5176  4p   -164.1311  4d    -75.3569
  35-  1s -35940.3714  2s  -5669.3923  2p  -5094.2449  3s  -1186.5195  3p  -1000.0851
       3d   -727.2879  4s   -224.0920  4p   -163.7053  4d    -74.9311
  36-  1s -35940.1869  2s  -5669.2115  2p  -5094.0634  3s  -1186.3469  3p   -999.9124
       3d   -727.1143  4s   -223.9335  4p   -163.5481  4d    -74.7769
  37-  1s -35940.8003  2s  -5669.8191  2p  -5094.6720  3s  -1186.9429  3p  -1000.5084
       3d   -727.7116  4s   -224.5093  4p   -164.1222  4d    -75.3466
  38-  1s -35940.2722  2s  -5669.2952  2p  -5094.1475  3s  -1186.4266  3p   -999.9922
       3d   -727.1946  4s   -224.0062  4p   -163.6202  4d    -74.8475
  39-  1s -35940.9172  2s  -5669.9372  2p  -5094.7900  3s  -1187.0617  3p  -1000.6273
       3d   -727.8304  4s   -224.6296  4p   -164.2426  4d    -75.4676
  40-  1s -35940.9643  2s  -5669.9818  2p  -5094.8349  3s  -1187.1035  3p  -1000.6691
       3d   -727.8724  4s   -224.6665  4p   -164.2791  4d    -75.5029
  41-  1s -35940.9162  2s  -5669.9339  2p  -5094.7870  3s  -1187.0538  3p  -1000.6194
       3d   -727.8230  4s   -224.6137  4p   -164.2259  4d    -75.4492
  42-  1s -35940.3579  2s  -5669.3810  2p  -5094.2332  3s  -1186.5136  3p  -1000.0792
       3d   -727.2814  4s   -224.0957  4p   -163.7100  4d    -74.9378
  43-  1s -35940.1243  2s  -5669.1478  2p  -5094.0000  3s  -1186.2800  3p   -999.8456
       3d   -727.0479  4s   -223.8611  4p   -163.4752  4d    -74.7029
  44-  1s -35940.7438  2s  -5669.7623  2p  -5094.6152  3s  -1186.8855  3p  -1000.4511
       3d   -727.6543  4s   -224.4511  4p   -164.0639  4d    -75.2880
  45-  1s -35941.0429  2s  -5670.0589  2p  -5094.9123  3s  -1187.1770  3p  -1000.7426
       3d   -727.9464  4s   -224.7337  4p   -164.3456  4d    -75.5680
  46-  1s -35940.8859  2s  -5669.9062  2p  -5094.7588  3s  -1187.0324  3p  -1000.5980
       3d   -727.8009  4s   -224.6034  4p   -164.2167  4d    -75.4423
  47-  1s -35940.7874  2s  -5669.8072  2p  -5094.6600  3s  -1186.9317  3p  -1000.4973
       3d   -727.7004  4s   -224.4995  4p   -164.1125  4d    -75.3375
  48-  1s -35940.9865  2s  -5670.0045  2p  -5094.8575  3s  -1187.1265  3p  -1000.6921
       3d   -727.8954  4s   -224.6900  4p   -164.3026  4d    -75.5265
```

A level's depth is the highest filled level less its own energy:

| Site | Shell | Depth in r²SCAN (eV) | Depth in LAK (eV) |
| --- | --- | --- | --- |
| O1 | 1s | 516.318 | 517.021 |
| O2 | 1s | 516.636 | 517.303 |
| O3 | 1s | 516.779 | 517.459 |
| O4 | 1s | 516.355 | 517.080 |
| O5 | 1s | 516.612 | 517.294 |
| O6 | 1s | 516.739 | 517.412 |
| O7 | 1s | 516.649 | 517.334 |
| O8 | 1s | 516.725 | 517.389 |
| O9 | 1s | 516.419 | 517.142 |
| O10 | 1s | 516.654 | 517.323 |
| O11 | 1s | 516.761 | 517.447 |
| O12 | 1s | 516.343 | 517.057 |
| O13 | 1s | 516.620 | 517.293 |
| O14 | 1s | 516.824 | 517.509 |
| O15 | 1s | 516.712 | 517.374 |
| O16 | 1s | 516.578 | 517.249 |
| O17 | 1s | 516.765 | 517.438 |
| O18 | 1s | 516.753 | 517.432 |
| O19 | 1s | 516.726 | 517.399 |
| O20 | 1s | 516.738 | 517.408 |
| O21 | 1s | 516.577 | 517.240 |
| O22 | 1s | 516.879 | 517.576 |
| O23 | 1s | 516.788 | 517.472 |
| O24 | 1s | 516.546 | 517.221 |
| Na1 | 1s | 1045.227 | 1046.918 |
| Na2 | 1s | 1045.013 | 1046.705 |
| Na3 | 1s | 1045.239 | 1046.925 |
| P1 | 2p | 126.662 | 128.762 |
| V1 | 2p | 512.515 | 517.090 |
| V2 | 2p | 512.541 | 517.121 |
| As1 | 3d | 42.285 | 44.558 |
| Nb1 | 3d | 204.371 | 208.437 |
| Nb2 | 3d | 204.285 | 208.347 |
| Cs1 | 3d | 722.910 | 729.910 |
| Cs2 | 3d | 722.493 | 729.486 |
| Cs3 | 3d | 722.329 | 729.312 |
| Cs4 | 3d | 722.913 | 729.910 |
| Cs5 | 3d | 722.397 | 729.393 |
| Cs6 | 3d | 723.036 | 730.028 |
| Cs7 | 3d | 723.072 | 730.070 |
| Cs8 | 3d | 723.015 | 730.021 |
| Cs9 | 3d | 722.495 | 729.479 |
| Cs10 | 3d | 722.259 | 729.246 |
| Cs11 | 3d | 722.855 | 729.852 |
| Cs12 | 3d | 723.128 | 730.144 |
| Cs13 | 3d | 723.006 | 729.999 |
| Cs14 | 3d | 722.910 | 729.898 |
| Cs15 | 3d | 723.098 | 730.093 |

Its holes are made in a supercell of 96 atoms, in which a hole's images lie at least 12.0 Å away. The electron leaves the cell, whose charge a uniform background cancels.

The charge's images are screened by the electrons' permittivity, which r²SCAN gives, for independent particles and at zero frequency, as:

```
  frequency dependent      REAL DIELECTRIC FUNCTION (independent particle, no local field effects) density-density
     E(ev)        X           Y           Z
  ------------------------------------------------
    0.000000    3.267096    3.245890    3.250745
```

Only the diagonal is shown and used.

With it, Ewald's sum for a point charge in this supercell gives 0.495 eV, which the images have taken off the hole's energy and is added back.

A hole in O1's 1s shell, on a 2×2×2 mesh. The settings with the hole are below, and then the last cycles without it and with it.

```
ENCUT = 450
LREAL = Auto
NBANDS = 351
ISMEAR = 0
SIGMA = 0.03
METAGGA = R2SCAN
ICORELEVEL = 2
CLNT = 1
CLN = 1
CLL = 0
CLZ = 1
NELECT = 672.0

       N       E                     dE             d eps       ncg     rms          rms(c)
DAV:   8    -0.147903274094E+04    0.15186E-03   -0.22973E-03  6272   0.114E-01    0.660E-02
DAV:   9    -0.147903276958E+04   -0.28646E-04   -0.23276E-04  3760   0.533E-02
   1 F= -.14790328E+04 E0= -.14790328E+04  d E =-.119195E-27
the core state eigenenergies are
   1-  1s   -515.8033

       N       E                     dE             d eps       ncg     rms          rms(c)
DAV:  16    -0.160784387804E+04   -0.12386E-04   -0.10026E-03  5856   0.691E-02    0.574E-02
DAV:  17    -0.160784385224E+04    0.25801E-04   -0.12816E-04  3344   0.369E-02
   1 F= -.16078439E+04 E0= -.16078439E+04  d E =-.200979E-18
```

VASP's list of core levels for the supercell without the hole has it at -515.8033 eV. So the hole adds (-1607.844) − (-1479.033) + (-515.803) + 0.495 = -644.119 eV to the level's depth.

A hole in O5's 1s shell, on a 2×2×2 mesh. The settings with the hole are below, and then the last cycles without it and with it.

```
ENCUT = 450
LREAL = Auto
NBANDS = 351
ISMEAR = 0
SIGMA = 0.03
METAGGA = R2SCAN
ICORELEVEL = 2
CLNT = 1
CLN = 1
CLL = 0
CLZ = 1
NELECT = 672.0

       N       E                     dE             d eps       ncg     rms          rms(c)
DAV:   8    -0.147900570222E+04    0.73652E-04   -0.19335E-03  6440   0.106E-01    0.697E-02
DAV:   9    -0.147900572039E+04   -0.18172E-04   -0.18856E-04  3656   0.502E-02
   1 F= -.14790057E+04 E0= -.14790057E+04  d E =-.307392E-28
the core state eigenenergies are
   1-  1s   -516.1117

       N       E                     dE             d eps       ncg     rms          rms(c)
DAV:  15    -0.160841236676E+04    0.32137E-03   -0.18453E-03  6760   0.122E-01    0.561E-02
DAV:  16    -0.160841236393E+04    0.28355E-05   -0.86341E-04  6656   0.668E-02
   1 F= -.16084124E+04 E0= -.16084124E+04  d E =-.159032E-17
```

VASP's list of core levels for the supercell without the hole has it at -516.1117 eV. So the hole adds (-1608.412) − (-1479.006) + (-516.112) + 0.495 = -645.023 eV to the level's depth.

A hole in O9's 1s shell, on a 2×2×2 mesh. The settings with the hole are below, and then the last cycles without it and with it.

```
ENCUT = 450
LREAL = Auto
NBANDS = 351
ISMEAR = 0
SIGMA = 0.03
METAGGA = R2SCAN
ICORELEVEL = 2
CLNT = 1
CLN = 1
CLL = 0
CLZ = 1
NELECT = 672.0

       N       E                     dE             d eps       ncg     rms          rms(c)
DAV:   8    -0.147903074229E+04    0.15404E-03   -0.24585E-03  6280   0.118E-01    0.660E-02
DAV:   9    -0.147903076744E+04   -0.25158E-04   -0.24101E-04  3736   0.545E-02
   1 F= -.14790308E+04 E0= -.14790308E+04  d E =-.106351E-27
the core state eigenenergies are
   1-  1s   -515.9131

       N       E                     dE             d eps       ncg     rms          rms(c)
DAV:  14    -0.160771522561E+04    0.51445E-04   -0.22025E-03  6744   0.979E-02    0.816E-02
DAV:  15    -0.160771519723E+04    0.28377E-04   -0.37835E-04  4776   0.535E-02
   1 F= -.16077152E+04 E0= -.16077152E+04  d E =-.100442E-21
```

VASP's list of core levels for the supercell without the hole has it at -515.9131 eV. So the hole adds (-1607.715) − (-1479.031) + (-515.913) + 0.495 = -644.102 eV to the level's depth.

A hole in O14's 1s shell, on a 2×2×2 mesh. The settings with the hole are below, and then the last cycles without it and with it.

```
ENCUT = 450
LREAL = Auto
NBANDS = 351
ISMEAR = 0
SIGMA = 0.03
METAGGA = R2SCAN
ICORELEVEL = 2
CLNT = 1
CLN = 1
CLL = 0
CLZ = 1
NELECT = 672.0

       N       E                     dE             d eps       ncg     rms          rms(c)
DAV:   8    -0.147902031793E+04    0.90285E-04   -0.19439E-03  6416   0.109E-01    0.666E-02
DAV:   9    -0.147902033512E+04   -0.17192E-04   -0.20644E-04  3632   0.519E-02
   1 F= -.14790203E+04 E0= -.14790203E+04  d E =-.309686E-27
the core state eigenenergies are
   1-  1s   -516.3148

       N       E                     dE             d eps       ncg     rms          rms(c)
DAV:  15    -0.160783961594E+04   -0.30217E-04   -0.16879E-03  6912   0.899E-02    0.111E-01
DAV:  16    -0.160783952662E+04    0.89314E-04   -0.14417E-04  3304   0.429E-02
   1 F= -.16078395E+04 E0= -.16078395E+04  d E =-.445439E-36
```

VASP's list of core levels for the supercell without the hole has it at -516.3148 eV. So the hole adds (-1607.840) − (-1479.020) + (-516.315) + 0.495 = -644.639 eV to the level's depth.

A hole in O19's 1s shell, on a 2×2×2 mesh. The settings with the hole are below, and then the last cycles without it and with it.

```
ENCUT = 450
LREAL = Auto
NBANDS = 351
ISMEAR = 0
SIGMA = 0.03
METAGGA = R2SCAN
ICORELEVEL = 2
CLNT = 1
CLN = 1
CLL = 0
CLZ = 1
NELECT = 672.0

       N       E                     dE             d eps       ncg     rms          rms(c)
DAV:   8    -0.147901862887E+04    0.99803E-04   -0.21019E-03  6488   0.113E-01    0.689E-02
DAV:   9    -0.147901863573E+04   -0.68561E-05   -0.24719E-04  3872   0.550E-02
   1 F= -.14790186E+04 E0= -.14790186E+04  d E =-.129535E-27
the core state eigenenergies are
   1-  1s   -516.2225

       N       E                     dE             d eps       ncg     rms          rms(c)
DAV:  16    -0.160785175868E+04    0.15625E-03   -0.13637E-03  6704   0.991E-02    0.380E-02
DAV:  17    -0.160785173840E+04    0.20286E-04   -0.27162E-04  4072   0.467E-02
   1 F= -.16078517E+04 E0= -.16078517E+04  d E =-.407676E-14
```

VASP's list of core levels for the supercell without the hole has it at -516.2225 eV. So the hole adds (-1607.852) − (-1479.019) + (-516.222) + 0.495 = -644.560 eV to the level's depth.

A hole in O22's 1s shell, on a 2×2×2 mesh. The settings with the hole are below, and then the last cycles without it and with it.

```
ENCUT = 450
LREAL = Auto
NBANDS = 351
ISMEAR = 0
SIGMA = 0.03
METAGGA = R2SCAN
ICORELEVEL = 2
CLNT = 1
CLN = 1
CLL = 0
CLZ = 1
NELECT = 672.0

       N       E                     dE             d eps       ncg     rms          rms(c)
DAV:   8    -0.147901942532E+04    0.13987E-03   -0.22606E-03  6376   0.115E-01    0.649E-02
DAV:   9    -0.147901945213E+04   -0.26807E-04   -0.22802E-04  3760   0.528E-02
   1 F= -.14790195E+04 E0= -.14790195E+04  d E =-.385377E-28
the core state eigenenergies are
   1-  1s   -516.3836

       N       E                     dE             d eps       ncg     rms          rms(c)
DAV:  15    -0.160770096631E+04    0.77136E-04   -0.11600E-03  6608   0.782E-02    0.797E-02
DAV:  16    -0.160770091946E+04    0.46850E-04   -0.26272E-04  4072   0.474E-02
   1 F= -.16077009E+04 E0= -.16077009E+04  d E =-.641347E-12
```

VASP's list of core levels for the supercell without the hole has it at -516.3836 eV. So the hole adds (-1607.701) − (-1479.019) + (-516.384) + 0.495 = -644.570 eV to the level's depth.

A hole in O23's 1s shell, on a 2×2×2 mesh. The settings with the hole are below, and then the last cycles without it and with it.

```
ENCUT = 450
LREAL = Auto
NBANDS = 351
ISMEAR = 0
SIGMA = 0.03
METAGGA = R2SCAN
ICORELEVEL = 2
CLNT = 1
CLN = 1
CLL = 0
CLZ = 1
NELECT = 672.0

       N       E                     dE             d eps       ncg     rms          rms(c)
DAV:   8    -0.147900680391E+04   -0.12844E-04   -0.20025E-03  6736   0.105E-01    0.766E-02
DAV:   9    -0.147900682668E+04   -0.22765E-04   -0.22466E-04  3880   0.521E-02
   1 F= -.14790068E+04 E0= -.14790068E+04  d E =-.815231E-28
the core state eigenenergies are
   1-  1s   -516.2920

       N       E                     dE             d eps       ncg     rms          rms(c)
DAV:  28    -0.160836497307E+04    0.11542E-03   -0.33593E-04  5160   0.604E-02    0.562E-02
DAV:  29    -0.160836496739E+04    0.56798E-05   -0.22551E-04  4080   0.410E-02
   1 F= -.16083650E+04 E0= -.16083650E+04  d E =-.489445E-16
```

VASP's list of core levels for the supercell without the hole has it at -516.2920 eV. So the hole adds (-1608.365) − (-1479.007) + (-516.292) + 0.495 = -645.155 eV to the level's depth.

A hole in O24's 1s shell, on a 2×2×2 mesh. The settings with the hole are below, and then the last cycles without it and with it.

```
ENCUT = 450
LREAL = Auto
NBANDS = 351
ISMEAR = 0
SIGMA = 0.03
METAGGA = R2SCAN
ICORELEVEL = 2
CLNT = 1
CLN = 1
CLL = 0
CLZ = 1
NELECT = 672.0

       N       E                     dE             d eps       ncg     rms          rms(c)
DAV:   8    -0.147900648462E+04    0.15549E-03   -0.24679E-03  6360   0.121E-01    0.693E-02
DAV:   9    -0.147900650131E+04   -0.16691E-04   -0.25712E-04  3848   0.559E-02
   1 F= -.14790065E+04 E0= -.14790065E+04  d E =-.706143E-29
the core state eigenenergies are
   1-  1s   -516.0504

       N       E                     dE             d eps       ncg     rms          rms(c)
DAV:  17    -0.160850047094E+04    0.97220E-04   -0.41099E-04  4680   0.756E-02    0.387E-02
DAV:  18    -0.160850042656E+04    0.44377E-04   -0.22726E-04  3728   0.443E-02
   1 F= -.16085004E+04 E0= -.16085004E+04  d E =-.618569E-28
```

VASP's list of core levels for the supercell without the hole has it at -516.0504 eV. So the hole adds (-1608.500) − (-1479.007) + (-516.050) + 0.495 = -645.049 eV to the level's depth.

A hole in Na1's 1s shell, on a 2×2×2 mesh. The settings with the hole are below, and then the last cycles without it and with it.

```
ENCUT = 450
LREAL = Auto
NBANDS = 354
ISMEAR = 0
SIGMA = 0.03
NELECT = 678.0
METAGGA = R2SCAN
ICORELEVEL = 2
CLNT = 2
CLN = 1
CLL = 0
CLZ = 1

       N       E                     dE             d eps       ncg     rms          rms(c)
DAV:   8    -0.147893539542E+04    0.46284E-04   -0.12081E-03  6440   0.882E-02    0.633E-02
DAV:   9    -0.147893539385E+04    0.15678E-05   -0.15099E-04  3432   0.478E-02
   1 F= -.14789354E+04 E0= -.14789354E+04  d E =-.176538E-30
the core state eigenenergies are
  49-  1s  -1044.5956  2s    -53.7993

       N       E                     dE             d eps       ncg     rms          rms(c)
DAV:  15    -0.166296218521E+04    0.14863E-02   -0.32459E-03  6600   0.113E-01    0.967E-02
DAV:  16    -0.166296222746E+04   -0.42245E-04   -0.66475E-04  5032   0.630E-02
   1 F= -.16629622E+04 E0= -.16629622E+04  d E =-.104028E-36
```

VASP's list of core levels for the supercell without the hole has it at -1044.5956 eV. So the hole adds (-1662.962) − (-1478.935) + (-1044.596) + 0.495 = -1228.127 eV to the level's depth.

A hole in Na2's 1s shell, on a 2×2×2 mesh. The settings with the hole are below, and then the last cycles without it and with it.

```
ENCUT = 450
LREAL = Auto
NBANDS = 354
ISMEAR = 0
SIGMA = 0.03
NELECT = 678.0
METAGGA = R2SCAN
ICORELEVEL = 2
CLNT = 2
CLN = 1
CLL = 0
CLZ = 1

       N       E                     dE             d eps       ncg     rms          rms(c)
DAV:   8    -0.147892519418E+04    0.15448E-03   -0.13789E-03  6272   0.949E-02    0.611E-02
DAV:   9    -0.147892520177E+04   -0.75874E-05   -0.31857E-04  4440   0.519E-02
   1 F= -.14789252E+04 E0= -.14789252E+04  d E =-.163368E-32
the core state eigenenergies are
  49-  1s  -1044.3825  2s    -53.6081

       N       E                     dE             d eps       ncg     rms          rms(c)
DAV:  20    -0.166322309161E+04    0.19924E-03   -0.13161E-04  3688   0.396E-02    0.184E-02
DAV:  21    -0.166322299881E+04    0.92793E-04   -0.10018E-04  3552   0.282E-02
   1 F= -.16632230E+04 E0= -.16632230E+04  d E =-.144586E-36
```

VASP's list of core levels for the supercell without the hole has it at -1044.3825 eV. So the hole adds (-1663.223) − (-1478.925) + (-1044.382) + 0.495 = -1228.185 eV to the level's depth.

A hole in Na3's 1s shell, on a 2×2×2 mesh. The settings with the hole are below, and then the last cycles without it and with it.

```
ENCUT = 450
LREAL = Auto
NBANDS = 354
ISMEAR = 0
SIGMA = 0.03
NELECT = 678.0
METAGGA = R2SCAN
ICORELEVEL = 2
CLNT = 2
CLN = 1
CLL = 0
CLZ = 1

       N       E                     dE             d eps       ncg     rms          rms(c)
DAV:   8    -0.147893733554E+04    0.16377E-06   -0.11012E-03  6416   0.801E-02    0.708E-02
DAV:   9    -0.147893732617E+04    0.93724E-05   -0.11759E-04  3368   0.471E-02
   1 F= -.14789373E+04 E0= -.14789373E+04  d E =-.251946E-30
the core state eigenenergies are
  49-  1s  -1044.6060  2s    -53.8046

       N       E                     dE             d eps       ncg     rms          rms(c)
DAV:  18    -0.166291901111E+04    0.15019E-03   -0.18788E-04  4000   0.420E-02    0.379E-02
DAV:  19    -0.166291905500E+04   -0.43891E-04   -0.24612E-04  4312   0.426E-02
   1 F= -.16629191E+04 E0= -.16629191E+04  d E =-.415429E-25
```

VASP's list of core levels for the supercell without the hole has it at -1044.6060 eV. So the hole adds (-1662.919) − (-1478.937) + (-1044.606) + 0.495 = -1228.092 eV to the level's depth.

A hole in P1's 2p shell, on a 2×2×2 mesh. The settings with the hole are below, and then the last cycles without it and with it.

```
ENCUT = 450
LREAL = Auto
NBANDS = 351
ISMEAR = 0
SIGMA = 0.03
METAGGA = R2SCAN
ICORELEVEL = 2
CLNT = 3
CLN = 2
CLL = 1
CLZ = 1
NELECT = 672.0

       N       E                     dE             d eps       ncg     rms          rms(c)
DAV:   8    -0.147879040984E+04    0.19533E-03   -0.23375E-03  6328   0.117E-01    0.618E-02
DAV:   9    -0.147879044126E+04   -0.31415E-04   -0.29615E-04  3904   0.555E-02
   1 F= -.14787904E+04 E0= -.14787904E+04  d E =-.599991E-27
the core state eigenenergies are
  55-  1s  -2106.9878  2s   -175.8177  2p   -126.0766

       N       E                     dE             d eps       ncg     rms          rms(c)
DAV:  15    -0.151463222997E+04    0.10280E-03   -0.75344E-04  5768   0.604E-02    0.447E-02
DAV:  16    -0.151463216538E+04    0.64590E-04   -0.33986E-04  4456   0.460E-02
   1 F= -.15146322E+04 E0= -.15146322E+04  d E =-.719773E-15
```

VASP's list of core levels for the supercell without the hole has it at -126.0766 eV. So the hole adds (-1514.632) − (-1478.790) + (-126.077) + 0.495 = -161.423 eV to the level's depth.

A hole in V1's 2p shell, on a 2×2×2 mesh. The settings with the hole are below, and then the last cycles without it and with it.

```
ENCUT = 450
LREAL = Auto
NBANDS = 352
ISMEAR = 0
SIGMA = 0.03
NELECT = 674.0
METAGGA = R2SCAN
ICORELEVEL = 2
CLNT = 4
CLN = 2
CLL = 1
CLZ = 1

       N       E                     dE             d eps       ncg     rms          rms(c)
DAV:   8    -0.148125827165E+04    0.21056E-03   -0.33940E-03  6984   0.169E-01    0.102E-01
DAV:   9    -0.148125824016E+04    0.31490E-04   -0.68202E-04  5152   0.913E-02
   1 F= -.14812582E+04 E0= -.14812582E+04  d E =-.221394E-14
the core state eigenenergies are
  57-  1s  -5404.4003  2s   -610.6862  2p   -511.8346

       N       E                     dE             d eps       ncg     rms          rms(c)
DAV:  19    -0.176897908438E+04    0.10460E-03   -0.21890E-04  3800   0.803E-02    0.452E-02
DAV:  20    -0.176897906530E+04    0.19074E-04   -0.17713E-04  3296   0.568E-02
   1 F= -.17689791E+04 E0= -.17689791E+04  d E =-.772235E-28
```

VASP's list of core levels for the supercell without the hole has it at -511.8346 eV. So the hole adds (-1768.979) − (-1481.258) + (-511.835) + 0.495 = -799.060 eV to the level's depth.

A hole in V2's 2p shell, on a 2×2×2 mesh. The settings with the hole are below, and then the last cycles without it and with it.

```
ENCUT = 450
LREAL = Auto
NBANDS = 352
ISMEAR = 0
SIGMA = 0.03
NELECT = 674.0
METAGGA = R2SCAN
ICORELEVEL = 2
CLNT = 4
CLN = 2
CLL = 1
CLZ = 1

       N       E                     dE             d eps       ncg     rms          rms(c)
DAV:   8    -0.148125636872E+04    0.98409E-04   -0.25768E-03  7728   0.136E-01    0.939E-02
DAV:   9    -0.148125636959E+04   -0.86150E-06   -0.72163E-04  5496   0.865E-02
   1 F= -.14812564E+04 E0= -.14812564E+04  d E =-.326888E-12
the core state eigenenergies are
  57-  1s  -5404.4310  2s   -610.7127  2p   -511.8616

       N       E                     dE             d eps       ncg     rms          rms(c)
DAV:  21    -0.176896298921E+04    0.17243E-03   -0.44057E-04  4944   0.806E-02    0.524E-02
DAV:  22    -0.176896291967E+04    0.69538E-04   -0.18460E-04  3464   0.653E-02
   1 F= -.17689629E+04 E0= -.17689629E+04  d E =-.147767E-20
```

VASP's list of core levels for the supercell without the hole has it at -511.8616 eV. So the hole adds (-1768.963) − (-1481.256) + (-511.862) + 0.495 = -799.073 eV to the level's depth.

A hole in As1's 3d shell, on a 2×2×2 mesh. The settings with the hole are below, and then the last cycles without it and with it.

```
ENCUT = 450
LREAL = Auto
NBANDS = 351
ISMEAR = 0
SIGMA = 0.03
METAGGA = R2SCAN
ICORELEVEL = 2
CLNT = 5
CLN = 3
CLL = 2
CLZ = 1
NELECT = 672.0

       N       E                     dE             d eps       ncg     rms          rms(c)
DAV:   8    -0.147903666982E+04    0.89775E-04   -0.12747E-03  6056   0.887E-02    0.607E-02
DAV:   9    -0.147903667920E+04   -0.93807E-05   -0.20459E-04  3576   0.517E-02
   1 F= -.14790367E+04 E0= -.14790367E+04  d E =-.164505E-26
the core state eigenenergies are
  61-  1s -11783.1667  2s  -1503.6363  2p  -1321.9355  3s   -194.1035  3p   -136.7032
       3d    -41.6786

       N       E                     dE             d eps       ncg     rms          rms(c)
DAV:  16    -0.150705845237E+04    0.17634E-03   -0.20267E-03  6936   0.116E-01    0.748E-02
DAV:  17    -0.150705846093E+04   -0.85598E-05   -0.78456E-04  6432   0.551E-02
   1 F= -.15070585E+04 E0= -.15070585E+04  d E =-.280201E-33
```

VASP's list of core levels for the supercell without the hole has it at -41.6786 eV. So the hole adds (-1507.058) − (-1479.037) + (-41.679) + 0.495 = -69.205 eV to the level's depth.

A hole in Nb1's 3d shell, on a 2×2×2 mesh. The settings with the hole are below, and then the last cycles without it and with it.

```
ENCUT = 450
LREAL = Auto
NBANDS = 352
ISMEAR = 0
SIGMA = 0.03
NELECT = 674.0
METAGGA = R2SCAN
ICORELEVEL = 2
CLNT = 6
CLN = 3
CLL = 2
CLZ = 1

       N       E                     dE             d eps       ncg     rms          rms(c)
DAV:   9    -0.148108650706E+04    0.10843E-03   -0.27045E-03  6776   0.136E-01    0.141E-01
DAV:  10    -0.148108646880E+04    0.38259E-04   -0.59027E-04  5344   0.741E-02
   1 F= -.14810865E+04 E0= -.14810865E+04  d E =-.279886E-35
the core state eigenenergies are
  63-  1s -18893.3657  2s  -2658.2533  2p  -2378.3216  3s   -448.4015  3p   -355.6166
       3d   -203.6741

       N       E                     dE             d eps       ncg     rms          rms(c)
DAV:  15    -0.168402884098E+04    0.22055E-03   -0.50984E-04  5640   0.748E-02    0.289E-01
DAV:  16    -0.168402884181E+04   -0.83368E-06   -0.63854E-04  5720   0.520E-02
   1 F= -.16840288E+04 E0= -.16840288E+04  d E =-.177828E-53
```

VASP's list of core levels for the supercell without the hole has it at -203.6741 eV. So the hole adds (-1684.029) − (-1481.086) + (-203.674) + 0.495 = -406.121 eV to the level's depth.

A hole in Nb2's 3d shell, on a 2×2×2 mesh. The settings with the hole are below, and then the last cycles without it and with it.

```
ENCUT = 450
LREAL = Auto
NBANDS = 352
ISMEAR = 0
SIGMA = 0.03
NELECT = 674.0
METAGGA = R2SCAN
ICORELEVEL = 2
CLNT = 6
CLN = 3
CLL = 2
CLZ = 1

       N       E                     dE             d eps       ncg     rms          rms(c)
DAV:  10    -0.148109038882E+04    0.30862E-04   -0.13813E-03  6344   0.959E-02    0.600E-02
DAV:  11    -0.148109038957E+04   -0.74654E-06   -0.12194E-04  3232   0.412E-02
   1 F= -.14810904E+04 E0= -.14810904E+04  d E =-.134064E-40
the core state eigenenergies are
  63-  1s -18893.2786  2s  -2658.1668  2p  -2378.2350  3s   -448.3173  3p   -355.5323
       3d   -203.5898

       N       E                     dE             d eps       ncg     rms          rms(c)
DAV:  15    -0.168413795418E+04    0.19172E-03   -0.34940E-04  4424   0.648E-02    0.139E-01
DAV:  16    -0.168413791995E+04    0.34233E-04   -0.39930E-04  4512   0.460E-02
   1 F= -.16841379E+04 E0= -.16841379E+04  d E =-.527832E-16
```

VASP's list of core levels for the supercell without the hole has it at -203.5898 eV. So the hole adds (-1684.138) − (-1481.090) + (-203.590) + 0.495 = -406.142 eV to the level's depth.

A hole in Cs2's 3d shell, on a 2×2×2 mesh. The settings with the hole are below, and then the last cycles without it and with it.

```
ENCUT = 450
LREAL = Auto
NBANDS = 351
ISMEAR = 0
SIGMA = 0.03
METAGGA = R2SCAN
ICORELEVEL = 2
CLNT = 7
CLN = 3
CLL = 2
CLZ = 1
NELECT = 672.0

       N       E                     dE             d eps       ncg     rms          rms(c)
DAV:   8    -0.148070220196E+04    0.13625E-03   -0.17722E-03  6120   0.108E-01    0.768E-02
DAV:   9    -0.148070220741E+04   -0.54523E-05   -0.36416E-04  4528   0.595E-02
   1 F= -.14807022E+04 E0= -.14807022E+04  d E =-.159157E-27
the core state eigenenergies are
  67-  1s -35916.1522  2s  -5656.2368  2p  -5079.8730  3s  -1182.1160  3p   -995.4669
       3d   -721.8327  4s   -222.4920  4p   -162.2214  4d    -73.9260

       N       E                     dE             d eps       ncg     rms          rms(c)
DAV:  26    -0.149342958998E+04   -0.35586E-04   -0.12377E-03  6728   0.755E-02    0.569E-01
DAV:  27    -0.149342956114E+04    0.28836E-04   -0.31301E-04  4040   0.464E-02
   1 F= -.14934296E+04 E0= -.14934296E+04  d E =-.520368E-18
```

VASP's list of core levels for the supercell without the hole has it at -721.8327 eV. So the hole adds (-1493.430) − (-1480.702) + (-721.833) + 0.495 = -734.065 eV to the level's depth.

A hole in Cs6's 3d shell, on a 2×2×2 mesh. The settings with the hole are below, and then the last cycles without it and with it.

```
ENCUT = 450
LREAL = Auto
NBANDS = 351
ISMEAR = 0
SIGMA = 0.03
METAGGA = R2SCAN
ICORELEVEL = 2
CLNT = 7
CLN = 3
CLL = 2
CLZ = 1
NELECT = 672.0

       N       E                     dE             d eps       ncg     rms          rms(c)
DAV:   8    -0.148070119202E+04    0.70394E-04   -0.16811E-03  6312   0.101E-01    0.743E-02
DAV:   9    -0.148070119604E+04   -0.40251E-05   -0.18820E-04  3528   0.521E-02
   1 F= -.14807012E+04 E0= -.14807012E+04  d E =-.121897E-26
the core state eigenenergies are
  67-  1s -35916.6917  2s  -5656.7760  2p  -5080.4122  3s  -1182.6533  3p   -996.0042
       3d   -722.3702  4s   -223.0261  4p   -162.7552  4d    -74.4592

       N       E                     dE             d eps       ncg     rms          rms(c)
DAV:  31    -0.149289179429E+04    0.14016E-03   -0.24655E-04  3832   0.450E-02    0.252E-01
DAV:  32    -0.149289176190E+04    0.32392E-04   -0.13657E-04  3536   0.355E-02
   1 F= -.14928918E+04 E0= -.14928918E+04  d E =-.273457E-12
```

VASP's list of core levels for the supercell without the hole has it at -722.3702 eV. So the hole adds (-1492.892) − (-1480.701) + (-722.370) + 0.495 = -734.065 eV to the level's depth.

A hole in Cs7's 3d shell, on a 2×2×2 mesh. The settings with the hole are below, and then the last cycles without it and with it.

```
ENCUT = 450
LREAL = Auto
NBANDS = 351
ISMEAR = 0
SIGMA = 0.03
METAGGA = R2SCAN
ICORELEVEL = 2
CLNT = 7
CLN = 3
CLL = 2
CLZ = 1
NELECT = 672.0

       N       E                     dE             d eps       ncg     rms          rms(c)
DAV:   8    -0.148070155389E+04    0.13093E-03   -0.20678E-03  6240   0.116E-01    0.756E-02
DAV:   9    -0.148070157537E+04   -0.21482E-04   -0.43875E-04  4840   0.589E-02
   1 F= -.14807016E+04 E0= -.14807016E+04  d E =-.173603E-24
the core state eigenenergies are
  67-  1s -35916.7322  2s  -5656.8147  2p  -5080.4512  3s  -1182.6900  3p   -996.0409
       3d   -722.4071  4s   -223.0596  4p   -162.7884  4d    -74.4915

       N       E                     dE             d eps       ncg     rms          rms(c)
DAV:  30    -0.149283524327E+04    0.56682E-04   -0.19994E-03  5664   0.934E-02    0.313E-01
DAV:  31    -0.149283526280E+04   -0.19529E-04   -0.30425E-04  4296   0.541E-02
   1 F= -.14928353E+04 E0= -.14928353E+04  d E =-.139985E-22
```

VASP's list of core levels for the supercell without the hole has it at -722.4071 eV. So the hole adds (-1492.835) − (-1480.702) + (-722.407) + 0.495 = -734.046 eV to the level's depth.

A hole in Cs9's 3d shell, on a 2×2×2 mesh. The settings with the hole are below, and then the last cycles without it and with it.

```
ENCUT = 450
LREAL = Auto
NBANDS = 351
ISMEAR = 0
SIGMA = 0.03
METAGGA = R2SCAN
ICORELEVEL = 2
CLNT = 7
CLN = 3
CLL = 2
CLZ = 1
NELECT = 672.0

       N       E                     dE             d eps       ncg     rms          rms(c)
DAV:   8    -0.148070594536E+04    0.55140E-04   -0.18353E-03  6600   0.103E-01    0.847E-02
DAV:   9    -0.148070595146E+04   -0.61019E-05   -0.26704E-04  4008   0.512E-02
   1 F= -.14807060E+04 E0= -.14807060E+04  d E =-.298282E-28
the core state eigenenergies are
  67-  1s -35916.1428  2s  -5656.2298  2p  -5079.8655  3s  -1182.1147  3p   -995.4655
       3d   -721.8307  4s   -222.5011  4p   -162.2316  4d    -73.9386

       N       E                     dE             d eps       ncg     rms          rms(c)
DAV:  35    -0.149346708128E+04    0.32448E-03   -0.45583E-04  4984   0.556E-02    0.222E-01
DAV:  36    -0.149346698979E+04    0.91492E-04   -0.73333E-04  5248   0.547E-02
   1 F= -.14934670E+04 E0= -.14934670E+04  d E =-.392253E-35
```

VASP's list of core levels for the supercell without the hole has it at -721.8307 eV. So the hole adds (-1493.467) − (-1480.706) + (-721.831) + 0.495 = -734.096 eV to the level's depth.

A hole in Cs10's 3d shell, on a 2×2×2 mesh. The settings with the hole are below, and then the last cycles without it and with it.

```
ENCUT = 450
LREAL = Auto
NBANDS = 351
ISMEAR = 0
SIGMA = 0.03
METAGGA = R2SCAN
ICORELEVEL = 2
CLNT = 7
CLN = 3
CLL = 2
CLZ = 1
NELECT = 672.0

       N       E                     dE             d eps       ncg     rms          rms(c)
DAV:   8    -0.148070517008E+04    0.40095E-04   -0.15177E-03  6376   0.967E-02    0.844E-02
DAV:   9    -0.148070515046E+04    0.19625E-04   -0.20094E-04  3568   0.575E-02
   1 F= -.14807052E+04 E0= -.14807052E+04  d E =-.703539E-23
the core state eigenenergies are
  67-  1s -35915.9120  2s  -5655.9985  2p  -5079.6344  3s  -1181.8818  3p   -995.2327
       3d   -721.5980  4s   -222.2650  4p   -161.9951  4d    -73.7014

       N       E                     dE             d eps       ncg     rms          rms(c)
DAV:  40    -0.149368778610E+04    0.56506E-03   -0.56671E-03  5536   0.152E-01    0.158E-01
DAV:  41    -0.149368777529E+04    0.10805E-04   -0.82128E-04  5264   0.699E-02
   1 F= -.14936878E+04 E0= -.14936878E+04  d E =-.252085E-11
```

VASP's list of core levels for the supercell without the hole has it at -721.5980 eV. So the hole adds (-1493.688) − (-1480.705) + (-721.598) + 0.495 = -734.085 eV to the level's depth.

A hole in Cs11's 3d shell, on a 2×2×2 mesh. The settings with the hole are below, and then the last cycles without it and with it.

```
ENCUT = 450
LREAL = Auto
NBANDS = 351
ISMEAR = 0
SIGMA = 0.03
METAGGA = R2SCAN
ICORELEVEL = 2
CLNT = 7
CLN = 3
CLL = 2
CLZ = 1
NELECT = 672.0

       N       E                     dE             d eps       ncg     rms          rms(c)
DAV:   8    -0.148070010861E+04   -0.21652E-04   -0.11951E-03  6224   0.856E-02    0.775E-02
DAV:   9    -0.148070011137E+04   -0.27584E-05   -0.14422E-04  3336   0.474E-02
   1 F= -.14807001E+04 E0= -.14807001E+04  d E =-.313853E-29
the core state eigenenergies are
  67-  1s -35916.5184  2s  -5656.6017  2p  -5080.2380  3s  -1182.4784  3p   -995.8293
       3d   -722.1954  4s   -222.8502  4p   -162.5792  4d    -74.2827

       N       E                     dE             d eps       ncg     rms          rms(c)
DAV:  26    -0.149303933910E+04    0.14213E-03   -0.32874E-04  4352   0.501E-02    0.207E-01
DAV:  27    -0.149303929100E+04    0.48101E-04   -0.22589E-04  3888   0.432E-02
   1 F= -.14930393E+04 E0= -.14930393E+04  d E =-.478859E-31
```

VASP's list of core levels for the supercell without the hole has it at -722.1954 eV. So the hole adds (-1493.039) − (-1480.700) + (-722.195) + 0.495 = -734.039 eV to the level's depth.

A hole in Cs12's 3d shell, on a 2×2×2 mesh. The settings with the hole are below, and then the last cycles without it and with it.

```
ENCUT = 450
LREAL = Auto
NBANDS = 351
ISMEAR = 0
SIGMA = 0.03
METAGGA = R2SCAN
ICORELEVEL = 2
CLNT = 7
CLN = 3
CLL = 2
CLZ = 1
NELECT = 672.0

       N       E                     dE             d eps       ncg     rms          rms(c)
DAV:   8    -0.148069775422E+04    0.13442E-03   -0.18984E-03  6360   0.110E-01    0.768E-02
DAV:   9    -0.148069774940E+04    0.48196E-05   -0.33131E-04  4264   0.595E-02
   1 F= -.14806977E+04 E0= -.14806977E+04  d E =-.588546E-26
the core state eigenenergies are
  67-  1s -35916.8021  2s  -5656.8826  2p  -5080.5194  3s  -1182.7534  3p   -996.1044
       3d   -722.4711  4s   -223.1151  4p   -162.8431  4d    -74.5443

       N       E                     dE             d eps       ncg     rms          rms(c)
DAV:  72    -0.149272419835E+04    0.15270E-03   -0.34263E-04  3800   0.547E-02    0.333E-01
DAV:  73    -0.149272419279E+04    0.55675E-05   -0.18669E-04  3320   0.444E-02
   1 F= -.14927242E+04 E0= -.14927242E+04  d E =-.136672E-34
```

VASP's list of core levels for the supercell without the hole has it at -722.4711 eV. So the hole adds (-1492.724) − (-1480.698) + (-722.471) + 0.495 = -734.002 eV to the level's depth.

A hole in Cs15's 3d shell, on a 2×2×2 mesh. The settings with the hole are below, and then the last cycles without it and with it.

```
ENCUT = 450
LREAL = Auto
NBANDS = 351
ISMEAR = 0
SIGMA = 0.03
METAGGA = R2SCAN
ICORELEVEL = 2
CLNT = 7
CLN = 3
CLL = 2
CLZ = 1
NELECT = 672.0

       N       E                     dE             d eps       ncg     rms          rms(c)
DAV:   8    -0.148070064000E+04   -0.50963E-04   -0.22101E-03  6664   0.113E-01    0.900E-02
DAV:   9    -0.148070061676E+04    0.23244E-04   -0.25999E-04  3888   0.537E-02
   1 F= -.14807006E+04 E0= -.14807006E+04  d E =-.423735E-24
the core state eigenenergies are
  67-  1s -35916.7600  2s  -5656.8424  2p  -5080.4789  3s  -1182.7173  3p   -996.0682
       3d   -722.4345  4s   -223.0860  4p   -162.8147  4d    -74.5175

       N       E                     dE             d eps       ncg     rms          rms(c)
DAV:  28    -0.149282931741E+04    0.16133E-03   -0.29808E-04  3976   0.446E-02    0.742E-02
DAV:  29    -0.149282923559E+04    0.81811E-04   -0.16151E-04  3624   0.439E-02
   1 F= -.14928292E+04 E0= -.14928292E+04  d E =-.130609E-29
```

VASP's list of core levels for the supercell without the hole has it at -722.4345 eV. So the hole adds (-1492.829) − (-1480.701) + (-722.434) + 0.495 = -734.068 eV to the level's depth.

| Site | Depth (eV) | Hole taken from | What it adds (eV) | Sum (eV) |
| --- | --- | --- | --- | --- |
| O1 | 516.318 | O1 | -644.119 | -127.801 |
| O2 | 516.636 | O5 | -645.023 | -128.387 |
| O3 | 516.779 | O23 | -645.155 | -128.376 |
| O4 | 516.355 | O1 | -644.119 | -127.764 |
| O5 | 516.612 | O5 | -645.023 | -128.411 |
| O6 | 516.739 | O23 | -645.155 | -128.416 |
| O7 | 516.649 | O24 | -645.049 | -128.400 |
| O8 | 516.725 | O23 | -645.155 | -128.430 |
| O9 | 516.419 | O9 | -644.102 | -127.683 |
| O10 | 516.654 | O5 | -645.023 | -128.369 |
| O11 | 516.761 | O23 | -645.155 | -128.393 |
| O12 | 516.343 | O1 | -644.119 | -127.776 |
| O13 | 516.620 | O5 | -645.023 | -128.403 |
| O14 | 516.824 | O14 | -644.639 | -127.815 |
| O15 | 516.712 | O23 | -645.155 | -128.443 |
| O16 | 516.578 | O24 | -645.049 | -128.471 |
| O17 | 516.765 | O19 | -644.560 | -127.796 |
| O18 | 516.753 | O23 | -645.155 | -128.402 |
| O19 | 516.726 | O19 | -644.560 | -127.834 |
| O20 | 516.738 | O23 | -645.155 | -128.417 |
| O21 | 516.577 | O24 | -645.049 | -128.472 |
| O22 | 516.879 | O22 | -644.570 | -127.691 |
| O23 | 516.788 | O23 | -645.155 | -128.367 |
| O24 | 516.546 | O24 | -645.049 | -128.503 |
| Na1 | 1045.227 | Na1 | -1228.127 | -182.900 |
| Na2 | 1045.013 | Na2 | -1228.185 | -183.172 |
| Na3 | 1045.239 | Na3 | -1228.092 | -182.854 |
| P1 | 126.662 | P1 | -161.423 | -34.761 |
| V1 | 512.515 | V1 | -799.060 | -286.545 |
| V2 | 512.541 | V2 | -799.073 | -286.532 |
| As1 | 42.285 | As1 | -69.205 | -26.920 |
| Nb1 | 204.371 | Nb1 | -406.121 | -201.750 |
| Nb2 | 204.285 | Nb2 | -406.142 | -201.857 |
| Cs1 | 722.910 | Cs6 | -734.065 | -11.155 |
| Cs2 | 722.493 | Cs2 | -734.065 | -11.572 |
| Cs3 | 722.329 | Cs9 | -734.096 | -11.768 |
| Cs4 | 722.913 | Cs11 | -734.039 | -11.126 |
| Cs5 | 722.397 | Cs2 | -734.065 | -11.668 |
| Cs6 | 723.036 | Cs6 | -734.065 | -11.029 |
| Cs7 | 723.072 | Cs7 | -734.046 | -10.974 |
| Cs8 | 723.015 | Cs15 | -734.068 | -11.053 |
| Cs9 | 722.495 | Cs9 | -734.096 | -11.601 |
| Cs10 | 722.259 | Cs10 | -734.085 | -11.826 |
| Cs11 | 722.855 | Cs11 | -734.039 | -11.185 |
| Cs12 | 723.128 | Cs12 | -734.002 | -10.874 |
| Cs13 | 723.006 | Cs6 | -734.065 | -11.059 |
| Cs14 | 722.910 | Cs6 | -734.065 | -11.156 |
| Cs15 | 723.098 | Cs15 | -734.068 | -10.969 |

### Cs15Na3Nb2V2AsPO24, polymorph F2, ordering F2-16

Within 0.02 Å its space group is P1, and its cell of 48 atoms has these vectors in Å, which fix x, y and z: a₁ = (8.4368, -0.0028, -0.0023); a₂ = (0.2617, 8.7241, -0.0043); a₃ = (3.8795, 0.0660, 13.7072). Each atom's number in VASP's tables for this cell (a supercell has its own), its site and its fractional coordinates are:

(This output is printed above, under “Field gradients at the nuclei of Cs15Na3Nb2V2AsPO24, polymorph F2”.)

(This table is printed above, under “NMR shieldings of Cs15Na3Nb2V2AsPO24, polymorph F2”.)

The ground state in r²SCAN, on a 3×3×2 mesh, where the highest filled level is at 2.1087 and the lowest empty one at 6.2947 eV. Its core levels, by atom, are:

```
       N       E                     dE             d eps       ncg     rms          rms(c)
DAV:  12    -0.773596947185E+03    0.66392E-05   -0.39853E-06  3832   0.170E-02
   1 F= -.77359695E+03 E0= -.77359695E+03  d E =-.109755E-52

the core state eigenenergies are
   1-  1s   -514.2101
   2-  1s   -514.5278
   3-  1s   -514.7219
   4-  1s   -514.2504
   5-  1s   -514.5045
   6-  1s   -514.6324
   7-  1s   -514.5429
   8-  1s   -514.6211
   9-  1s   -514.3122
  10-  1s   -514.5436
  11-  1s   -514.6646
  12-  1s   -514.2361
  13-  1s   -514.5055
  14-  1s   -514.6626
  15-  1s   -514.6103
  16-  1s   -514.4641
  17-  1s   -514.6201
  18-  1s   -514.6505
  19-  1s   -514.6225
  20-  1s   -514.6845
  21-  1s   -514.4651
  22-  1s   -514.6360
  23-  1s   -514.7246
  24-  1s   -514.4351
  25-  1s  -1043.0939  2s    -52.3026
  26-  1s  -1043.0130  2s    -52.2341
  27-  1s  -1043.0790  2s    -52.2857
  28-  1s  -2105.4778  2s   -174.2980  2p   -124.5575
  29-  1s  -5402.9781  2s   -609.2397  2p   -510.3913
  30-  1s  -5403.0052  2s   -609.2692  2p   -510.4206
  31-  1s -11781.7315  2s  -1502.1905  2p  -1320.4912  3s   -192.6350  3p   -135.2335
       3d    -40.2050
  32-  1s -18891.9535  2s  -2656.8424  2p  -2376.9107  3s   -446.9885  3p   -354.2037
       3d   -202.2613
  33-  1s -18891.8600  2s  -2656.7495  2p  -2376.8177  3s   -446.8980  3p   -354.1131
       3d   -202.1707
  34-  1s -35915.1192  2s  -5655.2039  2p  -5078.8400  3s  -1181.0847  3p   -994.4355
       3d   -720.8011  4s   -221.4638  4p   -161.1935  4d    -72.8987
  35-  1s -35914.7257  2s  -5654.8111  2p  -5078.4471  3s  -1180.6911  3p   -994.0420
       3d   -720.4077  4s   -221.0684  4p   -160.7980  4d    -72.5029
  36-  1s -35914.5528  2s  -5654.6413  2p  -5078.2768  3s  -1180.5285  3p   -993.8794
       3d   -720.2443  4s   -220.9188  4p   -160.6497  4d    -72.3577
  37-  1s -35915.1210  2s  -5655.2045  2p  -5078.8407  3s  -1181.0817  3p   -994.4326
       3d   -720.7986  4s   -221.4544  4p   -161.1835  4d    -72.8872
  38-  1s -35914.6228  2s  -5654.7099  2p  -5078.3456  3s  -1180.5934  3p   -993.9443
       3d   -720.3097  4s   -220.9771  4p   -160.7073  4d    -72.4137
  39-  1s -35915.2816  2s  -5655.3664  2p  -5079.0026  3s  -1181.2442  3p   -994.5951
       3d   -720.9611  4s   -221.6176  4p   -161.3467  4d    -73.0508
  40-  1s -35915.2561  2s  -5655.3394  2p  -5078.9758  3s  -1181.2160  3p   -994.5669
       3d   -720.9330  4s   -221.5878  4p   -161.3168  4d    -73.0204
  41-  1s -35915.2496  2s  -5655.3326  2p  -5078.9691  3s  -1181.2066  3p   -994.5576
       3d   -720.9240  4s   -221.5735  4p   -161.3020  4d    -73.0045
  42-  1s -35914.6956  2s  -5654.7826  2p  -5078.4183  3s  -1180.6679  3p   -994.0187
       3d   -720.3838  4s   -221.0549  4p   -160.7855  4d    -72.4926
  43-  1s -35914.4502  2s  -5654.5381  2p  -5078.1738  3s  -1180.4233  3p   -993.7742
       3d   -720.1394  4s   -220.8098  4p   -160.5403  4d    -72.2474
  44-  1s -35915.0753  2s  -5655.1582  2p  -5078.7945  3s  -1181.0344  3p   -994.3854
       3d   -720.7515  4s   -221.4054  4p   -161.1343  4d    -72.8376
  45-  1s -35915.3284  2s  -5655.4100  2p  -5079.0466  3s  -1181.2824  3p   -994.6333
       3d   -720.9999  4s   -221.6466  4p   -161.3748  4d    -73.0766
  46-  1s -35915.1932  2s  -5655.2787  2p  -5078.9147  3s  -1181.1591  3p   -994.5100
       3d   -720.8757  4s   -221.5375  4p   -161.2672  4d    -72.9724
  47-  1s -35915.0805  2s  -5655.1658  2p  -5078.8018  3s  -1181.0451  3p   -994.3960
       3d   -720.7619  4s   -221.4215  4p   -161.1510  4d    -72.8558
  48-  1s -35915.3372  2s  -5655.4206  2p  -5079.0569  3s  -1181.2966  3p   -994.6475
       3d   -721.0137  4s   -221.6673  4p   -161.3962  4d    -73.0995
```

The ground state in LAK, on a 3×3×2 mesh, where the highest filled level is at 2.1992 and the lowest empty one at 6.4744 eV. Its core levels, by atom, are:

```
       N       E                     dE             d eps       ncg     rms          rms(c)
DAV:  12     0.328397259122E+03   -0.68816E-06   -0.50598E-06  3808   0.245E-02
   1 F= 0.32839726E+03 E0= 0.32839726E+03  d E =-.170701E-27

the core state eigenenergies are
   1-  1s   -514.8210
   2-  1s   -515.1038
   3-  1s   -515.3199
   4-  1s   -514.8855
   5-  1s   -515.0949
   6-  1s   -515.2238
   7-  1s   -515.1367
   8-  1s   -515.1967
   9-  1s   -514.9430
  10-  1s   -515.1211
  11-  1s   -515.2590
  12-  1s   -514.8578
  13-  1s   -515.0887
  14-  1s   -515.2449
  15-  1s   -515.1836
  16-  1s   -515.0452
  17-  1s   -515.1907
  18-  1s   -515.2404
  19-  1s   -515.1929
  20-  1s   -515.2742
  21-  1s   -515.0362
  22-  1s   -515.2300
  23-  1s   -515.3280
  24-  1s   -515.0194
  25-  1s  -1044.6935  2s    -53.8680
  26-  1s  -1044.6123  2s    -53.7960
  27-  1s  -1044.6755  2s    -53.8475
  28-  1s  -2109.0208  2s   -176.6135  2p   -126.5649
  29-  1s  -5411.7378  2s   -613.2856  2p   -514.8714
  30-  1s  -5411.7670  2s   -613.3179  2p   -514.9036
  31-  1s -11795.4798  2s  -1509.1579  2p  -1328.2569  3s   -196.0060  3p   -138.2800
       3d    -42.3977
  32-  1s -18910.3947  2s  -2666.7066  2p  -2387.7666  3s   -451.3832  3p   -358.4499
       3d   -206.2357
  33-  1s -18910.2980  2s  -2666.6106  2p  -2387.6705  3s   -451.2898  3p   -358.3565
       3d   -206.1422
  34-  1s -35940.7923  2s  -5669.8125  2p  -5094.6651  3s  -1186.9402  3p  -1000.5058
       3d   -727.7085  4s   -224.5138  4p   -164.1273  4d    -75.3531
  35-  1s -35940.3930  2s  -5669.4137  2p  -5094.2663  3s  -1186.5405  3p  -1000.1061
       3d   -727.3089  4s   -224.1122  4p   -163.7255  4d    -74.9512
  36-  1s -35940.2101  2s  -5669.2350  2p  -5094.0869  3s  -1186.3704  3p   -999.9359
       3d   -727.1378  4s   -223.9571  4p   -163.5717  4d    -74.8007
  37-  1s -35940.7924  2s  -5669.8108  2p  -5094.6637  3s  -1186.9342  3p  -1000.4998
       3d   -727.7030  4s   -224.5002  4p   -164.1129  4d    -75.3371
  38-  1s -35940.2899  2s  -5669.3131  2p  -5094.1653  3s  -1186.4445  3p  -1000.0100
       3d   -727.2124  4s   -224.0241  4p   -163.6381  4d    -74.8655
  39-  1s -35940.9519  2s  -5669.9714  2p  -5094.8243  3s  -1187.0950  3p  -1000.6606
       3d   -727.8638  4s   -224.6611  4p   -164.2740  4d    -75.4986
  40-  1s -35940.9310  2s  -5669.9489  2p  -5094.8019  3s  -1187.0711  3p  -1000.6367
       3d   -727.8400  4s   -224.6353  4p   -164.2480  4d    -75.4721
  41-  1s -35940.9337  2s  -5669.9511  2p  -5094.8043  3s  -1187.0705  3p  -1000.6361
       3d   -727.8398  4s   -224.6295  4p   -164.2416  4d    -75.4647
  42-  1s -35940.3560  2s  -5669.3789  2p  -5094.2311  3s  -1186.5116  3p  -1000.0771
       3d   -727.2793  4s   -224.0938  4p   -163.7080  4d    -74.9358
  43-  1s -35940.1109  2s  -5669.1348  2p  -5093.9870  3s  -1186.2676  3p   -999.8332
       3d   -727.0354  4s   -223.8497  4p   -163.4639  4d    -74.6919
  44-  1s -35940.7484  2s  -5669.7662  2p  -5094.6191  3s  -1186.8886  3p  -1000.4542
       3d   -727.6575  4s   -224.4527  4p   -164.0653  4d    -75.2890
  45-  1s -35941.0220  2s  -5670.0380  2p  -5094.8914  3s  -1187.1562  3p  -1000.7218
       3d   -727.9255  4s   -224.7129  4p   -164.3248  4d    -75.5472
  46-  1s -35940.8613  2s  -5669.8818  2p  -5094.7344  3s  -1187.0084  3p  -1000.5740
       3d   -727.7768  4s   -224.5800  4p   -164.1934  4d    -75.4191
  47-  1s -35940.7446  2s  -5669.7648  2p  -5094.6175  3s  -1186.8902  3p  -1000.4558
       3d   -727.6588  4s   -224.4597  4p   -164.0729  4d    -75.2982
  48-  1s -35941.0100  2s  -5670.0279  2p  -5094.8810  3s  -1187.1496  3p  -1000.7152
       3d   -727.9186  4s   -224.7126  4p   -164.3251  4d    -75.5490
```

A level's depth is the highest filled level less its own energy:

| Site | Shell | Depth in r²SCAN (eV) | Depth in LAK (eV) |
| --- | --- | --- | --- |
| O1 | 1s | 516.319 | 517.020 |
| O2 | 1s | 516.636 | 517.303 |
| O3 | 1s | 516.831 | 517.519 |
| O4 | 1s | 516.359 | 517.085 |
| O5 | 1s | 516.613 | 517.294 |
| O6 | 1s | 516.741 | 517.423 |
| O7 | 1s | 516.652 | 517.336 |
| O8 | 1s | 516.730 | 517.396 |
| O9 | 1s | 516.421 | 517.142 |
| O10 | 1s | 516.652 | 517.320 |
| O11 | 1s | 516.773 | 517.458 |
| O12 | 1s | 516.345 | 517.057 |
| O13 | 1s | 516.614 | 517.288 |
| O14 | 1s | 516.771 | 517.444 |
| O15 | 1s | 516.719 | 517.383 |
| O16 | 1s | 516.573 | 517.244 |
| O17 | 1s | 516.729 | 517.390 |
| O18 | 1s | 516.759 | 517.440 |
| O19 | 1s | 516.731 | 517.392 |
| O20 | 1s | 516.793 | 517.473 |
| O21 | 1s | 516.574 | 517.235 |
| O22 | 1s | 516.745 | 517.429 |
| O23 | 1s | 516.833 | 517.527 |
| O24 | 1s | 516.544 | 517.219 |
| Na1 | 1s | 1045.203 | 1046.893 |
| Na2 | 1s | 1045.122 | 1046.812 |
| Na3 | 1s | 1045.188 | 1046.875 |
| P1 | 2p | 126.666 | 128.764 |
| V1 | 2p | 512.500 | 517.071 |
| V2 | 2p | 512.529 | 517.103 |
| As1 | 3d | 42.314 | 44.597 |
| Nb1 | 3d | 204.370 | 208.435 |
| Nb2 | 3d | 204.279 | 208.341 |
| Cs1 | 3d | 722.910 | 729.908 |
| Cs2 | 3d | 722.516 | 729.508 |
| Cs3 | 3d | 722.353 | 729.337 |
| Cs4 | 3d | 722.907 | 729.902 |
| Cs5 | 3d | 722.418 | 729.412 |
| Cs6 | 3d | 723.070 | 730.063 |
| Cs7 | 3d | 723.042 | 730.039 |
| Cs8 | 3d | 723.033 | 730.039 |
| Cs9 | 3d | 722.492 | 729.479 |
| Cs10 | 3d | 722.248 | 729.235 |
| Cs11 | 3d | 722.860 | 729.857 |
| Cs12 | 3d | 723.109 | 730.125 |
| Cs13 | 3d | 722.984 | 729.976 |
| Cs14 | 3d | 722.871 | 729.858 |
| Cs15 | 3d | 723.122 | 730.118 |

Its holes are made in a supercell of 96 atoms, in which a hole's images lie at least 12.0 Å away. The electron leaves the cell, whose charge a uniform background cancels.

The charge's images are screened by the electrons' permittivity, which r²SCAN gives, for independent particles and at zero frequency, as:

```
  frequency dependent      REAL DIELECTRIC FUNCTION (independent particle, no local field effects) density-density
     E(ev)        X           Y           Z
  ------------------------------------------------
    0.000000    3.264848    3.245297    3.256852
```

Only the diagonal is shown and used.

With it, Ewald's sum for a point charge in this supercell gives 0.495 eV, which the images have taken off the hole's energy and is added back.

A hole in O1's 1s shell, on a 2×2×2 mesh. The settings with the hole are below, and then the last cycles without it and with it.

```
ENCUT = 450
LREAL = Auto
NBANDS = 351
ISMEAR = 0
SIGMA = 0.03
METAGGA = R2SCAN
ICORELEVEL = 2
CLNT = 1
CLN = 1
CLL = 0
CLZ = 1
NELECT = 672.0

       N       E                     dE             d eps       ncg     rms          rms(c)
DAV:   8    -0.147894183967E+04    0.87922E-04   -0.16785E-03  6184   0.101E-01    0.642E-02
DAV:   9    -0.147894188056E+04   -0.40898E-04   -0.16587E-04  3424   0.440E-02
   1 F= -.14789419E+04 E0= -.14789419E+04  d E =-.346013E-24
the core state eigenenergies are
   1-  1s   -515.8037

       N       E                     dE             d eps       ncg     rms          rms(c)
DAV:  15    -0.160775452338E+04    0.97042E-04   -0.72342E-04  4952   0.770E-02    0.419E-02
DAV:  16    -0.160775448245E+04    0.40929E-04   -0.25514E-04  4176   0.494E-02
   1 F= -.16077545E+04 E0= -.16077545E+04  d E =-.558985E-24
```

VASP's list of core levels for the supercell without the hole has it at -515.8037 eV. So the hole adds (-1607.754) − (-1478.942) + (-515.804) + 0.495 = -644.121 eV to the level's depth.

A hole in O5's 1s shell, on a 2×2×2 mesh. The settings with the hole are below, and then the last cycles without it and with it.

```
ENCUT = 450
LREAL = Auto
NBANDS = 351
ISMEAR = 0
SIGMA = 0.03
METAGGA = R2SCAN
ICORELEVEL = 2
CLNT = 1
CLN = 1
CLL = 0
CLZ = 1
NELECT = 672.0

       N       E                     dE             d eps       ncg     rms          rms(c)
DAV:   8    -0.147891462728E+04    0.13926E-04   -0.11409E-03  5888   0.842E-02    0.672E-02
DAV:   9    -0.147891466237E+04   -0.35082E-04   -0.12907E-04  3264   0.412E-02
   1 F= -.14789147E+04 E0= -.14789147E+04  d E =-.214470E-24
the core state eigenenergies are
   1-  1s   -516.1079

       N       E                     dE             d eps       ncg     rms          rms(c)
DAV:  16    -0.160832161779E+04    0.10259E-03   -0.72536E-04  5632   0.928E-02    0.668E-02
DAV:  17    -0.160832159854E+04    0.19247E-04   -0.23775E-04  3944   0.461E-02
   1 F= -.16083216E+04 E0= -.16083216E+04  d E =-.508186E-14
```

VASP's list of core levels for the supercell without the hole has it at -516.1079 eV. So the hole adds (-1608.322) − (-1478.915) + (-516.108) + 0.495 = -645.019 eV to the level's depth.

A hole in O6's 1s shell, on a 2×2×2 mesh. The settings with the hole are below, and then the last cycles without it and with it.

```
ENCUT = 450
LREAL = Auto
NBANDS = 351
ISMEAR = 0
SIGMA = 0.03
METAGGA = R2SCAN
ICORELEVEL = 2
CLNT = 1
CLN = 1
CLL = 0
CLZ = 1
NELECT = 672.0

       N       E                     dE             d eps       ncg     rms          rms(c)
DAV:   8    -0.147893032250E+04    0.65471E-04   -0.12750E-03  5976   0.888E-02    0.619E-02
DAV:   9    -0.147893036222E+04   -0.39723E-04   -0.16234E-04  3448   0.431E-02
   1 F= -.14789304E+04 E0= -.14789304E+04  d E =-.208589E-24
the core state eigenenergies are
   1-  1s   -516.2347

       N       E                     dE             d eps       ncg     rms          rms(c)
DAV:  15    -0.160778539564E+04    0.25347E-03   -0.35395E-03  8312   0.150E-01    0.786E-02
DAV:  16    -0.160778537005E+04    0.25589E-04   -0.61912E-04  5136   0.610E-02
   1 F= -.16077854E+04 E0= -.16077854E+04  d E =-.280261E-15
```

VASP's list of core levels for the supercell without the hole has it at -516.2347 eV. So the hole adds (-1607.785) − (-1478.930) + (-516.235) + 0.495 = -644.594 eV to the level's depth.

A hole in O7's 1s shell, on a 2×2×2 mesh. The settings with the hole are below, and then the last cycles without it and with it.

```
ENCUT = 450
LREAL = Auto
NBANDS = 351
ISMEAR = 0
SIGMA = 0.03
METAGGA = R2SCAN
ICORELEVEL = 2
CLNT = 1
CLN = 1
CLL = 0
CLZ = 1
NELECT = 672.0

       N       E                     dE             d eps       ncg     rms          rms(c)
DAV:   8    -0.147891552763E+04    0.84036E-04   -0.15212E-03  6104   0.987E-02    0.644E-02
DAV:   9    -0.147891556805E+04   -0.40418E-04   -0.15836E-04  3408   0.426E-02
   1 F= -.14789156E+04 E0= -.14789156E+04  d E =-.384552E-24
the core state eigenenergies are
   1-  1s   -516.1572

       N       E                     dE             d eps       ncg     rms          rms(c)
DAV:  15    -0.160828826920E+04    0.34466E-03   -0.27474E-03  6992   0.132E-01    0.750E-02
DAV:  16    -0.160828818770E+04    0.81498E-04   -0.88660E-04  6088   0.921E-02
   1 F= -.16082882E+04 E0= -.16082882E+04  d E =-.696701E-17
```

VASP's list of core levels for the supercell without the hole has it at -516.1572 eV. So the hole adds (-1608.288) − (-1478.916) + (-516.157) + 0.495 = -645.034 eV to the level's depth.

A hole in O9's 1s shell, on a 2×2×2 mesh. The settings with the hole are below, and then the last cycles without it and with it.

```
ENCUT = 450
LREAL = Auto
NBANDS = 351
ISMEAR = 0
SIGMA = 0.03
METAGGA = R2SCAN
ICORELEVEL = 2
CLNT = 1
CLN = 1
CLL = 0
CLZ = 1
NELECT = 672.0

       N       E                     dE             d eps       ncg     rms          rms(c)
DAV:   8    -0.147893985419E+04    0.66699E-04   -0.16280E-03  6256   0.994E-02    0.658E-02
DAV:   9    -0.147893989416E+04   -0.39964E-04   -0.14034E-04  3344   0.417E-02
   1 F= -.14789399E+04 E0= -.14789399E+04  d E =-.178459E-25
the core state eigenenergies are
   1-  1s   -515.9150

       N       E                     dE             d eps       ncg     rms          rms(c)
DAV:  14    -0.160762726604E+04   -0.32542E-04   -0.28760E-03  7240   0.117E-01    0.914E-02
DAV:  15    -0.160762723108E+04    0.34960E-04   -0.31018E-04  4616   0.473E-02
   1 F= -.16076272E+04 E0= -.16076272E+04  d E =-.286701E-18
```

VASP's list of core levels for the supercell without the hole has it at -515.9150 eV. So the hole adds (-1607.627) − (-1478.940) + (-515.915) + 0.495 = -644.107 eV to the level's depth.

A hole in O15's 1s shell, on a 2×2×2 mesh. The settings with the hole are below, and then the last cycles without it and with it.

```
ENCUT = 450
LREAL = Auto
NBANDS = 351
ISMEAR = 0
SIGMA = 0.03
METAGGA = R2SCAN
ICORELEVEL = 2
CLNT = 1
CLN = 1
CLL = 0
CLZ = 1
NELECT = 672.0

       N       E                     dE             d eps       ncg     rms          rms(c)
DAV:   8    -0.147891714987E+04    0.66385E-04   -0.14337E-03  6104   0.943E-02    0.620E-02
DAV:   9    -0.147891719454E+04   -0.44672E-04   -0.16004E-04  3400   0.424E-02
   1 F= -.14789172E+04 E0= -.14789172E+04  d E =-.487915E-25
the core state eigenenergies are
   1-  1s   -516.2170

       N       E                     dE             d eps       ncg     rms          rms(c)
DAV:  18    -0.160834897720E+04    0.19881E-03   -0.70206E-04  5560   0.793E-02    0.120E-01
DAV:  19    -0.160834892583E+04    0.51373E-04   -0.55915E-04  5520   0.619E-02
   1 F= -.16083489E+04 E0= -.16083489E+04  d E =-.490973E-35
```

VASP's list of core levels for the supercell without the hole has it at -516.2170 eV. So the hole adds (-1608.349) − (-1478.917) + (-516.217) + 0.495 = -645.153 eV to the level's depth.

A hole in O21's 1s shell, on a 2×2×2 mesh. The settings with the hole are below, and then the last cycles without it and with it.

```
ENCUT = 450
LREAL = Auto
NBANDS = 351
ISMEAR = 0
SIGMA = 0.03
METAGGA = R2SCAN
ICORELEVEL = 2
CLNT = 1
CLN = 1
CLL = 0
CLZ = 1
NELECT = 672.0

       N       E                     dE             d eps       ncg     rms          rms(c)
DAV:   8    -0.147891653089E+04    0.76018E-04   -0.16019E-03  6336   0.972E-02    0.660E-02
DAV:   9    -0.147891657259E+04   -0.41700E-04   -0.14639E-04  3352   0.417E-02
   1 F= -.14789166E+04 E0= -.14789166E+04  d E =-.947472E-26
the core state eigenenergies are
   1-  1s   -516.0683

       N       E                     dE             d eps       ncg     rms          rms(c)
DAV:  15    -0.160842317021E+04    0.14452E-03   -0.85931E-04  6344   0.934E-02    0.534E-02
DAV:  16    -0.160842308540E+04    0.84815E-04   -0.28852E-04  4168   0.626E-02
   1 F= -.16084231E+04 E0= -.16084231E+04  d E =-.267260E-17
```

VASP's list of core levels for the supercell without the hole has it at -516.0683 eV. So the hole adds (-1608.423) − (-1478.917) + (-516.068) + 0.495 = -645.079 eV to the level's depth.

A hole in O23's 1s shell, on a 2×2×2 mesh. The settings with the hole are below, and then the last cycles without it and with it.

```
ENCUT = 450
LREAL = Auto
NBANDS = 351
ISMEAR = 0
SIGMA = 0.03
METAGGA = R2SCAN
ICORELEVEL = 2
CLNT = 1
CLN = 1
CLL = 0
CLZ = 1
NELECT = 672.0

       N       E                     dE             d eps       ncg     rms          rms(c)
DAV:   8    -0.147892807421E+04    0.72681E-04   -0.18166E-03  6336   0.101E-01    0.692E-02
DAV:   9    -0.147892811105E+04   -0.36840E-04   -0.16671E-04  3456   0.454E-02
   1 F= -.14789281E+04 E0= -.14789281E+04  d E =-.115762E-26
the core state eigenenergies are
   1-  1s   -516.3300

       N       E                     dE             d eps       ncg     rms          rms(c)
DAV:  14    -0.160768902301E+04    0.79831E-04   -0.31561E-03  7536   0.117E-01    0.109E-01
DAV:  15    -0.160768902916E+04   -0.61500E-05   -0.56964E-04  5688   0.660E-02
   1 F= -.16076890E+04 E0= -.16076890E+04  d E =-.401832E-30
```

VASP's list of core levels for the supercell without the hole has it at -516.3300 eV. So the hole adds (-1607.689) − (-1478.928) + (-516.330) + 0.495 = -644.596 eV to the level's depth.

A hole in Na2's 1s shell, on a 2×2×2 mesh. The settings with the hole are below, and then the last cycles without it and with it.

```
ENCUT = 450
LREAL = Auto
NBANDS = 354
ISMEAR = 0
SIGMA = 0.03
NELECT = 678.0
METAGGA = R2SCAN
ICORELEVEL = 2
CLNT = 2
CLN = 1
CLL = 0
CLZ = 1

       N       E                     dE             d eps       ncg     rms          rms(c)
DAV:   8    -0.147883612892E+04    0.59620E-04   -0.11218E-03  5856   0.835E-02    0.533E-02
DAV:   9    -0.147883616649E+04   -0.37567E-04   -0.21958E-04  4112   0.425E-02
   1 F= -.14788362E+04 E0= -.14788362E+04  d E =-.107968E-29
the core state eigenenergies are
  49-  1s  -1044.4885  2s    -53.7058

       N       E                     dE             d eps       ncg     rms          rms(c)
DAV:  24    -0.166298676402E+04   -0.13723E-03   -0.13582E-03  6496   0.823E-02    0.276E-01
DAV:  25    -0.166298673556E+04    0.28456E-04   -0.61889E-05  3328   0.261E-02
   1 F= -.16629867E+04 E0= -.16629867E+04  d E =-.139427E-30
```

VASP's list of core levels for the supercell without the hole has it at -1044.4885 eV. So the hole adds (-1662.987) − (-1478.836) + (-1044.488) + 0.495 = -1228.144 eV to the level's depth.

A hole in Na3's 1s shell, on a 2×2×2 mesh. The settings with the hole are below, and then the last cycles without it and with it.

```
ENCUT = 450
LREAL = Auto
NBANDS = 354
ISMEAR = 0
SIGMA = 0.03
NELECT = 678.0
METAGGA = R2SCAN
ICORELEVEL = 2
CLNT = 2
CLN = 1
CLL = 0
CLZ = 1

       N       E                     dE             d eps       ncg     rms          rms(c)
DAV:   8    -0.147884552527E+04    0.10356E-03   -0.16976E-03  6200   0.107E-01    0.664E-02
DAV:   9    -0.147884554583E+04   -0.20553E-04   -0.47826E-04  5016   0.559E-02
   1 F= -.14788455E+04 E0= -.14788455E+04  d E =-.246931E-28
the core state eigenenergies are
  49-  1s  -1044.5525  2s    -53.7567

       N       E                     dE             d eps       ncg     rms          rms(c)
DAV:  29    -0.166289307075E+04    0.64711E-03   -0.45264E-04  4496   0.480E-02    0.559E-02
DAV:  30    -0.166289313149E+04   -0.60740E-04   -0.22585E-04  4128   0.415E-02
   1 F= -.16628931E+04 E0= -.16628931E+04  d E =-.167801E-37
```

VASP's list of core levels for the supercell without the hole has it at -1044.5525 eV. So the hole adds (-1662.893) − (-1478.846) + (-1044.553) + 0.495 = -1228.105 eV to the level's depth.

A hole in P1's 2p shell, on a 2×2×2 mesh. The settings with the hole are below, and then the last cycles without it and with it.

```
ENCUT = 450
LREAL = Auto
NBANDS = 351
ISMEAR = 0
SIGMA = 0.03
METAGGA = R2SCAN
ICORELEVEL = 2
CLNT = 3
CLN = 2
CLL = 1
CLZ = 1
NELECT = 672.0

       N       E                     dE             d eps       ncg     rms          rms(c)
DAV:   8    -0.147870008016E+04    0.76797E-04   -0.16675E-03  6376   0.980E-02    0.580E-02
DAV:   9    -0.147870011257E+04   -0.32417E-04   -0.19023E-04  3440   0.462E-02
   1 F= -.14787001E+04 E0= -.14787001E+04  d E =-.887091E-24
the core state eigenenergies are
  55-  1s  -2106.9908  2s   -175.8202  2p   -126.0791

       N       E                     dE             d eps       ncg     rms          rms(c)
DAV:  15    -0.151453980554E+04    0.13030E-03   -0.57527E-04  5384   0.593E-02    0.392E-02
DAV:  16    -0.151453975867E+04    0.46864E-04   -0.25633E-04  4272   0.451E-02
   1 F= -.15145398E+04 E0= -.15145398E+04  d E =-.318249E-14
```

VASP's list of core levels for the supercell without the hole has it at -126.0791 eV. So the hole adds (-1514.540) − (-1478.700) + (-126.079) + 0.495 = -161.423 eV to the level's depth.

A hole in V2's 2p shell, on a 2×2×2 mesh. The settings with the hole are below, and then the last cycles without it and with it.

```
ENCUT = 450
LREAL = Auto
NBANDS = 352
ISMEAR = 0
SIGMA = 0.03
NELECT = 674.0
METAGGA = R2SCAN
ICORELEVEL = 2
CLNT = 4
CLN = 2
CLL = 1
CLZ = 1

       N       E                     dE             d eps       ncg     rms          rms(c)
DAV:   8    -0.148116682978E+04    0.25443E-03   -0.37180E-03  6744   0.173E-01    0.130E-01
DAV:   9    -0.148116686345E+04   -0.33664E-04   -0.92903E-04  6096   0.990E-02
   1 F= -.14811669E+04 E0= -.14811669E+04  d E =-.104014E-21
the core state eigenenergies are
  57-  1s  -5404.4153  2s   -610.7005  2p   -511.8490

       N       E                     dE             d eps       ncg     rms          rms(c)
DAV:  19    -0.176888137882E+04    0.28499E-03   -0.48113E-04  5296   0.985E-02    0.702E-02
DAV:  20    -0.176888132183E+04    0.56993E-04   -0.67449E-04  6024   0.711E-02
   1 F= -.17688813E+04 E0= -.17688813E+04  d E =-.670085E-28
```

VASP's list of core levels for the supercell without the hole has it at -511.8490 eV. So the hole adds (-1768.881) − (-1481.167) + (-511.849) + 0.495 = -799.068 eV to the level's depth.

A hole in As1's 3d shell, on a 2×2×2 mesh. The settings with the hole are below, and then the last cycles without it and with it.

```
ENCUT = 450
LREAL = Auto
NBANDS = 351
ISMEAR = 0
SIGMA = 0.03
METAGGA = R2SCAN
ICORELEVEL = 2
CLNT = 5
CLN = 3
CLL = 2
CLZ = 1
NELECT = 672.0

       N       E                     dE             d eps       ncg     rms          rms(c)
DAV:   8    -0.147894558374E+04    0.12042E-03   -0.14595E-03  5768   0.946E-02    0.507E-02
DAV:   9    -0.147894564454E+04   -0.60801E-04   -0.34891E-04  4512   0.480E-02
   1 F= -.14789456E+04 E0= -.14789456E+04  d E =-.238967E-26
the core state eigenenergies are
  61-  1s -11783.2228  2s  -1503.6851  2p  -1321.9853  3s   -194.1380  3p   -136.7370
       3d    -41.7097

       N       E                     dE             d eps       ncg     rms          rms(c)
DAV:  16    -0.150692449579E+04    0.19282E-03   -0.98617E-04  6024   0.872E-02    0.454E-02
DAV:  17    -0.150692450300E+04   -0.72099E-05   -0.44335E-04  5064   0.495E-02
   1 F= -.15069245E+04 E0= -.15069245E+04  d E =-.240818E-33
```

VASP's list of core levels for the supercell without the hole has it at -41.7097 eV. So the hole adds (-1506.925) − (-1478.946) + (-41.710) + 0.495 = -69.193 eV to the level's depth.

A hole in Nb1's 3d shell, on a 2×2×2 mesh. The settings with the hole are below, and then the last cycles without it and with it.

```
ENCUT = 450
LREAL = Auto
NBANDS = 352
ISMEAR = 0
SIGMA = 0.03
NELECT = 674.0
METAGGA = R2SCAN
ICORELEVEL = 2
CLNT = 6
CLN = 3
CLL = 2
CLZ = 1

       N       E                     dE             d eps       ncg     rms          rms(c)
DAV:   9    -0.148099635164E+04    0.62308E-04   -0.25649E-03  7024   0.131E-01    0.111E-01
DAV:  10    -0.148099632952E+04    0.22120E-04   -0.68113E-04  5624   0.692E-02
   1 F= -.14809963E+04 E0= -.14809963E+04  d E =-.160098E-36
the core state eigenenergies are
  63-  1s -18893.3610  2s  -2658.2489  2p  -2378.3172  3s   -448.3977  3p   -355.6127
       3d   -203.6703

       N       E                     dE             d eps       ncg     rms          rms(c)
DAV:  16    -0.168394095946E+04    0.37034E-04   -0.15154E-03  6800   0.895E-02    0.127E-01
DAV:  17    -0.168394092464E+04    0.34822E-04   -0.24223E-04  3736   0.447E-02
   1 F= -.16839409E+04 E0= -.16839409E+04  d E =-.593596E-51
```

VASP's list of core levels for the supercell without the hole has it at -203.6703 eV. So the hole adds (-1683.941) − (-1480.996) + (-203.670) + 0.495 = -406.120 eV to the level's depth.

A hole in Nb2's 3d shell, on a 2×2×2 mesh. The settings with the hole are below, and then the last cycles without it and with it.

```
ENCUT = 450
LREAL = Auto
NBANDS = 352
ISMEAR = 0
SIGMA = 0.03
NELECT = 674.0
METAGGA = R2SCAN
ICORELEVEL = 2
CLNT = 6
CLN = 3
CLL = 2
CLZ = 1

       N       E                     dE             d eps       ncg     rms          rms(c)
DAV:  10    -0.148100004550E+04    0.24117E-03   -0.16163E-03  6720   0.106E-01    0.673E-02
DAV:  11    -0.148100004101E+04    0.44866E-05   -0.20766E-04  3656   0.448E-02
   1 F= -.14810000E+04 E0= -.14810000E+04  d E =-.105684E-39
the core state eigenenergies are
  63-  1s -18893.2698  2s  -2658.1582  2p  -2378.2264  3s   -448.3089  3p   -355.5239
       3d   -203.5814

       N       E                     dE             d eps       ncg     rms          rms(c)
DAV:  15    -0.168405470611E+04    0.19615E-03   -0.76852E-04  6048   0.876E-02    0.271E-01
DAV:  16    -0.168405468410E+04    0.22012E-04   -0.52304E-04  5216   0.484E-02
   1 F= -.16840547E+04 E0= -.16840547E+04  d E =-.688071E-61
```

VASP's list of core levels for the supercell without the hole has it at -203.5814 eV. So the hole adds (-1684.055) − (-1481.000) + (-203.581) + 0.495 = -406.141 eV to the level's depth.

A hole in Cs2's 3d shell, on a 2×2×2 mesh. The settings with the hole are below, and then the last cycles without it and with it.

```
ENCUT = 450
LREAL = Auto
NBANDS = 351
ISMEAR = 0
SIGMA = 0.03
METAGGA = R2SCAN
ICORELEVEL = 2
CLNT = 7
CLN = 3
CLL = 2
CLZ = 1
NELECT = 672.0

       N       E                     dE             d eps       ncg     rms          rms(c)
DAV:   8    -0.148061122375E+04    0.15937E-03   -0.19517E-03  6144   0.111E-01    0.680E-02
DAV:   9    -0.148061125996E+04   -0.36212E-04   -0.53848E-04  5080   0.581E-02
   1 F= -.14806113E+04 E0= -.14806113E+04  d E =-.495835E-29
the core state eigenenergies are
  67-  1s -35916.1742  2s  -5656.2588  2p  -5079.8950  3s  -1182.1378  3p   -995.4887
       3d   -721.8545  4s   -222.5134  4p   -162.2428  4d    -73.9473

       N       E                     dE             d eps       ncg     rms          rms(c)
DAV:  31    -0.149331448737E+04    0.15388E-03   -0.48182E-04  4904   0.673E-02    0.467E-01
DAV:  32    -0.149331449990E+04   -0.12526E-04   -0.77480E-04  6280   0.661E-02
   1 F= -.14933145E+04 E0= -.14933145E+04  d E =-.248560E-14
```

VASP's list of core levels for the supercell without the hole has it at -721.8545 eV. So the hole adds (-1493.314) − (-1480.611) + (-721.855) + 0.495 = -734.062 eV to the level's depth.

A hole in Cs3's 3d shell, on a 2×2×2 mesh. The settings with the hole are below, and then the last cycles without it and with it.

```
ENCUT = 450
LREAL = Auto
NBANDS = 351
ISMEAR = 0
SIGMA = 0.03
METAGGA = R2SCAN
ICORELEVEL = 2
CLNT = 7
CLN = 3
CLL = 2
CLZ = 1
NELECT = 672.0

       N       E                     dE             d eps       ncg     rms          rms(c)
DAV:   8    -0.148061628538E+04    0.12166E-03   -0.16628E-03  6176   0.103E-01    0.650E-02
DAV:   9    -0.148061630957E+04   -0.24189E-04   -0.31113E-04  4312   0.500E-02
   1 F= -.14806163E+04 E0= -.14806163E+04  d E =-.837490E-27
the core state eigenenergies are
  67-  1s -35916.0025  2s  -5656.0902  2p  -5079.7258  3s  -1181.9764  3p   -995.3272
       3d   -721.6922  4s   -222.3648  4p   -162.0955  4d    -73.8031

       N       E                     dE             d eps       ncg     rms          rms(c)
DAV:  31    -0.149352875224E+04   -0.31133E-03   -0.37273E-03  6864   0.125E-01    0.333E-01
DAV:  32    -0.149352877986E+04   -0.27615E-04   -0.46171E-04  4912   0.528E-02
   1 F= -.14935288E+04 E0= -.14935288E+04  d E =-.289820E-15
```

VASP's list of core levels for the supercell without the hole has it at -721.6922 eV. So the hole adds (-1493.529) − (-1480.616) + (-721.692) + 0.495 = -734.109 eV to the level's depth.

A hole in Cs4's 3d shell, on a 2×2×2 mesh. The settings with the hole are below, and then the last cycles without it and with it.

```
ENCUT = 450
LREAL = Auto
NBANDS = 351
ISMEAR = 0
SIGMA = 0.03
METAGGA = R2SCAN
ICORELEVEL = 2
CLNT = 7
CLN = 3
CLL = 2
CLZ = 1
NELECT = 672.0

       N       E                     dE             d eps       ncg     rms          rms(c)
DAV:   8    -0.148061050641E+04    0.89644E-04   -0.15415E-03  5960   0.986E-02    0.702E-02
DAV:   9    -0.148061053712E+04   -0.30708E-04   -0.46984E-04  4952   0.557E-02
   1 F= -.14806105E+04 E0= -.14806105E+04  d E =-.875411E-29
the core state eigenenergies are
  67-  1s -35916.5674  2s  -5656.6503  2p  -5080.2866  3s  -1182.5269  3p   -995.8778
       3d   -722.2439  4s   -222.8986  4p   -162.6275  4d    -74.3310

       N       E                     dE             d eps       ncg     rms          rms(c)
DAV:  24    -0.149292172276E+04    0.23343E-03   -0.82010E-04  6168   0.795E-02    0.627E-02
DAV:  25    -0.149292171517E+04    0.75860E-05   -0.57544E-04  4984   0.614E-02
   1 F= -.14929217E+04 E0= -.14929217E+04  d E =-.152386E-11
```

VASP's list of core levels for the supercell without the hole has it at -722.2439 eV. So the hole adds (-1492.922) − (-1480.611) + (-722.244) + 0.495 = -734.060 eV to the level's depth.

A hole in Cs6's 3d shell, on a 2×2×2 mesh. The settings with the hole are below, and then the last cycles without it and with it.

```
ENCUT = 450
LREAL = Auto
NBANDS = 351
ISMEAR = 0
SIGMA = 0.03
METAGGA = R2SCAN
ICORELEVEL = 2
CLNT = 7
CLN = 3
CLL = 2
CLZ = 1
NELECT = 672.0

       N       E                     dE             d eps       ncg     rms          rms(c)
DAV:   8    -0.148060989275E+04    0.13113E-03   -0.16737E-03  6520   0.104E-01    0.678E-02
DAV:   9    -0.148060992067E+04   -0.27925E-04   -0.47973E-04  4864   0.538E-02
   1 F= -.14806099E+04 E0= -.14806099E+04  d E =-.120996E-31
the core state eigenenergies are
  67-  1s -35916.7257  2s  -5656.8097  2p  -5080.4460  3s  -1182.6864  3p   -996.0373
       3d   -722.4035  4s   -223.0581  4p   -162.7871  4d    -74.4908

       N       E                     dE             d eps       ncg     rms          rms(c)
DAV:  21    -0.149275080591E+04   -0.27008E-04   -0.10148E-03  6776   0.729E-02    0.301E-01
DAV:  22    -0.149275083053E+04   -0.24619E-04   -0.13604E-04  3392   0.390E-02
   1 F= -.14927508E+04 E0= -.14927508E+04  d E =-.350620E-14
```

VASP's list of core levels for the supercell without the hole has it at -722.4035 eV. So the hole adds (-1492.751) − (-1480.610) + (-722.404) + 0.495 = -734.049 eV to the level's depth.

A hole in Cs8's 3d shell, on a 2×2×2 mesh. The settings with the hole are below, and then the last cycles without it and with it.

```
ENCUT = 450
LREAL = Auto
NBANDS = 351
ISMEAR = 0
SIGMA = 0.03
METAGGA = R2SCAN
ICORELEVEL = 2
CLNT = 7
CLN = 3
CLL = 2
CLZ = 1
NELECT = 672.0

       N       E                     dE             d eps       ncg     rms          rms(c)
DAV:   8    -0.148060719233E+04    0.99344E-04   -0.17157E-03  6016   0.102E-01    0.702E-02
DAV:   9    -0.148060722559E+04   -0.33256E-04   -0.38106E-04  4600   0.512E-02
   1 F= -.14806072E+04 E0= -.14806072E+04  d E =-.151849E-22
the core state eigenenergies are
  67-  1s -35916.6929  2s  -5656.7753  2p  -5080.4119  3s  -1182.6483  3p   -995.9993
       3d   -722.3658  4s   -223.0137  4p   -162.7420  4d    -74.4442

       N       E                     dE             d eps       ncg     rms          rms(c)
DAV:  31    -0.149274634622E+04   -0.82108E-04   -0.97267E-04  6168   0.769E-02    0.219E-01
DAV:  32    -0.149274635713E+04   -0.10910E-04   -0.46294E-05  3112   0.264E-02
   1 F= -.14927464E+04 E0= -.14927464E+04  d E =-.145416E-29
```

VASP's list of core levels for the supercell without the hole has it at -722.3658 eV. So the hole adds (-1492.746) − (-1480.607) + (-722.366) + 0.495 = -734.010 eV to the level's depth.

A hole in Cs10's 3d shell, on a 2×2×2 mesh. The settings with the hole are below, and then the last cycles without it and with it.

```
ENCUT = 450
LREAL = Auto
NBANDS = 351
ISMEAR = 0
SIGMA = 0.03
METAGGA = R2SCAN
ICORELEVEL = 2
CLNT = 7
CLN = 3
CLL = 2
CLZ = 1
NELECT = 672.0

       N       E                     dE             d eps       ncg     rms          rms(c)
DAV:   8    -0.148061407861E+04    0.14018E-03   -0.18248E-03  5984   0.106E-01    0.669E-02
DAV:   9    -0.148061412506E+04   -0.46448E-04   -0.44575E-04  4880   0.571E-02
   1 F= -.14806141E+04 E0= -.14806141E+04  d E =-.692174E-28
the core state eigenenergies are
  67-  1s -35915.8980  2s  -5655.9853  2p  -5079.6210  3s  -1181.8697  3p   -995.2205
       3d   -721.5858  4s   -222.2547  4p   -161.9850  4d    -73.6918

       N       E                     dE             d eps       ncg     rms          rms(c)
DAV:  27    -0.149360001388E+04    0.11271E-03   -0.43108E-04  4864   0.491E-02    0.151E-01
DAV:  28    -0.149359993809E+04    0.75787E-04   -0.24617E-04  4008   0.576E-02
   1 F= -.14935999E+04 E0= -.14935999E+04  d E =-.430711E-25
```

VASP's list of core levels for the supercell without the hole has it at -721.5858 eV. So the hole adds (-1493.600) − (-1480.614) + (-721.586) + 0.495 = -734.076 eV to the level's depth.

A hole in Cs12's 3d shell, on a 2×2×2 mesh. The settings with the hole are below, and then the last cycles without it and with it.

```
ENCUT = 450
LREAL = Auto
NBANDS = 351
ISMEAR = 0
SIGMA = 0.03
METAGGA = R2SCAN
ICORELEVEL = 2
CLNT = 7
CLN = 3
CLL = 2
CLZ = 1
NELECT = 672.0

       N       E                     dE             d eps       ncg     rms          rms(c)
DAV:   8    -0.148060700166E+04    0.15533E-04   -0.13653E-03  6080   0.897E-02    0.787E-02
DAV:   9    -0.148060701336E+04   -0.11696E-04   -0.17359E-04  3480   0.479E-02
   1 F= -.14806070E+04 E0= -.14806070E+04  d E =-.899395E-22
the core state eigenenergies are
  67-  1s -35916.7800  2s  -5656.8610  2p  -5080.4977  3s  -1182.7326  3p   -996.0835
       3d   -722.4502  4s   -223.0955  4p   -162.8236  4d    -74.5251

       N       E                     dE             d eps       ncg     rms          rms(c)
DAV:  26    -0.149264589797E+04    0.23676E-03   -0.62408E-04  4944   0.796E-02    0.392E-01
DAV:  27    -0.149264589766E+04    0.30446E-06   -0.40992E-04  4824   0.447E-02
   1 F= -.14926459E+04 E0= -.14926459E+04  d E =-.977695E-36
```

VASP's list of core levels for the supercell without the hole has it at -722.4502 eV. So the hole adds (-1492.646) − (-1480.607) + (-722.450) + 0.495 = -733.994 eV to the level's depth.

A hole in Cs15's 3d shell, on a 2×2×2 mesh. The settings with the hole are below, and then the last cycles without it and with it.

```
ENCUT = 450
LREAL = Auto
NBANDS = 351
ISMEAR = 0
SIGMA = 0.03
METAGGA = R2SCAN
ICORELEVEL = 2
CLNT = 7
CLN = 3
CLL = 2
CLZ = 1
NELECT = 672.0

       N       E                     dE             d eps       ncg     rms          rms(c)
DAV:   8    -0.148060921935E+04    0.11311E-03   -0.19358E-03  6160   0.108E-01    0.700E-02
DAV:   9    -0.148060925066E+04   -0.31303E-04   -0.37013E-04  4544   0.530E-02
   1 F= -.14806093E+04 E0= -.14806093E+04  d E =-.129764E-24
the core state eigenenergies are
  67-  1s -35916.7834  2s  -5656.8660  2p  -5080.5025  3s  -1182.7409  3p   -996.0918
       3d   -722.4581  4s   -223.1096  4p   -162.8383  4d    -74.5412

       N       E                     dE             d eps       ncg     rms          rms(c)
DAV:  28    -0.149270152483E+04    0.20061E-03   -0.32864E-04  4432   0.621E-02    0.569E-01
DAV:  29    -0.149270151385E+04    0.10977E-04   -0.74925E-04  5488   0.590E-02
   1 F= -.14927015E+04 E0= -.14927015E+04  d E =-.302432E-32
```

VASP's list of core levels for the supercell without the hole has it at -722.4581 eV. So the hole adds (-1492.702) − (-1480.609) + (-722.458) + 0.495 = -734.055 eV to the level's depth.

| Site | Depth (eV) | Hole taken from | What it adds (eV) | Sum (eV) |
| --- | --- | --- | --- | --- |
| O1 | 516.319 | O1 | -644.121 | -127.802 |
| O2 | 516.636 | O7 | -645.034 | -128.398 |
| O3 | 516.831 | O23 | -644.596 | -127.765 |
| O4 | 516.359 | O1 | -644.121 | -127.762 |
| O5 | 516.613 | O5 | -645.019 | -128.406 |
| O6 | 516.741 | O6 | -644.594 | -127.853 |
| O7 | 516.652 | O7 | -645.034 | -128.383 |
| O8 | 516.730 | O15 | -645.153 | -128.424 |
| O9 | 516.421 | O9 | -644.107 | -127.686 |
| O10 | 516.652 | O7 | -645.034 | -128.382 |
| O11 | 516.773 | O15 | -645.153 | -128.380 |
| O12 | 516.345 | O1 | -644.121 | -127.776 |
| O13 | 516.614 | O5 | -645.019 | -128.405 |
| O14 | 516.771 | O15 | -645.153 | -128.382 |
| O15 | 516.719 | O15 | -645.153 | -128.434 |
| O16 | 516.573 | O21 | -645.079 | -128.507 |
| O17 | 516.729 | O15 | -645.153 | -128.425 |
| O18 | 516.759 | O15 | -645.153 | -128.394 |
| O19 | 516.731 | O15 | -645.153 | -128.422 |
| O20 | 516.793 | O23 | -644.596 | -127.802 |
| O21 | 516.574 | O21 | -645.079 | -128.506 |
| O22 | 516.745 | O15 | -645.153 | -128.409 |
| O23 | 516.833 | O23 | -644.596 | -127.762 |
| O24 | 516.544 | O7 | -645.034 | -128.491 |
| Na1 | 1045.203 | Na3 | -1228.105 | -182.902 |
| Na2 | 1045.122 | Na2 | -1228.144 | -183.022 |
| Na3 | 1045.188 | Na3 | -1228.105 | -182.917 |
| P1 | 126.666 | P1 | -161.423 | -34.757 |
| V1 | 512.500 | V2 | -799.068 | -286.568 |
| V2 | 512.529 | V2 | -799.068 | -286.539 |
| As1 | 42.314 | As1 | -69.193 | -26.880 |
| Nb1 | 204.370 | Nb1 | -406.120 | -201.750 |
| Nb2 | 204.279 | Nb2 | -406.141 | -201.861 |
| Cs1 | 722.910 | Cs4 | -734.060 | -11.150 |
| Cs2 | 722.516 | Cs2 | -734.062 | -11.546 |
| Cs3 | 722.353 | Cs3 | -734.109 | -11.756 |
| Cs4 | 722.907 | Cs4 | -734.060 | -11.152 |
| Cs5 | 722.418 | Cs2 | -734.062 | -11.644 |
| Cs6 | 723.070 | Cs6 | -734.049 | -10.979 |
| Cs7 | 723.042 | Cs8 | -734.010 | -10.968 |
| Cs8 | 723.033 | Cs8 | -734.010 | -10.977 |
| Cs9 | 722.492 | Cs10 | -734.076 | -11.584 |
| Cs10 | 722.248 | Cs10 | -734.076 | -11.828 |
| Cs11 | 722.860 | Cs4 | -734.060 | -11.200 |
| Cs12 | 723.109 | Cs12 | -733.994 | -10.885 |
| Cs13 | 722.984 | Cs6 | -734.049 | -11.065 |
| Cs14 | 722.871 | Cs4 | -734.060 | -11.189 |
| Cs15 | 723.122 | Cs15 | -734.055 | -10.933 |

### Cs3NbO4, a competing phase

Within 0.02 Å its space group is Pnma, and its cell of 32 atoms has these vectors in Å, which fix x, y and z: a₁ = (8.6789, 0.0000, 0.0000); a₂ = (0.0000, 9.3144, 0.0000); a₃ = (0.0000, 0.0000, 9.5610). Each atom's number in VASP's tables for this cell (a supercell has its own), its site and its fractional coordinates are:

(This output is printed above, under “NMR shieldings of Cs15Na3Nb2V2AsPO24, polymorph F2”.)

(This table is printed above, under “NMR shieldings of Cs15Na3Nb2V2AsPO24, polymorph F2”.)

The ground state in r²SCAN, on a 3×3×3 mesh, where the highest filled level is at 1.6902 and the lowest empty one at 6.2863 eV. Its core levels, by atom, are:

```
       N       E                     dE             d eps       ncg     rms          rms(c)
DAV:   8    -0.597387446730E+03    0.11504E-05   -0.38923E-05  2952   0.364E-02
   1 F= -.59738745E+03 E0= -.59738745E+03  d E =-.804160E-47

the core state eigenenergies are
   1-  1s   -514.4749
   2-  1s   -514.4749
   3-  1s   -514.4749
   4-  1s   -514.4749
   5-  1s   -514.4749
   6-  1s   -514.4749
   7-  1s   -514.4749
   8-  1s   -514.4749
   9-  1s   -514.4879
  10-  1s   -514.4879
  11-  1s   -514.4879
  12-  1s   -514.4879
  13-  1s   -514.5230
  14-  1s   -514.5230
  15-  1s   -514.5230
  16-  1s   -514.5230
  17-  1s -18891.8694  2s  -2656.7568  2p  -2376.8252  3s   -446.9033  3p   -354.1184
       3d   -202.1760
  18-  1s -18891.8694  2s  -2656.7568  2p  -2376.8252  3s   -446.9033  3p   -354.1184
       3d   -202.1760
  19-  1s -18891.8694  2s  -2656.7568  2p  -2376.8252  3s   -446.9033  3p   -354.1184
       3d   -202.1760
  20-  1s -18891.8694  2s  -2656.7568  2p  -2376.8252  3s   -446.9033  3p   -354.1184
       3d   -202.1760
  21-  1s -35915.3975  2s  -5655.4799  2p  -5079.1164  3s  -1181.3547  3p   -994.7056
       3d   -721.0719  4s   -221.7236  4p   -161.4523  4d    -73.1552
  22-  1s -35915.3975  2s  -5655.4799  2p  -5079.1164  3s  -1181.3547  3p   -994.7056
       3d   -721.0719  4s   -221.7236  4p   -161.4523  4d    -73.1552
  23-  1s -35915.3975  2s  -5655.4799  2p  -5079.1164  3s  -1181.3547  3p   -994.7056
       3d   -721.0719  4s   -221.7236  4p   -161.4523  4d    -73.1552
  24-  1s -35915.3975  2s  -5655.4799  2p  -5079.1164  3s  -1181.3547  3p   -994.7056
       3d   -721.0719  4s   -221.7236  4p   -161.4523  4d    -73.1552
  25-  1s -35914.9973  2s  -5655.0816  2p  -5078.7177  3s  -1180.9609  3p   -994.3118
       3d   -720.6776  4s   -221.3372  4p   -161.0667  4d    -72.7712
  26-  1s -35914.9973  2s  -5655.0816  2p  -5078.7177  3s  -1180.9609  3p   -994.3118
       3d   -720.6776  4s   -221.3372  4p   -161.0667  4d    -72.7712
  27-  1s -35914.9973  2s  -5655.0816  2p  -5078.7177  3s  -1180.9609  3p   -994.3118
       3d   -720.6776  4s   -221.3372  4p   -161.0667  4d    -72.7712
  28-  1s -35914.9973  2s  -5655.0816  2p  -5078.7177  3s  -1180.9609  3p   -994.3118
       3d   -720.6776  4s   -221.3372  4p   -161.0667  4d    -72.7712
  29-  1s -35914.9973  2s  -5655.0816  2p  -5078.7177  3s  -1180.9609  3p   -994.3118
       3d   -720.6776  4s   -221.3372  4p   -161.0667  4d    -72.7712
  30-  1s -35914.9973  2s  -5655.0816  2p  -5078.7177  3s  -1180.9609  3p   -994.3118
       3d   -720.6776  4s   -221.3372  4p   -161.0667  4d    -72.7712
  31-  1s -35914.9973  2s  -5655.0816  2p  -5078.7177  3s  -1180.9609  3p   -994.3118
       3d   -720.6776  4s   -221.3372  4p   -161.0667  4d    -72.7712
  32-  1s -35914.9973  2s  -5655.0816  2p  -5078.7177  3s  -1180.9609  3p   -994.3118
       3d   -720.6776  4s   -221.3372  4p   -161.0667  4d    -72.7712
```

The ground state in LAK, on a 3×3×3 mesh, where the highest filled level is at 1.7919 and the lowest empty one at 6.2846 eV. Its core levels, by atom, are:

```
       N       E                     dE             d eps       ncg     rms          rms(c)
DAV:  13     0.322267686397E+03   -0.32573E-05   -0.94095E-07  1856   0.744E-03
   1 F= 0.32226769E+03 E0= 0.32226769E+03  d E =-.223288E-30

the core state eigenenergies are
   1-  1s   -515.0743
   2-  1s   -515.0743
   3-  1s   -515.0743
   4-  1s   -515.0743
   5-  1s   -515.0743
   6-  1s   -515.0743
   7-  1s   -515.0743
   8-  1s   -515.0743
   9-  1s   -515.0566
  10-  1s   -515.0566
  11-  1s   -515.0566
  12-  1s   -515.0566
  13-  1s   -515.1144
  14-  1s   -515.1144
  15-  1s   -515.1144
  16-  1s   -515.1144
  17-  1s -18910.3208  2s  -2666.6309  2p  -2387.6910  3s   -451.3071  3p   -358.3738
       3d   -206.1596
  18-  1s -18910.3208  2s  -2666.6309  2p  -2387.6910  3s   -451.3071  3p   -358.3738
       3d   -206.1596
  19-  1s -18910.3208  2s  -2666.6309  2p  -2387.6910  3s   -451.3071  3p   -358.3738
       3d   -206.1596
  20-  1s -18910.3208  2s  -2666.6309  2p  -2387.6910  3s   -451.3071  3p   -358.3738
       3d   -206.1596
  21-  1s -35941.0747  2s  -5670.0915  2p  -5094.9446  3s  -1187.2119  3p  -1000.7775
       3d   -727.9810  4s   -224.7728  4p   -164.3852  4d    -75.6085
  22-  1s -35941.0747  2s  -5670.0915  2p  -5094.9446  3s  -1187.2119  3p  -1000.7775
       3d   -727.9810  4s   -224.7728  4p   -164.3852  4d    -75.6085
  23-  1s -35941.0747  2s  -5670.0915  2p  -5094.9446  3s  -1187.2119  3p  -1000.7775
       3d   -727.9810  4s   -224.7728  4p   -164.3852  4d    -75.6085
  24-  1s -35941.0747  2s  -5670.0915  2p  -5094.9446  3s  -1187.2119  3p  -1000.7775
       3d   -727.9810  4s   -224.7728  4p   -164.3852  4d    -75.6085
  25-  1s -35940.6730  2s  -5669.6924  2p  -5094.5451  3s  -1186.8182  3p  -1000.3838
       3d   -727.5867  4s   -224.3883  4p   -164.0014  4d    -75.2265
  26-  1s -35940.6730  2s  -5669.6924  2p  -5094.5451  3s  -1186.8182  3p  -1000.3838
       3d   -727.5867  4s   -224.3883  4p   -164.0014  4d    -75.2265
  27-  1s -35940.6730  2s  -5669.6924  2p  -5094.5451  3s  -1186.8182  3p  -1000.3838
       3d   -727.5867  4s   -224.3883  4p   -164.0014  4d    -75.2265
  28-  1s -35940.6730  2s  -5669.6924  2p  -5094.5451  3s  -1186.8182  3p  -1000.3838
       3d   -727.5867  4s   -224.3883  4p   -164.0014  4d    -75.2265
  29-  1s -35940.6730  2s  -5669.6924  2p  -5094.5451  3s  -1186.8182  3p  -1000.3838
       3d   -727.5867  4s   -224.3883  4p   -164.0014  4d    -75.2265
  30-  1s -35940.6730  2s  -5669.6924  2p  -5094.5451  3s  -1186.8182  3p  -1000.3838
       3d   -727.5867  4s   -224.3883  4p   -164.0014  4d    -75.2265
  31-  1s -35940.6730  2s  -5669.6924  2p  -5094.5451  3s  -1186.8182  3p  -1000.3838
       3d   -727.5867  4s   -224.3883  4p   -164.0014  4d    -75.2265
  32-  1s -35940.6730  2s  -5669.6924  2p  -5094.5451  3s  -1186.8182  3p  -1000.3838
       3d   -727.5867  4s   -224.3883  4p   -164.0014  4d    -75.2265
```

A level's depth is the highest filled level less its own energy:

| Site | Shell | Depth in r²SCAN (eV) | Depth in LAK (eV) |
| --- | --- | --- | --- |
| O1 | 1s | 516.165 | 516.866 |
| O2 | 1s | 516.178 | 516.849 |
| O3 | 1s | 516.213 | 516.906 |
| Nb1 | 3d | 203.866 | 207.952 |
| Cs1 | 3d | 722.762 | 729.773 |
| Cs2 | 3d | 722.368 | 729.379 |

Its holes are made in a supercell of 64 atoms, in which a hole's images lie at least 12.7 Å away. The electron leaves the cell, whose charge a uniform background cancels.

The charge's images are screened by the electrons' permittivity, which r²SCAN gives, for independent particles and at zero frequency, as:

```
  frequency dependent      REAL DIELECTRIC FUNCTION (independent particle, no local field effects) density-density
     E(ev)        X           Y           Z          XY          YZ          ZX
  --------------------------------------------------------------------------------------------------------------
    0.000000    3.297700    3.341528    3.308440    0.000000    0.000000    0.000000
```

With it, Ewald's sum for a point charge in this supercell gives 0.542 eV, which the images have taken off the hole's energy and is added back.

A hole in O2's 1s shell, on a 2×2×2 mesh. The settings with the hole are below, and then the last cycles without it and with it.

```
ENCUT = 450
LREAL = Auto
NBANDS = 258
ISMEAR = 0
SIGMA = 0.03
METAGGA = R2SCAN
ICORELEVEL = 2
CLNT = 1
CLN = 1
CLL = 0
CLZ = 1
NELECT = 496.0

       N       E                     dE             d eps       ncg     rms          rms(c)
DAV:   7    -0.113704769063E+04   -0.69423E-04   -0.42470E-04  3360   0.500E-02    0.334E-02
DAV:   8    -0.113704771616E+04   -0.25531E-04   -0.58887E-05  2175   0.361E-02
   1 F= -.11370477E+04 E0= -.11370477E+04  d E =-.135726E-22
the core state eigenenergies are
   1-  1s   -516.3617

       N       E                     dE             d eps       ncg     rms          rms(c)
DAV:  15    -0.126631878066E+04   -0.74100E-05   -0.69494E-04  4395   0.660E-02    0.487E-02
DAV:  16    -0.126631875155E+04    0.29115E-04   -0.10910E-04  2715   0.416E-02
   1 F= -.12663188E+04 E0= -.12663188E+04  d E =-.139571E-32
```

VASP's list of core levels for the supercell without the hole has it at -516.3617 eV. So the hole adds (-1266.319) − (-1137.048) + (-516.362) + 0.542 = -645.090 eV to the level's depth.

A hole in Nb1's 3d shell, on a 2×2×2 mesh. The settings with the hole are below, and then the last cycles without it and with it.

```
ENCUT = 450
LREAL = Auto
NBANDS = 259
ISMEAR = 0
SIGMA = 0.03
NELECT = 498.0
METAGGA = R2SCAN
ICORELEVEL = 2
CLNT = 2
CLN = 3
CLL = 2
CLZ = 1

       N       E                     dE             d eps       ncg     rms          rms(c)
DAV:   8    -0.113912529399E+04    0.48167E-04   -0.12981E-03  3640   0.105E-01    0.586E-02
DAV:   9    -0.113912528970E+04    0.42883E-05   -0.36333E-04  2808   0.486E-02
   1 F= -.11391253E+04 E0= -.11391253E+04  d E =-.432647E-43
the core state eigenenergies are
  33-  1s -18893.5308  2s  -2658.4174  2p  -2378.4857  3s   -448.5664  3p   -355.7814
       3d   -203.8388

       N       E                     dE             d eps       ncg     rms          rms(c)
DAV:  12    -0.134199382327E+04    0.72726E-04   -0.11460E-03  4288   0.897E-02    0.158E-01
DAV:  13    -0.134199381618E+04    0.70881E-05   -0.23743E-04  2312   0.424E-02
   1 F= -.13419938E+04 E0= -.13419938E+04  d E =-.304756E-17
```

VASP's list of core levels for the supercell without the hole has it at -203.8388 eV. So the hole adds (-1341.994) − (-1139.125) + (-203.839) + 0.542 = -406.165 eV to the level's depth.

A hole in Cs1's 3d shell, on a 2×2×2 mesh. The settings with the hole are below, and then the last cycles without it and with it.

```
ENCUT = 450
LREAL = Auto
NBANDS = 258
ISMEAR = 0
SIGMA = 0.03
METAGGA = R2SCAN
ICORELEVEL = 2
CLNT = 3
CLN = 3
CLL = 2
CLZ = 1
NELECT = 496.0

       N       E                     dE             d eps       ncg     rms          rms(c)
DAV:   7    -0.113874343575E+04   -0.60040E-04   -0.14046E-03  3608   0.101E-01    0.632E-02
DAV:   8    -0.113874348624E+04   -0.50488E-04   -0.23750E-04  2248   0.592E-02
   1 F= -.11387435E+04 E0= -.11387435E+04  d E =-.338526E-22
the core state eigenenergies are
  41-  1s -35917.0895  2s  -5657.1720  2p  -5080.8084  3s  -1183.0469  3p   -996.3979
       3d   -722.7641  4s   -223.4160  4p   -163.1448  4d    -74.8477

       N       E                     dE             d eps       ncg     rms          rms(c)
DAV:  24    -0.115059584995E+04    0.13899E-03   -0.22950E-04  2136   0.426E-02    0.548E-01
DAV:  25    -0.115059581235E+04    0.37595E-04   -0.12799E-04  2048   0.380E-02
   1 F= -.11505958E+04 E0= -.11505958E+04  d E =-.204502E-25
```

VASP's list of core levels for the supercell without the hole has it at -722.7641 eV. So the hole adds (-1150.596) − (-1138.743) + (-722.764) + 0.542 = -734.074 eV to the level's depth.

A hole in Cs2's 3d shell, on a 2×2×2 mesh. The settings with the hole are below, and then the last cycles without it and with it.

```
ENCUT = 450
LREAL = Auto
NBANDS = 258
ISMEAR = 0
SIGMA = 0.03
METAGGA = R2SCAN
ICORELEVEL = 2
CLNT = 3
CLN = 3
CLL = 2
CLZ = 1
NELECT = 496.0

       N       E                     dE             d eps       ncg     rms          rms(c)
DAV:   7    -0.113874257935E+04   -0.42784E-04   -0.16070E-03  4080   0.986E-02    0.615E-02
DAV:   8    -0.113874259412E+04   -0.14775E-04   -0.19620E-04  2912   0.561E-02
   1 F= -.11387426E+04 E0= -.11387426E+04  d E =-.243588E-19
the core state eigenenergies are
  41-  1s -35916.6979  2s  -5656.7818  2p  -5080.4180  3s  -1182.6605  3p   -996.0114
       3d   -722.3773  4s   -223.0361  4p   -162.7654  4d    -74.4698

       N       E                     dE             d eps       ncg     rms          rms(c)
DAV:  25    -0.115101455532E+04    0.89808E-04   -0.33398E-04  3336   0.617E-02    0.305E-01
DAV:  26    -0.115101453334E+04    0.21979E-04   -0.64363E-05  2416   0.357E-02
   1 F= -.11510145E+04 E0= -.11510145E+04  d E =-.151522E-21
```

VASP's list of core levels for the supercell without the hole has it at -722.3773 eV. So the hole adds (-1151.015) − (-1138.743) + (-722.377) + 0.542 = -734.107 eV to the level's depth.

| Site | Depth (eV) | Hole taken from | What it adds (eV) | Sum (eV) |
| --- | --- | --- | --- | --- |
| O1 | 516.165 | O2 | -645.090 | -128.925 |
| O2 | 516.178 | O2 | -645.090 | -128.912 |
| O3 | 516.213 | O2 | -645.090 | -128.877 |
| Nb1 | 203.866 | Nb1 | -406.165 | -202.299 |
| Cs1 | 722.762 | Cs1 | -734.074 | -11.312 |
| Cs2 | 722.368 | Cs2 | -734.107 | -11.739 |

### Cs2NaAsO4, a competing phase

Within 0.02 Å its space group is P21/m, and its cell of 16 atoms has these vectors in Å, which fix x, y and z: a₁ = (5.9963, 0.0000, 0.0085); a₂ = (0.0000, 6.0989, 0.0000); a₃ = (-0.3167, 0.0000, 8.2181). Each atom's number in VASP's tables for this cell (a supercell has its own), its site and its fractional coordinates are:

(This output is printed above, under “NMR shieldings of Cs15Na3Nb2V2AsPO24, polymorph F2”.)

(This table is printed above, under “NMR shieldings of Cs15Na3Nb2V2AsPO24, polymorph F2”.)

The ground state in r²SCAN, on a 4×4×3 mesh, where the highest filled level is at 1.6246 and the lowest empty one at 6.3589 eV. Its core levels, by atom, are:

```
       N       E                     dE             d eps       ncg     rms          rms(c)
DAV:   9    -0.221649606137E+03    0.13436E-05   -0.21111E-06  2024   0.107E-02
   1 F= -.22164961E+03 E0= -.22164961E+03  d E =-.652109E-18

the core state eigenenergies are
   1-  1s   -514.8473
   2-  1s   -514.8473
   3-  1s   -514.8473
   4-  1s   -514.8473
   5-  1s   -514.8308
   6-  1s   -514.7917
   7-  1s   -514.8308
   8-  1s   -514.7917
   9-  1s  -1043.0738  2s    -52.2922
  10-  1s  -1043.0738  2s    -52.2922
  11-  1s -11781.8392  2s  -1502.3047  2p  -1320.6042  3s   -192.7728  3p   -135.3722
       3d    -40.3466
  12-  1s -11781.8392  2s  -1502.3048  2p  -1320.6042  3s   -192.7728  3p   -135.3723
       3d    -40.3466
  13-  1s -35915.1644  2s  -5655.2498  2p  -5078.8859  3s  -1181.1282  3p   -994.4791
       3d   -720.8451  4s   -221.5026  4p   -161.2319  4d    -72.9362
  14-  1s -35915.1644  2s  -5655.2498  2p  -5078.8859  3s  -1181.1282  3p   -994.4791
       3d   -720.8451  4s   -221.5026  4p   -161.2319  4d    -72.9362
  15-  1s -35914.8039  2s  -5654.8917  2p  -5078.5274  3s  -1180.7753  3p   -994.1262
       3d   -720.4915  4s   -221.1590  4p   -160.8892  4d    -72.5957
  16-  1s -35914.8039  2s  -5654.8917  2p  -5078.5274  3s  -1180.7753  3p   -994.1262
       3d   -720.4915  4s   -221.1590  4p   -160.8892  4d    -72.5957
```

The ground state in LAK, on a 4×4×3 mesh, where the highest filled level is at 1.7104 and the lowest empty one at 6.5368 eV. Its core levels, by atom, are:

```
       N       E                     dE             d eps       ncg     rms          rms(c)
DAV:  13     0.958662406644E+02    0.16360E-05   -0.12127E-06  1848   0.747E-03
   1 F= 0.95866241E+02 E0= 0.95866241E+02  d E =-.145197E-21

the core state eigenenergies are
   1-  1s   -515.4447
   2-  1s   -515.4447
   3-  1s   -515.4447
   4-  1s   -515.4447
   5-  1s   -515.4167
   6-  1s   -515.3630
   7-  1s   -515.4167
   8-  1s   -515.3630
   9-  1s  -1044.6652  2s    -53.8462
  10-  1s  -1044.6652  2s    -53.8462
  11-  1s -11795.5766  2s  -1509.2612  2p  -1328.3589  3s   -196.1322  3p   -138.4070
       3d    -42.5273
  12-  1s -11795.5766  2s  -1509.2612  2p  -1328.3589  3s   -196.1322  3p   -138.4071
       3d    -42.5276
  13-  1s -35940.8347  2s  -5669.8548  2p  -5094.7076  3s  -1186.9792  3p  -1000.5448
       3d   -727.7479  4s   -224.5466  4p   -164.1596  4d    -75.3846
  14-  1s -35940.8347  2s  -5669.8548  2p  -5094.7076  3s  -1186.9792  3p  -1000.5448
       3d   -727.7479  4s   -224.5466  4p   -164.1596  4d    -75.3846
  15-  1s -35940.4732  2s  -5669.4966  2p  -5094.3489  3s  -1186.6273  3p  -1000.1929
       3d   -727.3953  4s   -224.2058  4p   -163.8198  4d    -75.0473
  16-  1s -35940.4732  2s  -5669.4966  2p  -5094.3489  3s  -1186.6273  3p  -1000.1929
       3d   -727.3953  4s   -224.2058  4p   -163.8198  4d    -75.0473
```

A level's depth is the highest filled level less its own energy:

| Site | Shell | Depth in r²SCAN (eV) | Depth in LAK (eV) |
| --- | --- | --- | --- |
| O1 | 1s | 516.472 | 517.155 |
| O2 | 1s | 516.455 | 517.127 |
| O3 | 1s | 516.416 | 517.073 |
| Na1 | 1s | 1044.698 | 1046.376 |
| As1 | 3d | 41.971 | 44.238 |
| Cs1 | 3d | 722.470 | 729.458 |
| Cs2 | 3d | 722.116 | 729.106 |

Its holes are made in a supercell of 32 atoms, in which a hole's images lie at least 8.6 Å away. The electron leaves the cell, whose charge a uniform background cancels.

The charge's images are screened by the electrons' permittivity, which r²SCAN gives, for independent particles and at zero frequency, as:

```
  frequency dependent      REAL DIELECTRIC FUNCTION (independent particle, no local field effects) density-density
     E(ev)        X           Y           Z          XY          YZ          ZX
  --------------------------------------------------------------------------------------------------------------
    0.000000    2.978706    2.950336    2.991742    0.000000    0.000000   -0.009983
```

With it, Ewald's sum for a point charge in this supercell gives 0.825 eV, which the images have taken off the hole's energy and is added back.

A hole in O1's 1s shell, on a 2×2×2 mesh. The settings with the hole are below, and then the last cycles without it and with it.

```
ENCUT = 450
LREAL = Auto
NBANDS = 104
ISMEAR = 0
SIGMA = 0.03
METAGGA = R2SCAN
ICORELEVEL = 2
CLNT = 1
CLN = 1
CLL = 0
CLZ = 1
NELECT = 192.0

       N       E                     dE             d eps       ncg     rms          rms(c)
DAV:   6    -0.429603310770E+03   -0.47068E-04   -0.43602E-04  2016   0.804E-02    0.330E-02
DAV:   7    -0.429603312422E+03   -0.16526E-05   -0.35979E-05  1024   0.343E-02
   1 F= -.42960331E+03 E0= -.42960331E+03  d E =-.371831E-18
the core state eigenenergies are
   1-  1s   -516.0439

       N       E                     dE             d eps       ncg     rms          rms(c)
DAV:  16    -0.558834403231E+03    0.34509E-04   -0.80686E-05  1536   0.507E-02    0.297E-02
DAV:  17    -0.558834403791E+03   -0.56007E-06   -0.26593E-05  1184   0.217E-02
   1 F= -.55883440E+03 E0= -.55883440E+03  d E =-.112390E-22
```

VASP's list of core levels for the supercell without the hole has it at -516.0439 eV. So the hole adds (-558.834) − (-429.603) + (-516.044) + 0.825 = -644.450 eV to the level's depth.

A hole in O2's 1s shell, on a 2×2×2 mesh. The settings with the hole are below, and then the last cycles without it and with it.

```
ENCUT = 450
LREAL = Auto
NBANDS = 104
ISMEAR = 0
SIGMA = 0.03
METAGGA = R2SCAN
ICORELEVEL = 2
CLNT = 1
CLN = 1
CLL = 0
CLZ = 1
NELECT = 192.0

       N       E                     dE             d eps       ncg     rms          rms(c)
DAV:   6    -0.429602909759E+03   -0.58748E-04   -0.57346E-04  1584   0.899E-02    0.311E-02
DAV:   7    -0.429602907540E+03    0.22195E-05   -0.36704E-05   768   0.366E-02
   1 F= -.42960291E+03 E0= -.42960291E+03  d E =-.368717E-18
the core state eigenenergies are
   1-  1s   -516.0177

       N       E                     dE             d eps       ncg     rms          rms(c)
DAV:  14    -0.558875657466E+03    0.96597E-04   -0.30142E-04  1472   0.736E-02    0.764E-02
DAV:  15    -0.558875642129E+03    0.15337E-04   -0.39461E-05   848   0.292E-02
   1 F= -.55887564E+03 E0= -.55887564E+03  d E =-.135015E-17
```

VASP's list of core levels for the supercell without the hole has it at -516.0177 eV. So the hole adds (-558.876) − (-429.603) + (-516.018) + 0.825 = -644.466 eV to the level's depth.

A hole in O3's 1s shell, on a 2×2×2 mesh. The settings with the hole are below, and then the last cycles without it and with it.

```
ENCUT = 450
LREAL = Auto
NBANDS = 104
ISMEAR = 0
SIGMA = 0.03
METAGGA = R2SCAN
ICORELEVEL = 2
CLNT = 1
CLN = 1
CLL = 0
CLZ = 1
NELECT = 192.0

       N       E                     dE             d eps       ncg     rms          rms(c)
DAV:   6    -0.429604454554E+03   -0.75146E-04   -0.89651E-04  1408   0.109E-01    0.302E-02
DAV:   7    -0.429604448237E+03    0.63161E-05   -0.34680E-05   760   0.302E-02
   1 F= -.42960445E+03 E0= -.42960445E+03  d E =-.506488E-18
the core state eigenenergies are
   1-  1s   -515.9815

       N       E                     dE             d eps       ncg     rms          rms(c)
DAV:  13    -0.558977344758E+03    0.53126E-04   -0.30921E-04  1168   0.799E-02    0.774E-02
DAV:  14    -0.558977331021E+03    0.13736E-04   -0.96199E-05  1112   0.387E-02
   1 F= -.55897733E+03 E0= -.55897733E+03  d E =-.183192E-21
```

VASP's list of core levels for the supercell without the hole has it at -515.9815 eV. So the hole adds (-558.977) − (-429.604) + (-515.981) + 0.825 = -644.530 eV to the level's depth.

A hole in Na1's 1s shell, on a 2×2×2 mesh. The settings with the hole are below, and then the last cycles without it and with it.

```
ENCUT = 450
LREAL = Auto
NBANDS = 107
ISMEAR = 0
SIGMA = 0.03
NELECT = 198.0
METAGGA = R2SCAN
ICORELEVEL = 2
CLNT = 2
CLN = 1
CLL = 0
CLZ = 1

       N       E                     dE             d eps       ncg     rms          rms(c)
DAV:   6    -0.429510142819E+03   -0.46875E-04   -0.13045E-03  1488   0.129E-01    0.359E-02
DAV:   7    -0.429510138994E+03    0.38253E-05   -0.66595E-05   936   0.316E-02
   1 F= -.42951014E+03 E0= -.42951014E+03  d E =-.599934E-20
the core state eigenenergies are
  17-  1s  -1044.1602  2s    -53.3756

       N       E                     dE             d eps       ncg     rms          rms(c)
DAV:  16    -0.614176376312E+03    0.95773E-04   -0.13192E-04  1248   0.395E-02    0.443E-02
DAV:  17    -0.614176385131E+03   -0.88187E-05   -0.52251E-05   968   0.219E-02
   1 F= -.61417639E+03 E0= -.61417639E+03  d E =-.134120E-16
```

VASP's list of core levels for the supercell without the hole has it at -1044.1602 eV. So the hole adds (-614.176) − (-429.510) + (-1044.160) + 0.825 = -1228.002 eV to the level's depth.

A hole in As1's 3d shell, on a 2×2×2 mesh. The settings with the hole are below, and then the last cycles without it and with it.

```
ENCUT = 450
LREAL = Auto
NBANDS = 104
ISMEAR = 0
SIGMA = 0.03
METAGGA = R2SCAN
ICORELEVEL = 2
CLNT = 3
CLN = 3
CLL = 2
CLZ = 1
NELECT = 192.0

       N       E                     dE             d eps       ncg     rms          rms(c)
DAV:   6    -0.429620883918E+03   -0.38399E-04   -0.37287E-04  1464   0.567E-02    0.306E-02
DAV:   7    -0.429620896082E+03   -0.12164E-04   -0.67048E-05   912   0.340E-02
   1 F= -.42962090E+03 E0= -.42962090E+03  d E =-.901367E-18
the core state eigenenergies are
  21-  1s -11782.9306  2s  -1503.3993  2p  -1321.6982  3s   -193.8751  3p   -136.4749
       3d    -41.4505

       N       E                     dE             d eps       ncg     rms          rms(c)
DAV:  12    -0.458130710052E+03    0.15900E-04   -0.52443E-04  1432   0.852E-02    0.229E-02
DAV:  13    -0.458130711461E+03   -0.14092E-05   -0.10898E-04   960   0.373E-02
   1 F= -.45813071E+03 E0= -.45813071E+03  d E =-.245705E-13
```

VASP's list of core levels for the supercell without the hole has it at -41.4505 eV. So the hole adds (-458.131) − (-429.621) + (-41.450) + 0.825 = -69.136 eV to the level's depth.

A hole in Cs1's 3d shell, on a 2×2×2 mesh. The settings with the hole are below, and then the last cycles without it and with it.

```
ENCUT = 450
LREAL = Auto
NBANDS = 104
ISMEAR = 0
SIGMA = 0.03
METAGGA = R2SCAN
ICORELEVEL = 2
CLNT = 4
CLN = 3
CLL = 2
CLZ = 1
NELECT = 192.0

       N       E                     dE             d eps       ncg     rms          rms(c)
DAV:   7    -0.431285224687E+03   -0.37990E-04   -0.64897E-05   768   0.336E-02    0.160E-02
DAV:   8    -0.431285226341E+03   -0.16537E-05   -0.11252E-05   768   0.166E-02
   1 F= -.43128523E+03 E0= -.43128523E+03  d E =-.880800E-18
the core state eigenenergies are
  25-  1s -35916.1329  2s  -5656.2182  2p  -5079.8544  3s  -1182.0965  3p   -995.4474
       3d   -721.8134  4s   -222.4707  4p   -162.1999  4d    -73.9043

       N       E                     dE             d eps       ncg     rms          rms(c)
DAV:  20    -0.444249542482E+03    0.20762E-03   -0.79332E-04  1536   0.105E-01    0.371E-01
DAV:  21    -0.444249519031E+03    0.23451E-04   -0.26873E-04  1328   0.562E-02
   1 F= -.44424952E+03 E0= -.44424952E+03  d E =-.269903E-25
```

VASP's list of core levels for the supercell without the hole has it at -721.8134 eV. So the hole adds (-444.250) − (-431.285) + (-721.813) + 0.825 = -733.953 eV to the level's depth.

A hole in Cs2's 3d shell, on a 2×2×2 mesh. The settings with the hole are below, and then the last cycles without it and with it.

```
ENCUT = 450
LREAL = Auto
NBANDS = 104
ISMEAR = 0
SIGMA = 0.03
METAGGA = R2SCAN
ICORELEVEL = 2
CLNT = 4
CLN = 3
CLL = 2
CLZ = 1
NELECT = 192.0

       N       E                     dE             d eps       ncg     rms          rms(c)
DAV:   7    -0.431287844551E+03   -0.41892E-04   -0.81197E-05   800   0.359E-02    0.172E-02
DAV:   8    -0.431287844180E+03    0.37079E-06   -0.11466E-05   768   0.171E-02
   1 F= -.43128784E+03 E0= -.43128784E+03  d E =-.993604E-18
the core state eigenenergies are
  25-  1s -35915.7790  2s  -5655.8668  2p  -5079.5025  3s  -1181.7504  3p   -995.1013
       3d   -721.4667  4s   -222.1341  4p   -161.8643  4d    -73.5709

       N       E                     dE             d eps       ncg     rms          rms(c)
DAV:  19    -0.444654483647E+03    0.20624E-03   -0.11204E-03  1552   0.829E-02    0.436E-01
DAV:  20    -0.444654479029E+03    0.46181E-05   -0.16214E-04  1128   0.361E-02
   1 F= -.44465448E+03 E0= -.44465448E+03  d E =-.112953E-12
```

VASP's list of core levels for the supercell without the hole has it at -721.4667 eV. So the hole adds (-444.654) − (-431.288) + (-721.467) + 0.825 = -734.009 eV to the level's depth.

| Site | Depth (eV) | Hole taken from | What it adds (eV) | Sum (eV) |
| --- | --- | --- | --- | --- |
| O1 | 516.472 | O1 | -644.450 | -127.979 |
| O2 | 516.455 | O2 | -644.466 | -128.010 |
| O3 | 516.416 | O3 | -644.530 | -128.114 |
| Na1 | 1044.698 | Na1 | -1228.002 | -183.304 |
| As1 | 41.971 | As1 | -69.136 | -27.165 |
| Cs1 | 722.470 | Cs1 | -733.953 | -11.483 |
| Cs2 | 722.116 | Cs2 | -734.009 | -11.893 |

### Cs3VO4, a competing phase

Within 0.02 Å its space group is Pnma, and its cell of 32 atoms has these vectors in Å, which fix x, y and z: a₁ = (8.3743, 0.0000, 0.0000); a₂ = (0.0000, 9.1976, 0.0000); a₃ = (0.0000, 0.0000, 9.3402). Each atom's number in VASP's tables for this cell (a supercell has its own), its site and its fractional coordinates are:

(This output is printed above, under “NMR shieldings of Cs15Na3Nb2V2AsPO24, polymorph F2”.)

(This table is printed above, under “NMR shieldings of Cs15Na3Nb2V2AsPO24, polymorph F2”.)

The ground state in r²SCAN, on a 3×3×3 mesh, where the highest filled level is at 1.9200 and the lowest empty one at 6.1683 eV. Its core levels, by atom, are:

```
       N       E                     dE             d eps       ncg     rms          rms(c)
DAV:  10    -0.556561427898E+03    0.25062E-05   -0.54694E-05  2992   0.621E-02
   1 F= -.55656143E+03 E0= -.55656143E+03  d E =-.258597E-12

the core state eigenenergies are
   1-  1s   -514.5947
   2-  1s   -514.5947
   3-  1s   -514.5947
   4-  1s   -514.5947
   5-  1s   -514.5947
   6-  1s   -514.5947
   7-  1s   -514.5947
   8-  1s   -514.5947
   9-  1s   -514.5404
  10-  1s   -514.5404
  11-  1s   -514.5404
  12-  1s   -514.5404
  13-  1s   -514.5886
  14-  1s   -514.5886
  15-  1s   -514.5886
  16-  1s   -514.5886
  17-  1s  -5402.9087  2s   -609.1654  2p   -510.3174
  18-  1s  -5402.9087  2s   -609.1654  2p   -510.3174
  19-  1s  -5402.9087  2s   -609.1654  2p   -510.3174
  20-  1s  -5402.9087  2s   -609.1654  2p   -510.3174
  21-  1s -35915.3891  2s  -5655.4728  2p  -5079.1091  3s  -1181.3496  3p   -994.7005
       3d   -721.0666  4s   -221.7216  4p   -161.4506  4d    -73.1543
  22-  1s -35915.3891  2s  -5655.4728  2p  -5079.1091  3s  -1181.3496  3p   -994.7005
       3d   -721.0666  4s   -221.7216  4p   -161.4506  4d    -73.1543
  23-  1s -35915.3891  2s  -5655.4728  2p  -5079.1091  3s  -1181.3496  3p   -994.7005
       3d   -721.0666  4s   -221.7216  4p   -161.4506  4d    -73.1543
  24-  1s -35915.3891  2s  -5655.4728  2p  -5079.1091  3s  -1181.3496  3p   -994.7005
       3d   -721.0666  4s   -221.7216  4p   -161.4506  4d    -73.1543
  25-  1s -35914.8623  2s  -5654.9471  2p  -5078.5831  3s  -1180.8276  3p   -994.1785
       3d   -720.5442  4s   -221.2063  4p   -160.9359  4d    -72.6410
  26-  1s -35914.8623  2s  -5654.9471  2p  -5078.5831  3s  -1180.8276  3p   -994.1785
       3d   -720.5442  4s   -221.2063  4p   -160.9359  4d    -72.6410
  27-  1s -35914.8623  2s  -5654.9471  2p  -5078.5831  3s  -1180.8276  3p   -994.1785
       3d   -720.5442  4s   -221.2063  4p   -160.9359  4d    -72.6410
  28-  1s -35914.8623  2s  -5654.9471  2p  -5078.5831  3s  -1180.8276  3p   -994.1785
       3d   -720.5442  4s   -221.2063  4p   -160.9359  4d    -72.6410
  29-  1s -35914.8623  2s  -5654.9471  2p  -5078.5831  3s  -1180.8276  3p   -994.1785
       3d   -720.5442  4s   -221.2063  4p   -160.9359  4d    -72.6410
  30-  1s -35914.8623  2s  -5654.9471  2p  -5078.5831  3s  -1180.8276  3p   -994.1785
       3d   -720.5442  4s   -221.2063  4p   -160.9359  4d    -72.6410
  31-  1s -35914.8623  2s  -5654.9471  2p  -5078.5831  3s  -1180.8276  3p   -994.1785
       3d   -720.5442  4s   -221.2063  4p   -160.9359  4d    -72.6410
  32-  1s -35914.8623  2s  -5654.9471  2p  -5078.5831  3s  -1180.8276  3p   -994.1785
       3d   -720.5442  4s   -221.2063  4p   -160.9359  4d    -72.6410
```

The ground state in LAK, on a 3×3×3 mesh, where the highest filled level is at 2.0275 and the lowest empty one at 6.3679 eV. Its core levels, by atom, are:

```
       N       E                     dE             d eps       ncg     rms          rms(c)
DAV:  13     0.255539817216E+03    0.38001E-05   -0.39741E-06  1984   0.282E-02
   1 F= 0.25553982E+03 E0= 0.25553982E+03  d E =-.338341E-39

the core state eigenenergies are
   1-  1s   -515.1720
   2-  1s   -515.1720
   3-  1s   -515.1720
   4-  1s   -515.1720
   5-  1s   -515.1720
   6-  1s   -515.1720
   7-  1s   -515.1720
   8-  1s   -515.1720
   9-  1s   -515.0845
  10-  1s   -515.0845
  11-  1s   -515.0845
  12-  1s   -515.0845
  13-  1s   -515.1492
  14-  1s   -515.1492
  15-  1s   -515.1492
  16-  1s   -515.1492
  17-  1s  -5411.6613  2s   -613.2038  2p   -514.7901
  18-  1s  -5411.6613  2s   -613.2038  2p   -514.7901
  19-  1s  -5411.6613  2s   -613.2038  2p   -514.7901
  20-  1s  -5411.6613  2s   -613.2038  2p   -514.7901
  21-  1s -35941.0509  2s  -5670.0693  2p  -5094.9223  3s  -1187.1919  3p  -1000.7575
       3d   -727.9608  4s   -224.7566  4p   -164.3693  4d    -75.5935
  22-  1s -35941.0509  2s  -5670.0693  2p  -5094.9223  3s  -1187.1919  3p  -1000.7575
       3d   -727.9608  4s   -224.7566  4p   -164.3693  4d    -75.5935
  23-  1s -35941.0509  2s  -5670.0693  2p  -5094.9223  3s  -1187.1919  3p  -1000.7575
       3d   -727.9608  4s   -224.7566  4p   -164.3693  4d    -75.5935
  24-  1s -35941.0509  2s  -5670.0693  2p  -5094.9223  3s  -1187.1919  3p  -1000.7575
       3d   -727.9608  4s   -224.7566  4p   -164.3693  4d    -75.5935
  25-  1s -35940.5204  2s  -5669.5408  2p  -5094.3934  3s  -1186.6686  3p  -1000.2341
       3d   -727.4368  4s   -224.2420  4p   -163.8553  4d    -75.0811
  26-  1s -35940.5204  2s  -5669.5408  2p  -5094.3934  3s  -1186.6686  3p  -1000.2341
       3d   -727.4368  4s   -224.2420  4p   -163.8553  4d    -75.0811
  27-  1s -35940.5204  2s  -5669.5408  2p  -5094.3934  3s  -1186.6686  3p  -1000.2341
       3d   -727.4368  4s   -224.2420  4p   -163.8553  4d    -75.0811
  28-  1s -35940.5204  2s  -5669.5408  2p  -5094.3934  3s  -1186.6686  3p  -1000.2341
       3d   -727.4368  4s   -224.2420  4p   -163.8553  4d    -75.0811
  29-  1s -35940.5204  2s  -5669.5408  2p  -5094.3934  3s  -1186.6686  3p  -1000.2341
       3d   -727.4368  4s   -224.2420  4p   -163.8553  4d    -75.0811
  30-  1s -35940.5204  2s  -5669.5408  2p  -5094.3934  3s  -1186.6686  3p  -1000.2341
       3d   -727.4368  4s   -224.2420  4p   -163.8553  4d    -75.0811
  31-  1s -35940.5204  2s  -5669.5408  2p  -5094.3934  3s  -1186.6686  3p  -1000.2341
       3d   -727.4368  4s   -224.2420  4p   -163.8553  4d    -75.0811
  32-  1s -35940.5204  2s  -5669.5408  2p  -5094.3934  3s  -1186.6686  3p  -1000.2341
       3d   -727.4368  4s   -224.2420  4p   -163.8553  4d    -75.0811
```

A level's depth is the highest filled level less its own energy:

| Site | Shell | Depth in r²SCAN (eV) | Depth in LAK (eV) |
| --- | --- | --- | --- |
| O1 | 1s | 516.515 | 517.200 |
| O2 | 1s | 516.460 | 517.112 |
| O3 | 1s | 516.509 | 517.177 |
| V1 | 2p | 512.237 | 516.818 |
| Cs1 | 3d | 722.987 | 729.988 |
| Cs2 | 3d | 722.464 | 729.464 |

Its holes are made in a supercell of 64 atoms, in which a hole's images lie at least 12.4 Å away. The electron leaves the cell, whose charge a uniform background cancels.

The charge's images are screened by the electrons' permittivity, which r²SCAN gives, for independent particles and at zero frequency, as:

```
  frequency dependent      REAL DIELECTRIC FUNCTION (independent particle, no local field effects) density-density
     E(ev)        X           Y           Z          XY          YZ          ZX
  --------------------------------------------------------------------------------------------------------------
    0.000000    3.477964    3.529160    3.475622   -0.000000    0.000000    0.000000
```

With it, Ewald's sum for a point charge in this supercell gives 0.527 eV, which the images have taken off the hole's energy and is added back.

A hole in O2's 1s shell, on a 2×2×2 mesh. The settings with the hole are below, and then the last cycles without it and with it.

```
ENCUT = 450
LREAL = Auto
NBANDS = 258
ISMEAR = 0
SIGMA = 0.03
METAGGA = R2SCAN
ICORELEVEL = 2
CLNT = 1
CLN = 1
CLL = 0
CLZ = 1
NELECT = 496.0

       N       E                     dE             d eps       ncg     rms          rms(c)
DAV:   8    -0.105394184285E+04   -0.23608E-03   -0.13145E-03  3705   0.932E-02    0.115E-01
DAV:   9    -0.105394182973E+04    0.13118E-04   -0.31275E-04  3075   0.561E-02
   1 F= -.10539418E+04 E0= -.10539418E+04  d E =-.110280E-27
the core state eigenenergies are
   1-  1s   -516.2560

       N       E                     dE             d eps       ncg     rms          rms(c)
DAV:  17    -0.118341887537E+04    0.21846E-03   -0.33066E-04  3225   0.737E-02    0.108E-01
DAV:  18    -0.118341886506E+04    0.10307E-04   -0.26908E-04  3570   0.418E-02
   1 F= -.11834189E+04 E0= -.11834189E+04  d E =-.951269E-36
```

VASP's list of core levels for the supercell without the hole has it at -516.2560 eV. So the hole adds (-1183.419) − (-1053.942) + (-516.256) + 0.527 = -645.206 eV to the level's depth.

A hole in O3's 1s shell, on a 2×2×2 mesh. The settings with the hole are below, and then the last cycles without it and with it.

```
ENCUT = 450
LREAL = Auto
NBANDS = 258
ISMEAR = 0
SIGMA = 0.03
METAGGA = R2SCAN
ICORELEVEL = 2
CLNT = 1
CLN = 1
CLL = 0
CLZ = 1
NELECT = 496.0

       N       E                     dE             d eps       ncg     rms          rms(c)
DAV:   8    -0.105394306087E+04   -0.20311E-03   -0.10942E-03  3645   0.932E-02    0.172E-01
DAV:   9    -0.105394300207E+04    0.58801E-04   -0.57456E-04  3285   0.714E-02
   1 F= -.10539430E+04 E0= -.10539430E+04  d E =-.127359E-25
the core state eigenenergies are
   1-  1s   -516.3092

       N       E                     dE             d eps       ncg     rms          rms(c)
DAV:  16    -0.118339398273E+04    0.53171E-04   -0.11466E-03  3915   0.118E-01    0.130E-01
DAV:  17    -0.118339392610E+04    0.56632E-04   -0.33053E-04  3150   0.979E-02
   1 F= -.11833939E+04 E0= -.11833939E+04  d E =-.437750E-35
```

VASP's list of core levels for the supercell without the hole has it at -516.3092 eV. So the hole adds (-1183.394) − (-1053.943) + (-516.309) + 0.527 = -645.233 eV to the level's depth.

A hole in V1's 2p shell, on a 2×2×2 mesh. The settings with the hole are below, and then the last cycles without it and with it.

```
ENCUT = 450
LREAL = Auto
NBANDS = 259
ISMEAR = 0
SIGMA = 0.03
NELECT = 498.0
METAGGA = R2SCAN
ICORELEVEL = 2
CLNT = 2
CLN = 2
CLL = 1
CLZ = 1

       N       E                     dE             d eps       ncg     rms          rms(c)
DAV:   9    -0.105619352059E+04   -0.11765E-03   -0.60372E-04  3168   0.801E-02    0.702E-02
DAV:  10    -0.105619355014E+04   -0.29548E-04   -0.15461E-04  2200   0.617E-02
   1 F= -.10561936E+04 E0= -.10561936E+04  d E =-.593626E-25
the core state eigenenergies are
  33-  1s  -5404.4173  2s   -610.6939  2p   -511.8430

       N       E                     dE             d eps       ncg     rms          rms(c)
DAV:  22    -0.134402030018E+04    0.16388E-03   -0.10150E-03  3832   0.837E-02    0.775E-02
DAV:  23    -0.134402028816E+04    0.12017E-04   -0.19368E-04  2460   0.463E-02
   1 F= -.13440203E+04 E0= -.13440203E+04  d E =-.248664E-52
```

VASP's list of core levels for the supercell without the hole has it at -511.8430 eV. So the hole adds (-1344.020) − (-1056.194) + (-511.843) + 0.527 = -799.143 eV to the level's depth.

A hole in Cs1's 3d shell, on a 2×2×2 mesh. The settings with the hole are below, and then the last cycles without it and with it.

```
ENCUT = 450
LREAL = Auto
NBANDS = 258
ISMEAR = 0
SIGMA = 0.03
METAGGA = R2SCAN
ICORELEVEL = 2
CLNT = 3
CLN = 3
CLL = 2
CLZ = 1
NELECT = 496.0

       N       E                     dE             d eps       ncg     rms          rms(c)
DAV:  10    -0.105563841646E+04    0.68777E-04   -0.47336E-04  2888   0.559E-02    0.868E-02
DAV:  11    -0.105563837884E+04    0.37620E-04   -0.24499E-04  2456   0.401E-02
   1 F= -.10556384E+04 E0= -.10556384E+04  d E =-.374989E-14
the core state eigenenergies are
  41-  1s -35916.9357  2s  -5657.0193  2p  -5080.6556  3s  -1182.8959  3p   -996.2468
       3d   -722.6130  4s   -223.2677  4p   -162.9967  4d    -74.7004

       N       E                     dE             d eps       ncg     rms          rms(c)
DAV:  22    -0.106767522103E+04   -0.36453E-04   -0.82378E-04  3440   0.629E-02    0.133E-01
DAV:  23    -0.106767519197E+04    0.29056E-04   -0.12881E-04  1984   0.299E-02
   1 F= -.10676752E+04 E0= -.10676752E+04  d E =-.672421E-22
```

VASP's list of core levels for the supercell without the hole has it at -722.6130 eV. So the hole adds (-1067.675) − (-1055.638) + (-722.613) + 0.527 = -734.123 eV to the level's depth.

A hole in Cs2's 3d shell, on a 2×2×2 mesh. The settings with the hole are below, and then the last cycles without it and with it.

```
ENCUT = 450
LREAL = Auto
NBANDS = 258
ISMEAR = 0
SIGMA = 0.03
METAGGA = R2SCAN
ICORELEVEL = 2
CLNT = 3
CLN = 3
CLL = 2
CLZ = 1
NELECT = 496.0

       N       E                     dE             d eps       ncg     rms          rms(c)
DAV:   8    -0.105564028244E+04   -0.89928E-04   -0.17716E-03  4424   0.118E-01    0.107E-01
DAV:   9    -0.105564027607E+04    0.63755E-05   -0.51188E-04  3512   0.686E-02
   1 F= -.10556403E+04 E0= -.10556403E+04  d E =-.317088E-18
the core state eigenenergies are
  41-  1s -35916.4162  2s  -5656.4999  2p  -5080.1361  3s  -1182.3789  3p   -995.7298
       3d   -722.0956  4s   -222.7550  4p   -162.4844  4d    -74.1889

       N       E                     dE             d eps       ncg     rms          rms(c)
DAV:  27    -0.106822647992E+04    0.70884E-04   -0.30137E-04  3504   0.406E-02    0.336E-01
DAV:  28    -0.106822646965E+04    0.10271E-04   -0.64415E-05  2456   0.226E-02
   1 F= -.10682265E+04 E0= -.10682265E+04  d E =-.199115E-35
```

VASP's list of core levels for the supercell without the hole has it at -722.0956 eV. So the hole adds (-1068.226) − (-1055.640) + (-722.096) + 0.527 = -734.155 eV to the level's depth.

| Site | Depth (eV) | Hole taken from | What it adds (eV) | Sum (eV) |
| --- | --- | --- | --- | --- |
| O1 | 516.515 | O3 | -645.233 | -128.718 |
| O2 | 516.460 | O2 | -645.206 | -128.746 |
| O3 | 516.509 | O3 | -645.233 | -128.724 |
| V1 | 512.237 | V1 | -799.143 | -286.905 |
| Cs1 | 722.987 | Cs1 | -734.123 | -11.136 |
| Cs2 | 722.464 | Cs2 | -734.155 | -11.690 |

### Cs2NaPO4, a competing phase

Within 0.02 Å its space group is P21/m, and its cell of 16 atoms has these vectors in Å, which fix x, y and z: a₁ = (5.8624, 0.0000, 0.0126); a₂ = (0.0000, 5.9628, 0.0000); a₃ = (-0.2988, 0.0000, 8.0560). Each atom's number in VASP's tables for this cell (a supercell has its own), its site and its fractional coordinates are:

(This output is printed above, under “NMR shieldings of Cs15Na3Nb2V2AsPO24, polymorph F2”.)

(This table is printed above, under “NMR shieldings of Cs15Na3Nb2V2AsPO24, polymorph F2”.)

The ground state in r²SCAN, on a 4×4×3 mesh, where the highest filled level is at 2.2904 and the lowest empty one at 7.8045 eV. Its core levels, by atom, are:

```
       N       E                     dE             d eps       ncg     rms          rms(c)
DAV:  10    -0.218016358818E+03    0.27265E-05   -0.11679E-05  2336   0.123E-02
   1 F= -.21801636E+03 E0= -.21801636E+03  d E =-.132860E-25

the core state eigenenergies are
   1-  1s   -514.1760
   2-  1s   -514.1760
   3-  1s   -514.1760
   4-  1s   -514.1760
   5-  1s   -514.1061
   6-  1s   -514.0383
   7-  1s   -514.1061
   8-  1s   -514.0383
   9-  1s  -1042.7433  2s    -51.9649
  10-  1s  -1042.7433  2s    -51.9649
  11-  1s  -2105.3723  2s   -174.1918  2p   -124.4513
  12-  1s  -2105.3723  2s   -174.1918  2p   -124.4514
  13-  1s -35914.7537  2s  -5654.8401  2p  -5078.4761  3s  -1180.7208  3p   -994.0717
       3d   -720.4374  4s   -221.0992  4p   -160.8288  4d    -72.5341
  14-  1s -35914.7537  2s  -5654.8401  2p  -5078.4761  3s  -1180.7208  3p   -994.0717
       3d   -720.4374  4s   -221.0992  4p   -160.8288  4d    -72.5341
  15-  1s -35914.4177  2s  -5654.5059  2p  -5078.1415  3s  -1180.3911  3p   -993.7419
       3d   -720.1071  4s   -220.7774  4p   -160.5078  4d    -72.2150
  16-  1s -35914.4177  2s  -5654.5059  2p  -5078.1415  3s  -1180.3911  3p   -993.7419
       3d   -720.1071  4s   -220.7774  4p   -160.5078  4d    -72.2150
```

The ground state in LAK, on a 4×4×3 mesh, where the highest filled level is at 2.3710 and the lowest empty one at 7.9193 eV. Its core levels, by atom, are:

```
       N       E                     dE             d eps       ncg     rms          rms(c)
DAV:  12     0.546055193228E+02    0.30650E-05   -0.13173E-06  1848   0.161E-02
   1 F= 0.54605519E+02 E0= 0.54605519E+02  d E =-.126076E-24

the core state eigenenergies are
   1-  1s   -514.8232
   2-  1s   -514.8232
   3-  1s   -514.8232
   4-  1s   -514.8232
   5-  1s   -514.7360
   6-  1s   -514.6517
   7-  1s   -514.7360
   8-  1s   -514.6517
   9-  1s  -1044.3629  2s    -53.5467
  10-  1s  -1044.3629  2s    -53.5467
  11-  1s  -2108.9258  2s   -176.5173  2p   -126.4688
  12-  1s  -2108.9259  2s   -176.5173  2p   -126.4689
  13-  1s -35940.4282  2s  -5669.4499  2p  -5094.3025  3s  -1186.5772  3p  -1000.1428
       3d   -727.3456  4s   -224.1497  4p   -163.7630  4d    -74.9891
  14-  1s -35940.4282  2s  -5669.4499  2p  -5094.3025  3s  -1186.5772  3p  -1000.1428
       3d   -727.3456  4s   -224.1497  4p   -163.7630  4d    -74.9891
  15-  1s -35940.0854  2s  -5669.1096  2p  -5093.9617  3s  -1186.2424  3p   -999.8079
       3d   -727.0102  4s   -223.8243  4p   -163.4385  4d    -74.6665
  16-  1s -35940.0854  2s  -5669.1096  2p  -5093.9617  3s  -1186.2424  3p   -999.8079
       3d   -727.0102  4s   -223.8243  4p   -163.4385  4d    -74.6665
```

A level's depth is the highest filled level less its own energy:

| Site | Shell | Depth in r²SCAN (eV) | Depth in LAK (eV) |
| --- | --- | --- | --- |
| O1 | 1s | 516.466 | 517.194 |
| O2 | 1s | 516.396 | 517.107 |
| O3 | 1s | 516.329 | 517.023 |
| Na1 | 1s | 1045.034 | 1046.734 |
| P1 | 2p | 126.742 | 128.840 |
| Cs1 | 3d | 722.728 | 729.717 |
| Cs2 | 3d | 722.397 | 729.381 |

Its holes are made in a supercell of 32 atoms, in which a hole's images lie at least 8.4 Å away. The electron leaves the cell, whose charge a uniform background cancels.

The charge's images are screened by the electrons' permittivity, which r²SCAN gives, for independent particles and at zero frequency, as:

```
  frequency dependent      REAL DIELECTRIC FUNCTION (independent particle, no local field effects) density-density
     E(ev)        X           Y           Z          XY          YZ          ZX
  --------------------------------------------------------------------------------------------------------------
    0.000000    2.833809    2.826551    2.838623    0.000000    0.000000   -0.014078
```

With it, Ewald's sum for a point charge in this supercell gives 0.884 eV, which the images have taken off the hole's energy and is added back.

A hole in O1's 1s shell, on a 3×3×2 mesh. The settings with the hole are below, and then the last cycles without it and with it.

```
ENCUT = 450
LREAL = Auto
NBANDS = 104
ISMEAR = 0
SIGMA = 0.03
METAGGA = R2SCAN
ICORELEVEL = 2
CLNT = 1
CLN = 1
CLL = 0
CLZ = 1
NELECT = 192.0

       N       E                     dE             d eps       ncg     rms          rms(c)
DAV:   7    -0.423141808860E+03   -0.49681E-04   -0.60044E-04  2544   0.899E-02    0.270E-02
DAV:   8    -0.423141793925E+03    0.14935E-04   -0.88031E-05  1440   0.359E-02
   1 F= -.42314179E+03 E0= -.42314179E+03  d E =-.472339E-13
the core state eigenenergies are
   1-  1s   -515.3938

       N       E                     dE             d eps       ncg     rms          rms(c)
DAV:  13    -0.552557318079E+03    0.49885E-04   -0.10071E-03  2768   0.174E-01    0.462E-02
DAV:  14    -0.552557298255E+03    0.19824E-04   -0.20924E-04  2104   0.571E-02
   1 F= -.55255730E+03 E0= -.55255730E+03  d E =-.699903E-24
```

VASP's list of core levels for the supercell without the hole has it at -515.3938 eV. So the hole adds (-552.557) − (-423.142) + (-515.394) + 0.884 = -643.925 eV to the level's depth.

A hole in O2's 1s shell, on a 3×3×2 mesh. The settings with the hole are below, and then the last cycles without it and with it.

```
ENCUT = 450
LREAL = Auto
NBANDS = 104
ISMEAR = 0
SIGMA = 0.03
METAGGA = R2SCAN
ICORELEVEL = 2
CLNT = 1
CLN = 1
CLL = 0
CLZ = 1
NELECT = 192.0

       N       E                     dE             d eps       ncg     rms          rms(c)
DAV:   7    -0.423141279860E+03   -0.48086E-04   -0.67030E-04  2168   0.103E-01    0.298E-02
DAV:   8    -0.423141270545E+03    0.93156E-05   -0.11440E-04  1456   0.380E-02
   1 F= -.42314127E+03 E0= -.42314127E+03  d E =-.428736E-12
the core state eigenenergies are
   1-  1s   -515.3199

       N       E                     dE             d eps       ncg     rms          rms(c)
DAV:  13    -0.552648318676E+03   -0.31828E-05   -0.37852E-04  2120   0.887E-02    0.322E-02
DAV:  14    -0.552648316966E+03    0.17096E-05   -0.10057E-04  1504   0.396E-02
   1 F= -.55264832E+03 E0= -.55264832E+03  d E =-.193439E-17
```

VASP's list of core levels for the supercell without the hole has it at -515.3199 eV. So the hole adds (-552.648) − (-423.141) + (-515.320) + 0.884 = -643.943 eV to the level's depth.

A hole in O3's 1s shell, on a 3×3×2 mesh. The settings with the hole are below, and then the last cycles without it and with it.

```
ENCUT = 450
LREAL = Auto
NBANDS = 104
ISMEAR = 0
SIGMA = 0.03
METAGGA = R2SCAN
ICORELEVEL = 2
CLNT = 1
CLN = 1
CLL = 0
CLZ = 1
NELECT = 192.0

       N       E                     dE             d eps       ncg     rms          rms(c)
DAV:   7    -0.423144538784E+03   -0.70522E-04   -0.68003E-04  2128   0.106E-01    0.286E-02
DAV:   8    -0.423144520238E+03    0.18546E-04   -0.11297E-04  1416   0.419E-02
   1 F= -.42314452E+03 E0= -.42314452E+03  d E =-.422559E-12
the core state eigenenergies are
   1-  1s   -515.2472

       N       E                     dE             d eps       ncg     rms          rms(c)
DAV:  13    -0.552786918750E+03    0.38805E-04   -0.36404E-04  1712   0.868E-02    0.269E-02
DAV:  14    -0.552786925850E+03   -0.70996E-05   -0.11040E-04  1576   0.469E-02
   1 F= -.55278693E+03 E0= -.55278693E+03  d E =-.362267E-15
```

VASP's list of core levels for the supercell without the hole has it at -515.2472 eV. So the hole adds (-552.787) − (-423.145) + (-515.247) + 0.884 = -644.005 eV to the level's depth.

A hole in Na1's 1s shell, on a 3×3×2 mesh. The settings with the hole are below, and then the last cycles without it and with it.

```
ENCUT = 450
LREAL = Auto
NBANDS = 107
ISMEAR = 0
SIGMA = 0.03
NELECT = 198.0
METAGGA = R2SCAN
ICORELEVEL = 2
CLNT = 2
CLN = 1
CLL = 0
CLZ = 1

       N       E                     dE             d eps       ncg     rms          rms(c)
DAV:   7    -0.423035059532E+03   -0.35545E-04   -0.28474E-04  1928   0.675E-02    0.459E-02
DAV:   8    -0.423035045352E+03    0.14180E-04   -0.33310E-05  1128   0.300E-02
   1 F= -.42303505E+03 E0= -.42303505E+03  d E =-.582147E-13
the core state eigenenergies are
  17-  1s  -1043.8409  2s    -53.0590

       N       E                     dE             d eps       ncg     rms          rms(c)
DAV:  16    -0.607949563046E+03    0.89011E-04   -0.11716E-05  1088   0.141E-02    0.408E-03
DAV:  17    -0.607949572167E+03   -0.91208E-05   -0.28203E-06  1040   0.690E-03
   1 F= -.60794957E+03 E0= -.60794957E+03  d E =-.155746E-25
```

VASP's list of core levels for the supercell without the hole has it at -1043.8409 eV. So the hole adds (-607.950) − (-423.035) + (-1043.841) + 0.884 = -1227.871 eV to the level's depth.

A hole in P1's 2p shell, on a 3×3×2 mesh. The settings with the hole are below, and then the last cycles without it and with it.

```
ENCUT = 450
LREAL = Auto
NBANDS = 104
ISMEAR = 0
SIGMA = 0.03
METAGGA = R2SCAN
ICORELEVEL = 2
CLNT = 3
CLN = 2
CLL = 1
CLZ = 1
NELECT = 192.0

       N       E                     dE             d eps       ncg     rms          rms(c)
DAV:   7    -0.422902165476E+03   -0.74116E-04   -0.25457E-04  1728   0.644E-02    0.318E-02
DAV:   8    -0.422902160877E+03    0.45992E-05   -0.19305E-05  1024   0.266E-02
   1 F= -.42290216E+03 E0= -.42290216E+03  d E =-.640431E-12
the core state eigenenergies are
  21-  1s  -2106.5161  2s   -175.3438  2p   -125.6028

       N       E                     dE             d eps       ncg     rms          rms(c)
DAV:  13    -0.459470464544E+03   -0.39779E-04   -0.29515E-04  1536   0.701E-02    0.189E-02
DAV:  14    -0.459470477255E+03   -0.12711E-04   -0.86147E-05  1336   0.341E-02
   1 F= -.45947048E+03 E0= -.45947048E+03  d E =-.202836E-19
```

VASP's list of core levels for the supercell without the hole has it at -125.6028 eV. So the hole adds (-459.470) − (-422.902) + (-125.603) + 0.884 = -161.287 eV to the level's depth.

A hole in Cs1's 3d shell, on a 3×3×2 mesh. The settings with the hole are below, and then the last cycles without it and with it.

```
ENCUT = 450
LREAL = Auto
NBANDS = 104
ISMEAR = 0
SIGMA = 0.03
METAGGA = R2SCAN
ICORELEVEL = 2
CLNT = 4
CLN = 3
CLL = 2
CLZ = 1
NELECT = 192.0

       N       E                     dE             d eps       ncg     rms          rms(c)
DAV:   7    -0.424815038485E+03   -0.32408E-04   -0.46708E-04  1832   0.741E-02    0.182E-02
DAV:   8    -0.424815030220E+03    0.82652E-05   -0.46045E-05  1024   0.349E-02
   1 F= -.42481503E+03 E0= -.42481503E+03  d E =-.214874E-12
the core state eigenenergies are
  25-  1s -35915.7275  2s  -5655.8141  2p  -5079.4500  3s  -1181.6949  3p   -995.0458
       3d   -721.4115  4s   -222.0735  4p   -161.8032  4d    -73.5086

       N       E                     dE             d eps       ncg     rms          rms(c)
DAV:  20    -0.438192908042E+03   -0.89333E-04   -0.15913E-03  1944   0.129E-01    0.393E-01
DAV:  21    -0.438192890856E+03    0.17186E-04   -0.77798E-05  1216   0.300E-02
   1 F= -.43819289E+03 E0= -.43819289E+03  d E =-.745239E-21
```

VASP's list of core levels for the supercell without the hole has it at -721.4115 eV. So the hole adds (-438.193) − (-424.815) + (-721.412) + 0.884 = -733.905 eV to the level's depth.

A hole in Cs2's 3d shell, on a 3×3×2 mesh. The settings with the hole are below, and then the last cycles without it and with it.

```
ENCUT = 450
LREAL = Auto
NBANDS = 104
ISMEAR = 0
SIGMA = 0.03
METAGGA = R2SCAN
ICORELEVEL = 2
CLNT = 4
CLN = 3
CLL = 2
CLZ = 1
NELECT = 192.0

       N       E                     dE             d eps       ncg     rms          rms(c)
DAV:   7    -0.424817535288E+03   -0.40871E-04   -0.50828E-04  1968   0.800E-02    0.416E-02
DAV:   8    -0.424817536656E+03   -0.13679E-05   -0.69956E-05  1216   0.415E-02
   1 F= -.42481754E+03 E0= -.42481754E+03  d E =-.883507E-13
the core state eigenenergies are
  25-  1s -35915.3961  2s  -5655.4845  2p  -5079.1201  3s  -1181.3700  3p   -994.7209
       3d   -721.0860  4s   -221.7568  4p   -161.4873  4d    -73.1946

       N       E                     dE             d eps       ncg     rms          rms(c)
DAV:  33    -0.438582361304E+03    0.18216E-03   -0.70179E-04  1816   0.761E-02    0.309E-01
DAV:  34    -0.438582342739E+03    0.18565E-04   -0.17587E-04  1600   0.507E-02
   1 F= -.43858234E+03 E0= -.43858234E+03  d E =-.190723E-18
```

VASP's list of core levels for the supercell without the hole has it at -721.0860 eV. So the hole adds (-438.582) − (-424.818) + (-721.086) + 0.884 = -733.967 eV to the level's depth.

| Site | Depth (eV) | Hole taken from | What it adds (eV) | Sum (eV) |
| --- | --- | --- | --- | --- |
| O1 | 516.466 | O1 | -643.925 | -127.459 |
| O2 | 516.396 | O2 | -643.943 | -127.546 |
| O3 | 516.329 | O3 | -644.005 | -127.677 |
| Na1 | 1045.034 | Na1 | -1227.871 | -182.838 |
| P1 | 126.742 | P1 | -161.287 | -34.545 |
| Cs1 | 722.728 | Cs1 | -733.905 | -11.177 |
| Cs2 | 722.397 | Cs2 | -733.967 | -11.569 |

### Cs2NaVO4, a competing phase

Within 0.02 Å its space group is P21/m, and its cell of 16 atoms has these vectors in Å, which fix x, y and z: a₁ = (5.9949, 0.0000, 0.0053); a₂ = (0.0000, 6.1027, 0.0000); a₃ = (-0.4193, 0.0000, 8.2477). Each atom's number in VASP's tables for this cell (a supercell has its own), its site and its fractional coordinates are:

(This output is printed above, under “Field gradients at the nuclei of Cs15Na3Nb2V2AsPO24, polymorph F2”.)

(This table is printed above, under “NMR shieldings of Cs15Na3Nb2V2AsPO24, polymorph F2”.)

The ground state in r²SCAN, on a 4×4×3 mesh, where the highest filled level is at 1.6153 and the lowest empty one at 5.9978 eV. Its core levels, by atom, are:

```
       N       E                     dE             d eps       ncg     rms          rms(c)
DAV:  12    -0.232513109605E+03    0.27081E-05   -0.83935E-07  2616   0.213E-02
   1 F= -.23251311E+03 E0= -.23251311E+03  d E =-.192757E-33

the core state eigenenergies are
   1-  1s   -514.8270
   2-  1s   -514.8270
   3-  1s   -514.8270
   4-  1s   -514.8270
   5-  1s   -514.7615
   6-  1s   -514.8014
   7-  1s   -514.7615
   8-  1s   -514.8014
   9-  1s  -1043.0843  2s    -52.3095
  10-  1s  -1043.0843  2s    -52.3095
  11-  1s  -5403.1758  2s   -609.4432  2p   -510.5943
  12-  1s  -5403.1758  2s   -609.4432  2p   -510.5943
  13-  1s -35914.8537  2s  -5654.9393  2p  -5078.5753  3s  -1180.8206  3p   -994.1714
       3d   -720.5370  4s   -221.2002  4p   -160.9300  4d    -72.6354
  14-  1s -35914.8537  2s  -5654.9393  2p  -5078.5753  3s  -1180.8206  3p   -994.1714
       3d   -720.5370  4s   -221.2002  4p   -160.9300  4d    -72.6354
  15-  1s -35915.1931  2s  -5655.2778  2p  -5078.9140  3s  -1181.1558  3p   -994.5067
       3d   -720.8727  4s   -221.5296  4p   -161.2588  4d    -72.9630
  16-  1s -35915.1931  2s  -5655.2778  2p  -5078.9140  3s  -1181.1558  3p   -994.5067
       3d   -720.8727  4s   -221.5296  4p   -161.2588  4d    -72.9630
```

The ground state in LAK, on a 4×4×3 mesh, where the highest filled level is at 1.7117 and the lowest empty one at 6.2140 eV. Its core levels, by atom, are:

```
       N       E                     dE             d eps       ncg     rms          rms(c)
DAV:  14     0.555974027841E+02    0.11579E-06   -0.88536E-07  2536   0.204E-02
   1 F= 0.55597403E+02 E0= 0.55597403E+02  d E =-.146440E-11

the core state eigenenergies are
   1-  1s   -515.4132
   2-  1s   -515.4132
   3-  1s   -515.4132
   4-  1s   -515.4132
   5-  1s   -515.3378
   6-  1s   -515.3665
   7-  1s   -515.3378
   8-  1s   -515.3665
   9-  1s  -1044.6757  2s    -53.8624
  10-  1s  -1044.6757  2s    -53.8624
  11-  1s  -5411.9362  2s   -613.4893  2p   -515.0749
  12-  1s  -5411.9362  2s   -613.4893  2p   -515.0749
  13-  1s -35940.5177  2s  -5669.5390  2p  -5094.3915  3s  -1186.6675  3p  -1000.2331
       3d   -727.4358  4s   -224.2422  4p   -163.8556  4d    -75.0818
  14-  1s -35940.5177  2s  -5669.5390  2p  -5094.3915  3s  -1186.6675  3p  -1000.2331
       3d   -727.4358  4s   -224.2422  4p   -163.8556  4d    -75.0818
  15-  1s -35940.8585  2s  -5669.8783  2p  -5094.7311  3s  -1187.0026  3p  -1000.5681
       3d   -727.7713  4s   -224.5699  4p   -164.1828  4d    -75.4077
  16-  1s -35940.8585  2s  -5669.8783  2p  -5094.7311  3s  -1187.0026  3p  -1000.5681
       3d   -727.7713  4s   -224.5699  4p   -164.1828  4d    -75.4077
```

A level's depth is the highest filled level less its own energy:

| Site | Shell | Depth in r²SCAN (eV) | Depth in LAK (eV) |
| --- | --- | --- | --- |
| O1 | 1s | 516.442 | 517.125 |
| O2 | 1s | 516.377 | 517.049 |
| O3 | 1s | 516.417 | 517.078 |
| Na1 | 1s | 1044.700 | 1046.387 |
| V1 | 2p | 512.210 | 516.787 |
| Cs1 | 3d | 722.152 | 729.147 |
| Cs2 | 3d | 722.488 | 729.483 |

Its holes are made in a supercell of 32 atoms, in which a hole's images lie at least 8.6 Å away. The electron leaves the cell, whose charge a uniform background cancels.

The charge's images are screened by the electrons' permittivity, which r²SCAN gives, for independent particles and at zero frequency, as:

```
  frequency dependent      REAL DIELECTRIC FUNCTION (independent particle, no local field effects) density-density
     E(ev)        X           Y           Z          XY          YZ          ZX
  --------------------------------------------------------------------------------------------------------------
    0.000000    3.495662    3.450703    3.541055    0.000000    0.000000    0.002469
```

With it, Ewald's sum for a point charge in this supercell gives 0.700 eV, which the images have taken off the hole's energy and is added back.

A hole in O2's 1s shell, on a 2×2×2 mesh. The settings with the hole are below, and then the last cycles without it and with it.

```
ENCUT = 450
LREAL = Auto
NBANDS = 116
ISMEAR = 0
SIGMA = 0.03
METAGGA = R2SCAN
ICORELEVEL = 2
CLNT = 1
CLN = 1
CLL = 0
CLZ = 1
NELECT = 216.0

       N       E                     dE             d eps       ncg     rms          rms(c)
DAV:   7    -0.442542360661E+03   -0.14376E-04   -0.53477E-04  1776   0.117E-01    0.912E-02
DAV:   8    -0.442542388499E+03   -0.27837E-04   -0.22493E-04  1544   0.702E-02
   1 F= -.44254239E+03 E0= -.44254239E+03  d E =-.119547E-30
the core state eigenenergies are
   1-  1s   -516.2948

       N       E                     dE             d eps       ncg     rms          rms(c)
DAV:  15    -0.572089647927E+03   -0.48544E-04   -0.41753E-04  1356   0.686E-02    0.616E-02
DAV:  16    -0.572089654538E+03   -0.66118E-05   -0.12681E-04  1216   0.460E-02
   1 F= -.57208965E+03 E0= -.57208965E+03  d E =-.668652E-23
```

VASP's list of core levels for the supercell without the hole has it at -516.2948 eV. So the hole adds (-572.090) − (-442.542) + (-516.295) + 0.700 = -645.142 eV to the level's depth.

A hole in O3's 1s shell, on a 2×2×2 mesh. The settings with the hole are below, and then the last cycles without it and with it.

```
ENCUT = 450
LREAL = Auto
NBANDS = 116
ISMEAR = 0
SIGMA = 0.03
METAGGA = R2SCAN
ICORELEVEL = 2
CLNT = 1
CLN = 1
CLL = 0
CLZ = 1
NELECT = 216.0

       N       E                     dE             d eps       ncg     rms          rms(c)
DAV:   7    -0.442544012159E+03   -0.42286E-04   -0.56094E-04  1772   0.119E-01    0.969E-02
DAV:   8    -0.442544020389E+03   -0.82302E-05   -0.20233E-04  1320   0.672E-02
   1 F= -.44254402E+03 E0= -.44254402E+03  d E =-.165940E-30
the core state eigenenergies are
   1-  1s   -516.3389

       N       E                     dE             d eps       ncg     rms          rms(c)
DAV:  16    -0.572129501722E+03    0.51625E-05   -0.32759E-04  1624   0.719E-02    0.348E-02
DAV:  17    -0.572129497358E+03    0.43645E-05   -0.48303E-05   964   0.376E-02
   1 F= -.57212950E+03 E0= -.57212950E+03  d E =-.644108E-23
```

VASP's list of core levels for the supercell without the hole has it at -516.3389 eV. So the hole adds (-572.129) − (-442.544) + (-516.339) + 0.700 = -645.224 eV to the level's depth.

A hole in Na1's 1s shell, on a 2×2×2 mesh. The settings with the hole are below, and then the last cycles without it and with it.

```
ENCUT = 450
LREAL = Auto
NBANDS = 119
ISMEAR = 0
SIGMA = 0.03
NELECT = 222.0
METAGGA = R2SCAN
ICORELEVEL = 2
CLNT = 2
CLN = 1
CLL = 0
CLZ = 1

       N       E                     dE             d eps       ncg     rms          rms(c)
DAV:   7    -0.442463574142E+03    0.57828E-04   -0.63220E-04  1888   0.110E-01    0.555E-02
DAV:   8    -0.442463582644E+03   -0.85018E-05   -0.22279E-04  1488   0.585E-02
   1 F= -.44246358E+03 E0= -.44246358E+03  d E =-.154939E-30
the core state eigenenergies are
  17-  1s  -1044.5123  2s    -53.7350

       N       E                     dE             d eps       ncg     rms          rms(c)
DAV:  18    -0.626886524367E+03   -0.63562E-04   -0.13878E-05  1056   0.132E-02    0.389E-03
DAV:  19    -0.626886505456E+03    0.18911E-04   -0.31714E-06   920   0.744E-03
   1 F= -.62688651E+03 E0= -.62688651E+03  d E =-.123820E-41
```

VASP's list of core levels for the supercell without the hole has it at -1044.5123 eV. So the hole adds (-626.887) − (-442.464) + (-1044.512) + 0.700 = -1228.235 eV to the level's depth.

A hole in V1's 2p shell, on a 2×2×2 mesh. The settings with the hole are below, and then the last cycles without it and with it.

```
ENCUT = 450
LREAL = Auto
NBANDS = 117
ISMEAR = 0
SIGMA = 0.03
NELECT = 218.0
METAGGA = R2SCAN
ICORELEVEL = 2
CLNT = 3
CLN = 2
CLL = 1
CLZ = 1

       N       E                     dE             d eps       ncg     rms          rms(c)
DAV:   7    -0.444796780932E+03   -0.23391E-04   -0.69853E-04  2124   0.133E-01    0.610E-02
DAV:   8    -0.444796784476E+03   -0.35436E-05   -0.22059E-04  1504   0.783E-02
   1 F= -.44479678E+03 E0= -.44479678E+03  d E =-.384427E-47
the core state eigenenergies are
  21-  1s  -5404.4720  2s   -610.7579  2p   -511.9063

       N       E                     dE             d eps       ncg     rms          rms(c)
DAV:  21    -0.732681616107E+03    0.68914E-04   -0.19307E-04  1638   0.147E-01    0.293E-02
DAV:  22    -0.732681608302E+03    0.78046E-05   -0.15166E-04  1281   0.597E-02
   1 F= -.73268161E+03 E0= -.73268161E+03  d E =-.201987E-25
```

VASP's list of core levels for the supercell without the hole has it at -511.9063 eV. So the hole adds (-732.682) − (-444.797) + (-511.906) + 0.700 = -799.091 eV to the level's depth.

A hole in Cs1's 3d shell, on a 2×2×2 mesh. The settings with the hole are below, and then the last cycles without it and with it.

```
ENCUT = 450
LREAL = Auto
NBANDS = 116
ISMEAR = 0
SIGMA = 0.03
METAGGA = R2SCAN
ICORELEVEL = 2
CLNT = 4
CLN = 3
CLL = 2
CLZ = 1
NELECT = 216.0

       N       E                     dE             d eps       ncg     rms          rms(c)
DAV:   8    -0.444240850617E+03   -0.52493E-04   -0.24836E-04  1512   0.645E-02    0.841E-02
DAV:   9    -0.444240833198E+03    0.17420E-04   -0.66724E-05  1044   0.431E-02
   1 F= -.44424083E+03 E0= -.44424083E+03  d E =-.193787E-30
the core state eigenenergies are
  25-  1s -35916.1700  2s  -5656.2554  2p  -5079.8914  3s  -1182.1365  3p   -995.4873
       3d   -721.8530  4s   -222.5158  4p   -162.2455  4d    -73.9508

       N       E                     dE             d eps       ncg     rms          rms(c)
DAV:  23    -0.457256374695E+03    0.12294E-04   -0.32537E-04  1600   0.627E-02    0.786E-02
DAV:  24    -0.457256379425E+03   -0.47299E-05   -0.42574E-05  1012   0.269E-02
   1 F= -.45725638E+03 E0= -.45725638E+03  d E =-.233689E-36
```

VASP's list of core levels for the supercell without the hole has it at -721.8530 eV. So the hole adds (-457.256) − (-444.241) + (-721.853) + 0.700 = -734.168 eV to the level's depth.

A hole in Cs2's 3d shell, on a 2×2×2 mesh. The settings with the hole are below, and then the last cycles without it and with it.

```
ENCUT = 450
LREAL = Auto
NBANDS = 116
ISMEAR = 0
SIGMA = 0.03
METAGGA = R2SCAN
ICORELEVEL = 2
CLNT = 4
CLN = 3
CLL = 2
CLZ = 1
NELECT = 216.0

       N       E                     dE             d eps       ncg     rms          rms(c)
DAV:   8    -0.444237574806E+03   -0.50982E-04   -0.28336E-04  1448   0.699E-02    0.837E-02
DAV:   9    -0.444237561010E+03    0.13796E-04   -0.63781E-05   996   0.443E-02
   1 F= -.44423756E+03 E0= -.44423756E+03  d E =-.240554E-30
the core state eigenenergies are
  25-  1s -35916.5053  2s  -5656.5897  2p  -5080.2259  3s  -1182.4671  3p   -995.8180
       3d   -722.1841  4s   -222.8401  4p   -162.5692  4d    -74.2732

       N       E                     dE             d eps       ncg     rms          rms(c)
DAV:  22    -0.456875164681E+03    0.52404E-04   -0.25363E-04  1504   0.477E-02    0.288E-02
DAV:  23    -0.456875169188E+03   -0.45062E-05   -0.48870E-05  1024   0.241E-02
   1 F= -.45687517E+03 E0= -.45687517E+03  d E =-.815801E-23
```

VASP's list of core levels for the supercell without the hole has it at -722.1841 eV. So the hole adds (-456.875) − (-444.238) + (-722.184) + 0.700 = -734.121 eV to the level's depth.

| Site | Depth (eV) | Hole taken from | What it adds (eV) | Sum (eV) |
| --- | --- | --- | --- | --- |
| O1 | 516.442 | O3 | -645.224 | -128.782 |
| O2 | 516.377 | O2 | -645.142 | -128.765 |
| O3 | 516.417 | O3 | -645.224 | -128.807 |
| Na1 | 1044.700 | Na1 | -1228.235 | -183.535 |
| V1 | 512.210 | V1 | -799.091 | -286.881 |
| Cs1 | 722.152 | Cs1 | -734.168 | -12.016 |
| Cs2 | 722.488 | Cs2 | -734.121 | -11.633 |

### Shifts

The mean of O's sums in Cs3NbO4, weighted by atoms, is -128.910 eV. So O1's line lies at -127.801 − (-128.910) = +1.11 eV from it. The column without the hole is the same difference of the depths alone, and the error bar is how much that changes in LAK.

| Element | Reference | Mean of its sums (eV) |
| --- | --- | --- |
| O | Cs3NbO4 | -128.910 |
| Na | Cs2NaAsO4 | -183.304 |
| P | Cs2NaPO4 | -34.545 |
| V | Cs3VO4 | -286.905 |
| As | Cs2NaAsO4 | -27.165 |
| Nb | Cs3NbO4 | -202.299 |
| Cs | Cs3NbO4 | -11.597 |

| Line | Phase | Site | Atoms | Reference | Shift (eV) | That shell's level, without the hole (eV) | Own hole |
| --- | --- | --- | --- | --- | --- | --- | --- |
| O 1s | F2-5 | O1 | 1 | Cs3NbO4 | +1.11 ± 0.01 | +0.14 | yes |
| O 1s | F2-5 | O2 | 1 | Cs3NbO4 | +0.52 ± 0.02 | +0.46 | no |
| O 1s | F2-5 | O3 | 1 | Cs3NbO4 | +0.53 ± 0.01 | +0.60 | no |
| O 1s | F2-5 | O4 | 1 | Cs3NbO4 | +1.15 ± 0.03 | +0.17 | no |
| O 1s | F2-5 | O5 | 1 | Cs3NbO4 | +0.50 ± 0.01 | +0.43 | yes |
| O 1s | F2-5 | O6 | 1 | Cs3NbO4 | +0.49 ± 0.02 | +0.56 | no |
| O 1s | F2-5 | O7 | 1 | Cs3NbO4 | +0.51 ± 0.01 | +0.47 | no |
| O 1s | F2-5 | O8 | 1 | Cs3NbO4 | +0.48 ± 0.03 | +0.54 | no |
| O 1s | F2-5 | O9 | 1 | Cs3NbO4 | +1.23 ± 0.03 | +0.24 | yes |
| O 1s | F2-5 | O10 | 1 | Cs3NbO4 | +0.54 ± 0.02 | +0.47 | no |
| O 1s | F2-5 | O11 | 1 | Cs3NbO4 | +0.52 ± 0.01 | +0.58 | no |
| O 1s | F2-5 | O12 | 1 | Cs3NbO4 | +1.13 ± 0.02 | +0.16 | no |
| O 1s | F2-5 | O13 | 1 | Cs3NbO4 | +0.51 ± 0.02 | +0.44 | no |
| O 1s | F2-5 | O14 | 1 | Cs3NbO4 | +1.10 ± 0.01 | +0.64 | yes |
| O 1s | F2-5 | O15 | 1 | Cs3NbO4 | +0.47 ± 0.03 | +0.53 | no |
| O 1s | F2-5 | O16 | 1 | Cs3NbO4 | +0.44 ± 0.02 | +0.40 | no |
| O 1s | F2-5 | O17 | 1 | Cs3NbO4 | +1.11 ± 0.02 | +0.58 | no |
| O 1s | F2-5 | O18 | 1 | Cs3NbO4 | +0.51 ± 0.01 | +0.57 | no |
| O 1s | F2-5 | O19 | 1 | Cs3NbO4 | +1.08 ± 0.02 | +0.55 | yes |
| O 1s | F2-5 | O20 | 1 | Cs3NbO4 | +0.49 ± 0.02 | +0.56 | no |
| O 1s | F2-5 | O21 | 1 | Cs3NbO4 | +0.44 ± 0.03 | +0.40 | no |
| O 1s | F2-5 | O22 | 1 | Cs3NbO4 | +1.22 ± 0.01 | +0.70 | yes |
| O 1s | F2-5 | O23 | 1 | Cs3NbO4 | +0.54 ± 0.01 | +0.61 | yes |
| O 1s | F2-5 | O24 | 1 | Cs3NbO4 | +0.41 ± 0.02 | +0.37 | yes |
| O 1s | F2-16 | O1 | 1 | Cs3NbO4 | +1.11 ± 0.01 | +0.14 | yes |
| O 1s | F2-16 | O2 | 1 | Cs3NbO4 | +0.51 ± 0.02 | +0.46 | no |
| O 1s | F2-16 | O3 | 1 | Cs3NbO4 | +1.15 ± <0.01 | +0.65 | no |
| O 1s | F2-16 | O4 | 1 | Cs3NbO4 | +1.15 ± 0.03 | +0.18 | no |
| O 1s | F2-16 | O5 | 1 | Cs3NbO4 | +0.50 ± 0.01 | +0.43 | yes |
| O 1s | F2-16 | O6 | 1 | Cs3NbO4 | +1.06 ± 0.01 | +0.56 | yes |
| O 1s | F2-16 | O7 | 1 | Cs3NbO4 | +0.53 ± 0.01 | +0.47 | yes |
| O 1s | F2-16 | O8 | 1 | Cs3NbO4 | +0.49 ± 0.03 | +0.55 | no |
| O 1s | F2-16 | O9 | 1 | Cs3NbO4 | +1.22 ± 0.03 | +0.24 | yes |
| O 1s | F2-16 | O10 | 1 | Cs3NbO4 | +0.53 ± 0.02 | +0.47 | no |
| O 1s | F2-16 | O11 | 1 | Cs3NbO4 | +0.53 ± 0.01 | +0.59 | no |
| O 1s | F2-16 | O12 | 1 | Cs3NbO4 | +1.13 ± 0.02 | +0.16 | no |
| O 1s | F2-16 | O13 | 1 | Cs3NbO4 | +0.50 ± 0.02 | +0.43 | no |
| O 1s | F2-16 | O14 | 1 | Cs3NbO4 | +0.53 ± 0.02 | +0.59 | no |
| O 1s | F2-16 | O15 | 1 | Cs3NbO4 | +0.48 ± 0.03 | +0.54 | yes |
| O 1s | F2-16 | O16 | 1 | Cs3NbO4 | +0.40 ± 0.02 | +0.39 | no |
| O 1s | F2-16 | O17 | 1 | Cs3NbO4 | +0.49 ± 0.03 | +0.55 | no |
| O 1s | F2-16 | O18 | 1 | Cs3NbO4 | +0.52 ± 0.01 | +0.58 | no |
| O 1s | F2-16 | O19 | 1 | Cs3NbO4 | +0.49 ± 0.03 | +0.55 | no |
| O 1s | F2-16 | O20 | 1 | Cs3NbO4 | +1.11 ± 0.01 | +0.61 | no |
| O 1s | F2-16 | O21 | 1 | Cs3NbO4 | +0.40 ± 0.03 | +0.39 | yes |
| O 1s | F2-16 | O22 | 1 | Cs3NbO4 | +0.50 ± 0.01 | +0.56 | no |
| O 1s | F2-16 | O23 | 1 | Cs3NbO4 | +1.15 ± <0.01 | +0.65 | yes |
| O 1s | F2-16 | O24 | 1 | Cs3NbO4 | +0.42 ± 0.02 | +0.36 | no |
| O 1s | Cs3NbO4 | O1 | 8 | Cs3NbO4 | -0.02 ± 0.01 | -0.02 | no |
| O 1s | Cs3NbO4 | O2 | 4 | Cs3NbO4 | +0.00 ± 0.02 | +0.00 | yes |
| O 1s | Cs3NbO4 | O3 | 4 | Cs3NbO4 | +0.03 ± <0.01 | +0.03 | no |
| O 1s | Cs2NaAsO4 | O1 | 4 | Cs3NbO4 | +0.93 ± 0.01 | +0.29 | yes |
| O 1s | Cs2NaAsO4 | O2 | 2 | Cs3NbO4 | +0.90 ± 0.02 | +0.28 | yes |
| O 1s | Cs2NaAsO4 | O3 | 2 | Cs3NbO4 | +0.80 ± 0.03 | +0.24 | yes |
| O 1s | Cs3VO4 | O1 | 8 | Cs3NbO4 | +0.19 ± 0.01 | +0.33 | no |
| O 1s | Cs3VO4 | O2 | 4 | Cs3NbO4 | +0.16 ± 0.04 | +0.28 | yes |
| O 1s | Cs3VO4 | O3 | 4 | Cs3NbO4 | +0.19 ± 0.02 | +0.33 | yes |
| O 1s | Cs2NaPO4 | O1 | 4 | Cs3NbO4 | +1.45 ± 0.04 | +0.29 | yes |
| O 1s | Cs2NaPO4 | O2 | 2 | Cs3NbO4 | +1.36 ± 0.02 | +0.22 | yes |
| O 1s | Cs2NaPO4 | O3 | 2 | Cs3NbO4 | +1.23 ± <0.01 | +0.15 | yes |
| O 1s | Cs2NaVO4 | O1 | 4 | Cs3NbO4 | +0.13 ± 0.01 | +0.26 | no |
| O 1s | Cs2NaVO4 | O2 | 2 | Cs3NbO4 | +0.15 ± 0.02 | +0.20 | yes |
| O 1s | Cs2NaVO4 | O3 | 2 | Cs3NbO4 | +0.10 ± 0.03 | +0.24 | yes |
| Na 1s | F2-5 | Na1 | 1 | Cs2NaAsO4 | +0.40 ± 0.01 | +0.53 | yes |
| Na 1s | F2-5 | Na2 | 1 | Cs2NaAsO4 | +0.13 ± 0.01 | +0.31 | yes |
| Na 1s | F2-5 | Na3 | 1 | Cs2NaAsO4 | +0.45 ± 0.01 | +0.54 | yes |
| Na 1s | F2-16 | Na1 | 1 | Cs2NaAsO4 | +0.40 ± 0.01 | +0.50 | no |
| Na 1s | F2-16 | Na2 | 1 | Cs2NaAsO4 | +0.28 ± 0.01 | +0.42 | yes |
| Na 1s | F2-16 | Na3 | 1 | Cs2NaAsO4 | +0.39 ± 0.01 | +0.49 | yes |
| Na 1s | Cs2NaPO4 | Na1 | 2 | Cs2NaAsO4 | +0.47 ± 0.02 | +0.34 | yes |
| Na 1s | Cs2NaVO4 | Na1 | 2 | Cs2NaAsO4 | -0.23 ± 0.01 | +0.00 | yes |
| P 2p | F2-5 | P1 | 1 | Cs2NaPO4 | -0.22 ± <0.01 | -0.08 | yes |
| P 2p | F2-16 | P1 | 1 | Cs2NaPO4 | -0.21 ± <0.01 | -0.08 | yes |
| V 2p | F2-5 | V1 | 1 | Cs3VO4 | +0.36 ± 0.01 | +0.28 | yes |
| V 2p | F2-5 | V2 | 1 | Cs3VO4 | +0.37 ± <0.01 | +0.30 | yes |
| V 2p | F2-16 | V1 | 1 | Cs3VO4 | +0.34 ± 0.01 | +0.26 | no |
| V 2p | F2-16 | V2 | 1 | Cs3VO4 | +0.37 ± 0.01 | +0.29 | yes |
| V 2p | Cs2NaVO4 | V1 | 2 | Cs3VO4 | +0.02 ± <0.01 | -0.03 | yes |
| As 3d | F2-5 | As1 | 1 | Cs2NaAsO4 | +0.24 ± 0.01 | +0.31 | yes |
| As 3d | F2-16 | As1 | 1 | Cs2NaAsO4 | +0.29 ± 0.02 | +0.34 | yes |
| Nb 3d | F2-5 | Nb1 | 1 | Cs3NbO4 | +0.55 ± 0.02 | +0.51 | yes |
| Nb 3d | F2-5 | Nb2 | 1 | Cs3NbO4 | +0.44 ± 0.02 | +0.42 | yes |
| Nb 3d | F2-16 | Nb1 | 1 | Cs3NbO4 | +0.55 ± 0.02 | +0.50 | yes |
| Nb 3d | F2-16 | Nb2 | 1 | Cs3NbO4 | +0.44 ± 0.02 | +0.41 | yes |
| Cs 3d | F2-5 | Cs1 | 1 | Cs3NbO4 | +0.44 ± 0.01 | +0.41 | no |
| Cs 3d | F2-5 | Cs2 | 1 | Cs3NbO4 | +0.02 ± 0.02 | -0.01 | yes |
| Cs 3d | F2-5 | Cs3 | 1 | Cs3NbO4 | -0.17 ± 0.03 | -0.17 | no |
| Cs 3d | F2-5 | Cs4 | 1 | Cs3NbO4 | +0.47 ± 0.01 | +0.41 | no |
| Cs 3d | F2-5 | Cs5 | 1 | Cs3NbO4 | -0.07 ± 0.01 | -0.10 | no |
| Cs 3d | F2-5 | Cs6 | 1 | Cs3NbO4 | +0.57 ± 0.02 | +0.54 | yes |
| Cs 3d | F2-5 | Cs7 | 1 | Cs3NbO4 | +0.62 ± 0.01 | +0.57 | yes |
| Cs 3d | F2-5 | Cs8 | 1 | Cs3NbO4 | +0.54 ± <0.01 | +0.52 | no |
| Cs 3d | F2-5 | Cs9 | 1 | Cs3NbO4 | +0.00 ± 0.03 | +0.00 | yes |
| Cs 3d | F2-5 | Cs10 | 1 | Cs3NbO4 | -0.23 ± 0.02 | -0.24 | yes |
| Cs 3d | F2-5 | Cs11 | 1 | Cs3NbO4 | +0.41 ± 0.01 | +0.36 | yes |
| Cs 3d | F2-5 | Cs12 | 1 | Cs3NbO4 | +0.72 ± 0.01 | +0.63 | yes |
| Cs 3d | F2-5 | Cs13 | 1 | Cs3NbO4 | +0.54 ± 0.02 | +0.51 | no |
| Cs 3d | F2-5 | Cs14 | 1 | Cs3NbO4 | +0.44 ± 0.02 | +0.41 | no |
| Cs 3d | F2-5 | Cs15 | 1 | Cs3NbO4 | +0.63 ± 0.02 | +0.60 | yes |
| Cs 3d | F2-16 | Cs1 | 1 | Cs3NbO4 | +0.45 ± 0.01 | +0.41 | no |
| Cs 3d | F2-16 | Cs2 | 1 | Cs3NbO4 | +0.05 ± 0.02 | +0.02 | yes |
| Cs 3d | F2-16 | Cs3 | 1 | Cs3NbO4 | -0.16 ± 0.03 | -0.15 | yes |
| Cs 3d | F2-16 | Cs4 | 1 | Cs3NbO4 | +0.44 ± 0.02 | +0.41 | yes |
| Cs 3d | F2-16 | Cs5 | 1 | Cs3NbO4 | -0.05 ± 0.02 | -0.08 | no |
| Cs 3d | F2-16 | Cs6 | 1 | Cs3NbO4 | +0.62 ± 0.02 | +0.57 | yes |
| Cs 3d | F2-16 | Cs7 | 1 | Cs3NbO4 | +0.63 ± 0.01 | +0.54 | no |
| Cs 3d | F2-16 | Cs8 | 1 | Cs3NbO4 | +0.62 ± <0.01 | +0.53 | yes |
| Cs 3d | F2-16 | Cs9 | 1 | Cs3NbO4 | +0.01 ± 0.02 | -0.01 | no |
| Cs 3d | F2-16 | Cs10 | 1 | Cs3NbO4 | -0.23 ± 0.02 | -0.25 | yes |
| Cs 3d | F2-16 | Cs11 | 1 | Cs3NbO4 | +0.40 ± 0.01 | +0.36 | no |
| Cs 3d | F2-16 | Cs12 | 1 | Cs3NbO4 | +0.71 ± 0.01 | +0.61 | yes |
| Cs 3d | F2-16 | Cs13 | 1 | Cs3NbO4 | +0.53 ± 0.02 | +0.49 | no |
| Cs 3d | F2-16 | Cs14 | 1 | Cs3NbO4 | +0.41 ± 0.02 | +0.37 | no |
| Cs 3d | F2-16 | Cs15 | 1 | Cs3NbO4 | +0.66 ± 0.02 | +0.62 | yes |
| Cs 3d | Cs3NbO4 | Cs1 | 4 | Cs3NbO4 | +0.28 ± <0.01 | +0.26 | yes |
| Cs 3d | Cs3NbO4 | Cs2 | 8 | Cs3NbO4 | -0.14 ± <0.01 | -0.13 | yes |
| Cs 3d | Cs2NaAsO4 | Cs1 | 2 | Cs3NbO4 | +0.11 ± 0.02 | -0.03 | yes |
| Cs 3d | Cs2NaAsO4 | Cs2 | 2 | Cs3NbO4 | -0.30 ± 0.02 | -0.38 | yes |
| Cs 3d | Cs3VO4 | Cs1 | 4 | Cs3NbO4 | +0.46 ± 0.01 | +0.49 | yes |
| Cs 3d | Cs3VO4 | Cs2 | 8 | Cs3NbO4 | -0.09 ± 0.01 | -0.04 | yes |
| Cs 3d | Cs2NaPO4 | Cs1 | 2 | Cs3NbO4 | +0.42 ± 0.02 | +0.23 | yes |
| Cs 3d | Cs2NaPO4 | Cs2 | 2 | Cs3NbO4 | +0.03 ± 0.03 | -0.10 | yes |
| Cs 3d | Cs2NaVO4 | Cs1 | 2 | Cs3NbO4 | -0.42 ± 0.02 | -0.35 | yes |
| Cs 3d | Cs2NaVO4 | Cs2 | 2 | Cs3NbO4 | -0.04 ± 0.02 | -0.01 | yes |

The spacing of two elements' lines needs no valence top, and no correction for images while both holes stay compact, so its change from a competing phase is the surer mark. Its error bar is how much the same change, taken from the depths alone, differs in LAK.

| Lines | Phase | Competing phase | Difference of the mean sums (eV) | The same in the competing phase (eV) | Change (eV) |
| --- | --- | --- | --- | --- | --- |
| Na 1s − O 1s | F2-5 | Cs2NaAsO4 | -54.774 | -55.283 | +0.51 ± <0.01 |
| Na 1s − O 1s | F2-5 | Cs2NaPO4 | -54.774 | -55.302 | +0.53 ± 0.02 |
| Na 1s − O 1s | F2-5 | Cs2NaVO4 | -54.774 | -54.751 | -0.02 ± 0.01 |
| Na 1s − O 1s | F2-16 | Cs2NaAsO4 | -54.741 | -55.283 | +0.54 ± <0.01 |
| Na 1s − O 1s | F2-16 | Cs2NaPO4 | -54.741 | -55.302 | +0.56 ± 0.02 |
| Na 1s − O 1s | F2-16 | Cs2NaVO4 | -54.741 | -54.751 | +0.01 ± 0.01 |
| P 2p − O 1s | F2-5 | Cs2NaPO4 | 93.440 | 92.990 | +0.45 ± 0.03 |
| P 2p − O 1s | F2-16 | Cs2NaPO4 | 93.449 | 92.990 | +0.46 ± 0.03 |
| V 2p − O 1s | F2-5 | Cs3VO4 | -158.338 | -158.179 | -0.16 ± 0.01 |
| V 2p − O 1s | F2-5 | Cs2NaVO4 | -158.338 | -158.097 | -0.24 ± 0.01 |
| V 2p − O 1s | F2-16 | Cs3VO4 | -158.347 | -158.179 | -0.17 ± 0.02 |
| V 2p − O 1s | F2-16 | Cs2NaVO4 | -158.347 | -158.097 | -0.25 ± 0.01 |
| As 3d − O 1s | F2-5 | Cs2NaAsO4 | 101.281 | 100.856 | +0.42 ± <0.01 |
| As 3d − O 1s | F2-16 | Cs2NaAsO4 | 101.327 | 100.856 | +0.47 ± 0.01 |
| Nb 3d − O 1s | F2-5 | Cs3NbO4 | -73.602 | -73.389 | -0.21 ± 0.01 |
| Nb 3d − O 1s | F2-16 | Cs3NbO4 | -73.599 | -73.389 | -0.21 ± 0.01 |
| Cs 3d − O 1s | F2-5 | Cs3NbO4 | 116.933 | 117.313 | -0.38 ± 0.01 |
| Cs 3d − O 1s | F2-5 | Cs2NaAsO4 | 116.933 | 116.332 | +0.60 ± <0.01 |
| Cs 3d − O 1s | F2-5 | Cs3VO4 | 116.933 | 117.221 | -0.29 ± 0.02 |
| Cs 3d − O 1s | F2-5 | Cs2NaPO4 | 116.933 | 116.162 | +0.77 ± 0.04 |
| Cs 3d − O 1s | F2-5 | Cs2NaVO4 | 116.933 | 116.959 | -0.03 ± 0.01 |
| Cs 3d − O 1s | F2-16 | Cs3NbO4 | 116.949 | 117.313 | -0.36 ± 0.01 |
| Cs 3d − O 1s | F2-16 | Cs2NaAsO4 | 116.949 | 116.332 | +0.62 ± <0.01 |
| Cs 3d − O 1s | F2-16 | Cs3VO4 | 116.949 | 117.221 | -0.27 ± 0.02 |
| Cs 3d − O 1s | F2-16 | Cs2NaPO4 | 116.949 | 116.162 | +0.79 ± 0.04 |
| Cs 3d − O 1s | F2-16 | Cs2NaVO4 | 116.949 | 116.959 | -0.01 ± 0.01 |
| P 2p − Na 1s | F2-5 | Cs2NaPO4 | 148.214 | 148.292 | -0.08 ± 0.01 |
| P 2p − Na 1s | F2-16 | Cs2NaPO4 | 148.190 | 148.292 | -0.10 ± 0.01 |
| V 2p − Na 1s | F2-5 | Cs2NaVO4 | -103.563 | -103.346 | -0.22 ± <0.01 |
| V 2p − Na 1s | F2-16 | Cs2NaVO4 | -103.606 | -103.346 | -0.26 ± 0.01 |
| As 3d − Na 1s | F2-5 | Cs2NaAsO4 | 156.055 | 156.139 | -0.08 ± 0.01 |
| As 3d − Na 1s | F2-16 | Cs2NaAsO4 | 156.068 | 156.139 | -0.07 ± <0.01 |
| Cs 3d − Na 1s | F2-5 | Cs2NaAsO4 | 171.707 | 171.615 | +0.09 ± 0.01 |
| Cs 3d − Na 1s | F2-5 | Cs2NaPO4 | 171.707 | 171.464 | +0.24 ± 0.02 |
| Cs 3d − Na 1s | F2-5 | Cs2NaVO4 | 171.707 | 171.711 | +0.00 ± <0.01 |
| Cs 3d − Na 1s | F2-16 | Cs2NaAsO4 | 171.690 | 171.615 | +0.07 ± 0.01 |
| Cs 3d − Na 1s | F2-16 | Cs2NaPO4 | 171.690 | 171.464 | +0.23 ± 0.02 |
| Cs 3d − Na 1s | F2-16 | Cs2NaVO4 | 171.690 | 171.711 | -0.02 ± <0.01 |
| Cs 3d − P 2p | F2-5 | Cs2NaPO4 | 23.493 | 23.172 | +0.32 ± 0.01 |
| Cs 3d − P 2p | F2-16 | Cs2NaPO4 | 23.500 | 23.172 | +0.33 ± 0.01 |
| Cs 3d − V 2p | F2-5 | Cs3VO4 | 275.271 | 275.400 | -0.13 ± <0.01 |
| Cs 3d − V 2p | F2-5 | Cs2NaVO4 | 275.271 | 275.057 | +0.21 ± <0.01 |
| Cs 3d − V 2p | F2-16 | Cs3VO4 | 275.296 | 275.400 | -0.10 ± <0.01 |
| Cs 3d − V 2p | F2-16 | Cs2NaVO4 | 275.296 | 275.057 | +0.24 ± <0.01 |
| Cs 3d − As 3d | F2-5 | Cs2NaAsO4 | 15.652 | 15.477 | +0.18 ± <0.01 |
| Cs 3d − As 3d | F2-16 | Cs2NaAsO4 | 15.622 | 15.477 | +0.15 ± 0.01 |
| Cs 3d − Nb 3d | F2-5 | Cs3NbO4 | 190.536 | 190.702 | -0.17 ± 0.01 |
| Cs 3d − Nb 3d | F2-16 | Cs3NbO4 | 190.548 | 190.702 | -0.15 ± 0.01 |

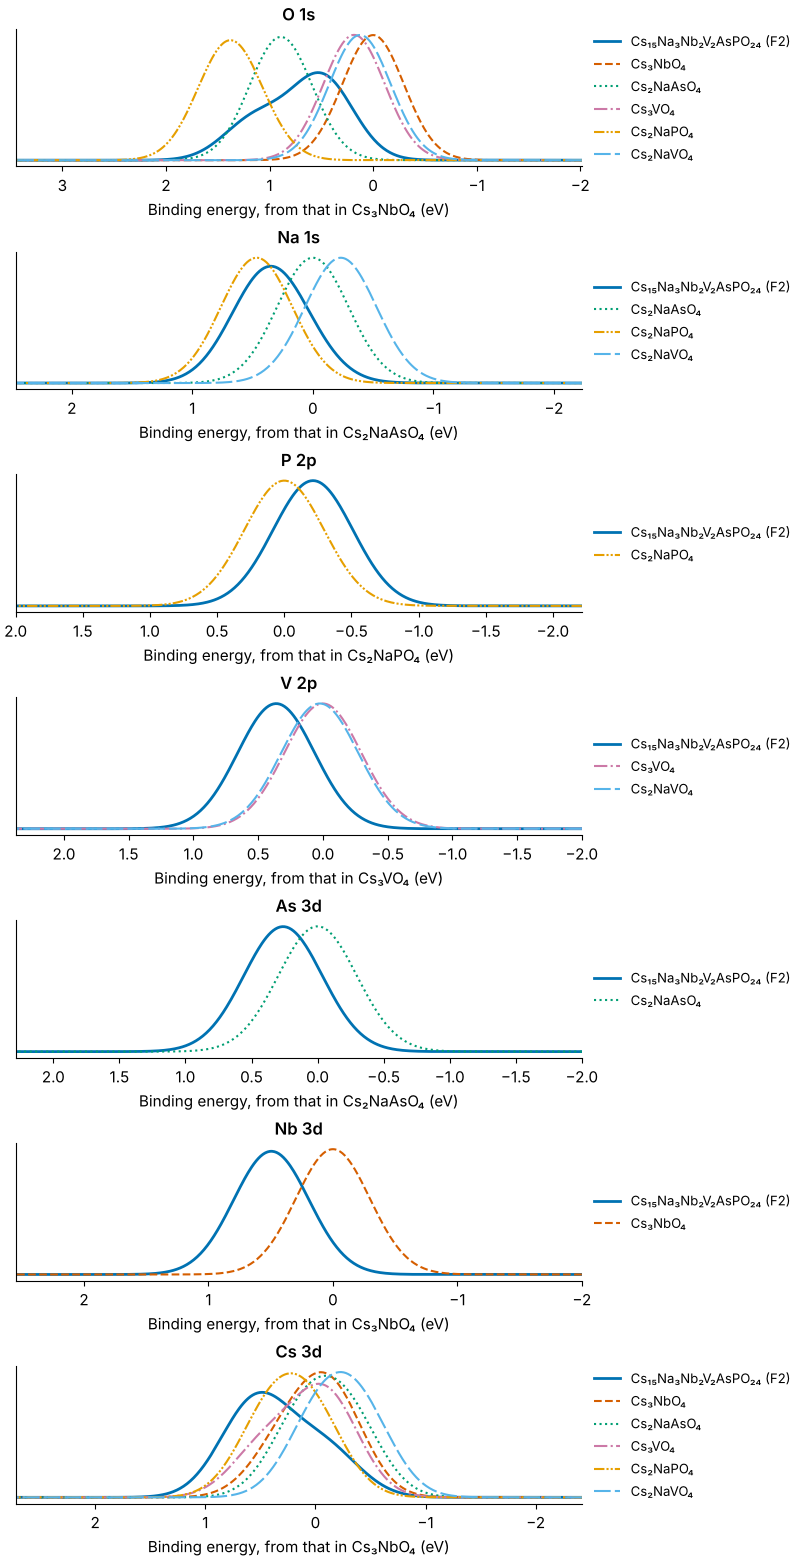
The core-level photoemission lines of Cs15Na3Nb2V2AsPO24 (F2) and of its competing phases, with a core hole, in r²SCAN. Each crystal's energies are counted from its own valence top, or Fermi level if it has no gap, so unless both are metals, an offset between two crystals' lines includes the difference between those zeros. Each panel's zero is the mean line of the phase that its axis names. Lines are drawn 0.7 eV wide, without spin–orbit partners or satellites.

### Wall times

Each is the whole time from the start to the converged result. Like runs can differ several times over from one machine to another.

```
VASP, r²SCAN, core levels, Cs15Na3Nb2V2AsPO24 (F2-5), 48 atoms, 500 eV, 3×3×2 k-points: 38.1 min on 16 virtual CPU cores (AMD EPYC)
VASP, LAK, core levels, Cs15Na3Nb2V2AsPO24 (F2-5), 48 atoms, 500 eV, 3×3×2 k-points: 27.9 min on 16 virtual CPU cores (Intel(R) Xeon(R) Processor)
VASP, r²SCAN, permittivity, Cs15Na3Nb2V2AsPO24 (F2-5), 48 atoms, 450 eV, 3×3×2 k-points: 34.6 min on 16 virtual CPU cores (AMD EPYC)
VASP, r²SCAN, ground state, a hole in O1's 1s and its K edge, Cs15Na3Nb2V2AsPO24 (F2-5), 96 atoms, 450 eV, 2×2×2 k-points, then 1472 bands on 2×2×2: 73.0 min on 16 virtual CPU cores (Intel(R) Xeon(R) Processor)
VASP, r²SCAN, ground state, a hole in O5's 1s and its K edge, Cs15Na3Nb2V2AsPO24 (F2-5), 96 atoms, 450 eV, 2×2×2 k-points, then 1472 bands on 2×2×2: 73.7 min on 16 virtual CPU cores (Intel(R) Xeon(R) Processor)
VASP, r²SCAN, ground state, a hole in O9's 1s and its K edge, Cs15Na3Nb2V2AsPO24 (F2-5), 96 atoms, 450 eV, 2×2×2 k-points, then 1472 bands on 2×2×2: 133.8 min on 16 virtual CPU cores (Intel(R) Xeon(R) Processor)
VASP, r²SCAN, ground state, a hole in O14's 1s and its K edge, Cs15Na3Nb2V2AsPO24 (F2-5), 96 atoms, 450 eV, 2×2×2 k-points, then 1472 bands on 2×2×2: 109.7 min on 16 virtual CPU cores (AMD EPYC)
VASP, r²SCAN, ground state, a hole in O19's 1s and its K edge, Cs15Na3Nb2V2AsPO24 (F2-5), 96 atoms, 450 eV, 2×2×2 k-points, then 1472 bands on 2×2×2: 73.6 min on 16 virtual CPU cores (Intel(R) Xeon(R) Processor)
VASP, r²SCAN, ground state, a hole in O22's 1s and its K edge, Cs15Na3Nb2V2AsPO24 (F2-5), 96 atoms, 450 eV, 2×2×2 k-points, then 1472 bands on 2×2×2: 79.7 min on 16 virtual CPU cores (Intel(R) Xeon(R) Processor)
VASP, r²SCAN, ground state, a hole in O23's 1s and its K edge, Cs15Na3Nb2V2AsPO24 (F2-5), 96 atoms, 450 eV, 2×2×2 k-points, then 1472 bands on 2×2×2: 123.2 min on 16 virtual CPU cores (AMD EPYC)
VASP, r²SCAN, ground state, a hole in O24's 1s and its K edge, Cs15Na3Nb2V2AsPO24 (F2-5), 96 atoms, 450 eV, 2×2×2 k-points, then 1472 bands on 2×2×2: 142.3 min on 16 virtual CPU cores (Intel(R) Xeon(R) Processor)
VASP, r²SCAN, ground state, a hole in Na1's 1s and its K edge, Cs15Na3Nb2V2AsPO24 (F2-5), 96 atoms, 450 eV, 2×2×2 k-points, then 1472 bands on 2×2×2: 87.0 min on 16 virtual CPU cores (AMD EPYC)
VASP, r²SCAN, ground state, a hole in Na2's 1s and its K edge, Cs15Na3Nb2V2AsPO24 (F2-5), 96 atoms, 450 eV, 2×2×2 k-points, then 1472 bands on 2×2×2: 97.6 min on 16 virtual CPU cores (AMD EPYC)
VASP, r²SCAN, ground state, a hole in Na3's 1s and its K edge, Cs15Na3Nb2V2AsPO24 (F2-5), 96 atoms, 450 eV, 2×2×2 k-points, then 1472 bands on 2×2×2: 98.0 min on 16 virtual CPU cores (AMD EPYC)
VASP, r²SCAN, ground state and a hole in P1's 2p, Cs15Na3Nb2V2AsPO24 (F2-5), 96 atoms, 450 eV, 2×2×2 k-points: 47.8 min on 16 virtual CPU cores (AMD EPYC)
VASP, r²SCAN, ground state and a hole in V1's 2p, Cs15Na3Nb2V2AsPO24 (F2-5), 96 atoms, 450 eV, 2×2×2 k-points: 56.3 min on 16 virtual CPU cores (AMD EPYC)
VASP, r²SCAN, ground state and a hole in V2's 2p, Cs15Na3Nb2V2AsPO24 (F2-5), 96 atoms, 450 eV, 2×2×2 k-points: 53.8 min on 16 virtual CPU cores (AMD EPYC)
VASP, r²SCAN, ground state and a hole in As1's 3d, Cs15Na3Nb2V2AsPO24 (F2-5), 96 atoms, 450 eV, 2×2×2 k-points: 37.6 min on 16 virtual CPU cores (AMD EPYC)
VASP, r²SCAN, ground state and a hole in Nb1's 3d, Cs15Na3Nb2V2AsPO24 (F2-5), 96 atoms, 450 eV, 2×2×2 k-points: 33.5 min on 16 virtual CPU cores (Intel(R) Xeon(R) Processor)
VASP, r²SCAN, ground state and a hole in Nb2's 3d, Cs15Na3Nb2V2AsPO24 (F2-5), 96 atoms, 450 eV, 2×2×2 k-points: 48.9 min on 16 virtual CPU cores (AMD EPYC)
VASP, r²SCAN, ground state and a hole in Cs2's 3d, Cs15Na3Nb2V2AsPO24 (F2-5), 96 atoms, 450 eV, 2×2×2 k-points: 63.6 min on 16 virtual CPU cores (Intel(R) Xeon(R) Processor @ 2.80GHz)
VASP, r²SCAN, ground state and a hole in Cs6's 3d, Cs15Na3Nb2V2AsPO24 (F2-5), 96 atoms, 450 eV, 2×2×2 k-points: 60.8 min on 16 virtual CPU cores (AMD EPYC)
VASP, r²SCAN, ground state and a hole in Cs7's 3d, Cs15Na3Nb2V2AsPO24 (F2-5), 96 atoms, 450 eV, 2×2×2 k-points: 62.7 min on 16 virtual CPU cores (AMD EPYC)
VASP, r²SCAN, ground state and a hole in Cs9's 3d, Cs15Na3Nb2V2AsPO24 (F2-5), 96 atoms, 450 eV, 2×2×2 k-points: 115.8 min on 16 virtual CPU cores (AMD EPYC)
VASP, r²SCAN, ground state and a hole in Cs10's 3d, Cs15Na3Nb2V2AsPO24 (F2-5), 96 atoms, 450 eV, 2×2×2 k-points: 102.7 min on 16 virtual CPU cores (AMD EPYC)
VASP, r²SCAN, ground state and a hole in Cs11's 3d, Cs15Na3Nb2V2AsPO24 (F2-5), 96 atoms, 450 eV, 2×2×2 k-points: 59.2 min on 16 virtual CPU cores (Intel(R) Xeon(R) Processor @ 2.80GHz)
VASP, r²SCAN, ground state and a hole in Cs12's 3d, Cs15Na3Nb2V2AsPO24 (F2-5), 96 atoms, 450 eV, 2×2×2 k-points: 155.8 min on 16 virtual CPU cores (Intel(R) Xeon(R) Processor @ 2.80GHz)
VASP, r²SCAN, ground state and a hole in Cs15's 3d, Cs15Na3Nb2V2AsPO24 (F2-5), 96 atoms, 450 eV, 2×2×2 k-points: 133.4 min on 16 virtual CPU cores (AMD EPYC)
VASP, r²SCAN, core levels, Cs15Na3Nb2V2AsPO24 (F2-16), 48 atoms, 500 eV, 3×3×2 k-points: 29.2 min on 16 virtual CPU cores (Intel(R) Xeon(R) Processor @ 2.80GHz)
VASP, LAK, core levels, Cs15Na3Nb2V2AsPO24 (F2-16), 48 atoms, 500 eV, 3×3×2 k-points: 20.2 min on 16 virtual CPU cores (AMD EPYC)
VASP, r²SCAN, permittivity, Cs15Na3Nb2V2AsPO24 (F2-16), 48 atoms, 450 eV, 3×3×2 k-points: 23.7 min on 16 virtual CPU cores (Intel(R) Xeon(R) Processor)
VASP, r²SCAN, ground state, a hole in O1's 1s and its K edge, Cs15Na3Nb2V2AsPO24 (F2-16), 96 atoms, 450 eV, 2×2×2 k-points, then 1472 bands on 2×2×2: 98.2 min on 16 virtual CPU cores (AMD EPYC)
VASP, r²SCAN, ground state, a hole in O5's 1s and its K edge, Cs15Na3Nb2V2AsPO24 (F2-16), 96 atoms, 450 eV, 2×2×2 k-points, then 1472 bands on 2×2×2: 95.7 min on 16 virtual CPU cores (AMD EPYC)
VASP, r²SCAN, ground state, a hole in O6's 1s and its K edge, Cs15Na3Nb2V2AsPO24 (F2-16), 96 atoms, 450 eV, 2×2×2 k-points, then 1472 bands on 2×2×2: 89.0 min on 16 virtual CPU cores (Intel(R) Xeon(R) Processor @ 2.80GHz)
VASP, r²SCAN, ground state, a hole in O7's 1s and its K edge, Cs15Na3Nb2V2AsPO24 (F2-16), 96 atoms, 450 eV, 2×2×2 k-points, then 1472 bands on 2×2×2: 71.9 min on 16 virtual CPU cores (Intel(R) Xeon(R) Processor)
VASP, r²SCAN, ground state, a hole in O9's 1s and its K edge, Cs15Na3Nb2V2AsPO24 (F2-16), 96 atoms, 450 eV, 2×2×2 k-points, then 1472 bands on 2×2×2: 98.6 min on 16 virtual CPU cores (AMD EPYC)
VASP, r²SCAN, ground state, a hole in O15's 1s and its K edge, Cs15Na3Nb2V2AsPO24 (F2-16), 96 atoms, 450 eV, 2×2×2 k-points, then 1472 bands on 2×2×2: 88.3 min on 16 virtual CPU cores (Intel(R) Xeon(R) Processor @ 2.80GHz)
VASP, r²SCAN, ground state, a hole in O21's 1s and its K edge, Cs15Na3Nb2V2AsPO24 (F2-16), 96 atoms, 450 eV, 2×2×2 k-points, then 1472 bands on 2×2×2: 101.2 min on 16 virtual CPU cores (Intel(R) Xeon(R) Processor @ 2.80GHz)
VASP, r²SCAN, ground state, a hole in O23's 1s and its K edge, Cs15Na3Nb2V2AsPO24 (F2-16), 96 atoms, 450 eV, 2×2×2 k-points, then 1472 bands on 2×2×2: 75.4 min on 16 virtual CPU cores (AMD EPYC)
VASP, r²SCAN, ground state, a hole in Na2's 1s and its K edge, Cs15Na3Nb2V2AsPO24 (F2-16), 96 atoms, 450 eV, 2×2×2 k-points, then 1472 bands on 2×2×2: 148.5 min on 16 virtual CPU cores (AMD EPYC)
VASP, r²SCAN, ground state, a hole in Na3's 1s and its K edge, Cs15Na3Nb2V2AsPO24 (F2-16), 96 atoms, 450 eV, 2×2×2 k-points, then 1472 bands on 2×2×2: 262.9 min on 16 virtual CPU cores (AMD EPYC)
VASP, r²SCAN, ground state and a hole in P1's 2p, Cs15Na3Nb2V2AsPO24 (F2-16), 96 atoms, 450 eV, 2×2×2 k-points: 46.8 min on 16 virtual CPU cores (AMD EPYC)
VASP, r²SCAN, ground state and a hole in V2's 2p, Cs15Na3Nb2V2AsPO24 (F2-16), 96 atoms, 450 eV, 2×2×2 k-points: 50.0 min on 16 virtual CPU cores (AMD EPYC)
VASP, r²SCAN, ground state and a hole in As1's 3d, Cs15Na3Nb2V2AsPO24 (F2-16), 96 atoms, 450 eV, 2×2×2 k-points: 55.9 min on 16 virtual CPU cores (AMD EPYC)
VASP, r²SCAN, ground state and a hole in Nb1's 3d, Cs15Na3Nb2V2AsPO24 (F2-16), 96 atoms, 450 eV, 2×2×2 k-points: 43.1 min on 16 virtual CPU cores (AMD EPYC)
VASP, r²SCAN, ground state and a hole in Nb2's 3d, Cs15Na3Nb2V2AsPO24 (F2-16), 96 atoms, 450 eV, 2×2×2 k-points: 42.3 min on 16 virtual CPU cores (AMD EPYC)
VASP, r²SCAN, ground state and a hole in Cs2's 3d, Cs15Na3Nb2V2AsPO24 (F2-16), 96 atoms, 450 eV, 2×2×2 k-points: 77.5 min on 16 virtual CPU cores (AMD EPYC)
VASP, r²SCAN, ground state and a hole in Cs3's 3d, Cs15Na3Nb2V2AsPO24 (F2-16), 96 atoms, 450 eV, 2×2×2 k-points: 115.9 min on 16 virtual CPU cores (Intel(R) Xeon(R) Processor)
VASP, r²SCAN, ground state and a hole in Cs4's 3d, Cs15Na3Nb2V2AsPO24 (F2-16), 96 atoms, 450 eV, 2×2×2 k-points: 47.5 min on 16 virtual CPU cores (Intel(R) Xeon(R) Processor)
VASP, r²SCAN, ground state and a hole in Cs6's 3d, Cs15Na3Nb2V2AsPO24 (F2-16), 96 atoms, 450 eV, 2×2×2 k-points: 61.5 min on 16 virtual CPU cores (AMD EPYC)
VASP, r²SCAN, ground state and a hole in Cs8's 3d, Cs15Na3Nb2V2AsPO24 (F2-16), 96 atoms, 450 eV, 2×2×2 k-points: 90.7 min on 16 virtual CPU cores (Intel(R) Xeon(R) Processor)
VASP, r²SCAN, ground state and a hole in Cs10's 3d, Cs15Na3Nb2V2AsPO24 (F2-16), 96 atoms, 450 eV, 2×2×2 k-points: 68.2 min on 16 virtual CPU cores (AMD EPYC)
VASP, r²SCAN, ground state and a hole in Cs12's 3d, Cs15Na3Nb2V2AsPO24 (F2-16), 96 atoms, 450 eV, 2×2×2 k-points: 67.8 min on 16 virtual CPU cores (Intel(R) Xeon(R) Processor)
VASP, r²SCAN, ground state and a hole in Cs15's 3d, Cs15Na3Nb2V2AsPO24 (F2-16), 96 atoms, 450 eV, 2×2×2 k-points: 77.3 min on 16 virtual CPU cores (Intel(R) Xeon(R) Processor)
VASP, r²SCAN, core levels, Cs3NbO4, 32 atoms, 500 eV, 3×3×3 k-points: 6.0 min on 16 virtual CPU cores (AMD EPYC)
VASP, LAK, core levels, Cs3NbO4, 32 atoms, 500 eV, 3×3×3 k-points: 6.5 min on 16 virtual CPU cores (AMD EPYC)
VASP, r²SCAN, permittivity, Cs3NbO4, 32 atoms, 450 eV, 3×3×2 k-points: 9.3 min on 16 virtual CPU cores (Intel(R) Xeon(R) Processor)
VASP, r²SCAN, ground state, a hole in O2's 1s and its K edge, Cs3NbO4, 64 atoms, 450 eV, 2×2×2 k-points, then 1140 bands on 3×3×3: 31.9 min on 60 virtual CPU cores (Intel(R) Xeon(R) Processor)
VASP, r²SCAN, ground state and a hole in Nb1's 3d, Cs3NbO4, 64 atoms, 450 eV, 2×2×2 k-points: 15.8 min on 16 virtual CPU cores (AMD EPYC)
VASP, r²SCAN, ground state and a hole in Cs1's 3d, Cs3NbO4, 64 atoms, 450 eV, 2×2×2 k-points: 21.6 min on 16 virtual CPU cores (Intel(R) Xeon(R) Processor)
VASP, r²SCAN, ground state and a hole in Cs2's 3d, Cs3NbO4, 64 atoms, 450 eV, 2×2×2 k-points: 67.3 min on 16 virtual CPU cores (AMD EPYC)
VASP, r²SCAN, core levels, Cs2NaAsO4, 16 atoms, 500 eV, 4×4×3 k-points: 1.7 min on 16 virtual CPU cores (AMD EPYC)
VASP, LAK, core levels, Cs2NaAsO4, 16 atoms, 500 eV, 4×4×3 k-points: 2.4 min on 16 virtual CPU cores (Intel(R) Xeon(R) Processor @ 2.80GHz)
VASP, r²SCAN, permittivity, Cs2NaAsO4, 16 atoms, 450 eV, 4×4×3 k-points: 3.7 min on 16 virtual CPU cores (Intel(R) Xeon(R) Processor)
VASP, r²SCAN, ground state, a hole in O1's 1s and its K edge, Cs2NaAsO4, 32 atoms, 450 eV, 2×2×2 k-points, then 448 bands on 4×4×3: 9.7 min on 16 virtual CPU cores (AMD EPYC)
VASP, r²SCAN, ground state, a hole in O2's 1s and its K edge, Cs2NaAsO4, 32 atoms, 450 eV, 2×2×2 k-points, then 448 bands on 4×4×3: 9.4 min on 16 virtual CPU cores (Intel(R) Xeon(R) Processor)
VASP, r²SCAN, ground state, a hole in O3's 1s and its K edge, Cs2NaAsO4, 32 atoms, 450 eV, 2×2×2 k-points, then 448 bands on 4×4×3: 7.7 min on 16 virtual CPU cores (AMD EPYC)
VASP, r²SCAN, ground state, a hole in Na1's 1s and its K edge, Cs2NaAsO4, 32 atoms, 450 eV, 2×2×2 k-points, then 448 bands on 4×4×3: 7.5 min on 16 virtual CPU cores (AMD EPYC)
VASP, r²SCAN, ground state and a hole in As1's 3d, Cs2NaAsO4, 32 atoms, 450 eV, 2×2×2 k-points: 2.8 min on 16 virtual CPU cores (Intel(R) Xeon(R) Processor)
VASP, r²SCAN, ground state and a hole in Cs1's 3d, Cs2NaAsO4, 32 atoms, 450 eV, 2×2×2 k-points: 2.7 min on 16 virtual CPU cores (Intel(R) Xeon(R) Processor)
VASP, r²SCAN, ground state and a hole in Cs2's 3d, Cs2NaAsO4, 32 atoms, 450 eV, 2×2×2 k-points: 2.1 min on 16 virtual CPU cores (AMD EPYC)
VASP, r²SCAN, core levels, Cs3VO4, 32 atoms, 500 eV, 3×3×3 k-points: 5.6 min on 16 virtual CPU cores (AMD EPYC)
VASP, LAK, core levels, Cs3VO4, 32 atoms, 500 eV, 3×3×3 k-points: 7.5 min on 16 virtual CPU cores (AMD EPYC)
VASP, r²SCAN, permittivity, Cs3VO4, 32 atoms, 450 eV, 3×3×3 k-points: 8.3 min on 16 virtual CPU cores (AMD EPYC)
VASP, r²SCAN, ground state, a hole in O2's 1s and its K edge, Cs3VO4, 64 atoms, 450 eV, 2×2×2 k-points, then 1080 bands on 3×3×3: 21.9 min on 60 virtual CPU cores (Intel(R) Xeon(R) Processor)
VASP, r²SCAN, ground state, a hole in O3's 1s and its K edge, Cs3VO4, 64 atoms, 450 eV, 2×2×2 k-points, then 1080 bands on 3×3×3: 21.4 min on 60 virtual CPU cores (Intel(R) Xeon(R) Processor)
VASP, r²SCAN, ground state and a hole in V1's 2p, Cs3VO4, 64 atoms, 450 eV, 2×2×2 k-points: 47.9 min on 16 virtual CPU cores (Intel(R) Xeon(R) Processor @ 2.80GHz)
VASP, r²SCAN, ground state and a hole in Cs1's 3d, Cs3VO4, 64 atoms, 450 eV, 2×2×2 k-points: 19.1 min on 16 virtual CPU cores (AMD EPYC)
VASP, r²SCAN, ground state and a hole in Cs2's 3d, Cs3VO4, 64 atoms, 450 eV, 2×2×2 k-points: 66.1 min on 16 virtual CPU cores (Intel(R) Xeon(R) Processor @ 2.80GHz)
VASP, r²SCAN, core levels, Cs2NaPO4, 16 atoms, 500 eV, 4×4×3 k-points: 2.5 min on 16 virtual CPU cores (AMD EPYC)
VASP, LAK, core levels, Cs2NaPO4, 16 atoms, 500 eV, 4×4×3 k-points: 3.3 min on 16 virtual CPU cores (Intel(R) Xeon(R) Processor)
VASP, r²SCAN, permittivity, Cs2NaPO4, 16 atoms, 450 eV, 4×4×3 k-points: 2.6 min on 16 virtual CPU cores (AMD EPYC)
VASP, r²SCAN, ground state, a hole in O1's 1s and its K edge, Cs2NaPO4, 32 atoms, 450 eV, 3×3×2 k-points, then 416 bands on 4×4×3: 9.9 min on 16 virtual CPU cores (AMD EPYC)
VASP, r²SCAN, ground state, a hole in O2's 1s and its K edge, Cs2NaPO4, 32 atoms, 450 eV, 3×3×2 k-points, then 416 bands on 4×4×3: 8.1 min on 16 virtual CPU cores (AMD EPYC)
VASP, r²SCAN, ground state, a hole in O3's 1s and its K edge, Cs2NaPO4, 32 atoms, 450 eV, 3×3×2 k-points, then 416 bands on 4×4×3: 8.0 min on 16 virtual CPU cores (AMD EPYC)
VASP, r²SCAN, ground state, a hole in Na1's 1s and its K edge, Cs2NaPO4, 32 atoms, 450 eV, 3×3×2 k-points, then 432 bands on 4×4×3: 7.8 min on 16 virtual CPU cores (AMD EPYC)
VASP, r²SCAN, ground state and a hole in P1's 2p, Cs2NaPO4, 32 atoms, 450 eV, 3×3×2 k-points: 2.5 min on 16 virtual CPU cores (AMD EPYC)
VASP, r²SCAN, ground state and a hole in Cs1's 3d, Cs2NaPO4, 32 atoms, 450 eV, 3×3×2 k-points: 3.1 min on 16 virtual CPU cores (Intel(R) Xeon(R) Processor)
VASP, r²SCAN, ground state and a hole in Cs2's 3d, Cs2NaPO4, 32 atoms, 450 eV, 3×3×2 k-points: 7.2 min on 16 virtual CPU cores (Intel(R) Xeon(R) Processor)
VASP, r²SCAN, core levels, Cs2NaVO4, 16 atoms, 500 eV, 4×4×3 k-points: 3.6 min on 16 virtual CPU cores (AMD EPYC)
VASP, LAK, core levels, Cs2NaVO4, 16 atoms, 500 eV, 4×4×3 k-points: 2.8 min on 16 virtual CPU cores (Intel(R) Xeon(R) Processor)
VASP, r²SCAN, permittivity, Cs2NaVO4, 16 atoms, 450 eV, 4×4×3 k-points: 3.3 min on 16 virtual CPU cores (Intel(R) Xeon(R) Processor @ 2.80GHz)
VASP, r²SCAN, ground state, a hole in O2's 1s and its K edge, Cs2NaVO4, 32 atoms, 450 eV, 2×2×2 k-points, then 464 bands on 4×4×3: 10.1 min on 16 virtual CPU cores (AMD EPYC)
VASP, r²SCAN, ground state, a hole in O3's 1s and its K edge, Cs2NaVO4, 32 atoms, 450 eV, 2×2×2 k-points, then 464 bands on 4×4×3: 9.3 min on 16 virtual CPU cores (AMD EPYC)
VASP, r²SCAN, ground state, a hole in Na1's 1s and its K edge, Cs2NaVO4, 32 atoms, 450 eV, 2×2×2 k-points, then 464 bands on 4×4×3: 8.8 min on 16 virtual CPU cores (AMD EPYC)
VASP, r²SCAN, ground state and a hole in V1's 2p, Cs2NaVO4, 32 atoms, 450 eV, 2×2×2 k-points: 5.0 min on 16 virtual CPU cores (AMD EPYC)
VASP, r²SCAN, ground state and a hole in Cs1's 3d, Cs2NaVO4, 32 atoms, 450 eV, 2×2×2 k-points: 4.8 min on 16 virtual CPU cores (AMD EPYC)
VASP, r²SCAN, ground state and a hole in Cs2's 3d, Cs2NaVO4, 32 atoms, 450 eV, 2×2×2 k-points: 4.6 min on 16 virtual CPU cores (AMD EPYC)
```

Further known sources of error: a numerical error that none of the above covers.

## Valence photoemission of Cs15Na3Nb2V2AsPO24, polymorph F2

An X-ray ejects a valence electron from close to a nucleus, where its orbital is much as in the free atom. So the spectrum is the density of filled states, with each element's s, p, d and f parts weighted by that atomic shell's cross-section: I(E) = Σ (σ/s) × D(E), with s the share that is explained below. The weights fall at different rates as the photons harden, so two photon energies tell the orbitals apart.

The states are from r²SCAN, at a cutoff of 500 eV, on the structure that r²SCAN+rVV10 relaxed, and are repeated in LAK, a meta-GGA of another design, for an error bar. Their energies are Kohn–Sham levels, which put localised bands at too small a binding energy. Spin–orbit splitting, satellites, lifetimes and the angle of emission are left out. Spectra are broadened to 0.6 eV at half height.

A cross-section is for a whole electron, while D(E) counts only the part of each state that lies inside the atoms' spheres. So each cross-section is divided by the share of the free atom's orbital that lies inside the same sphere. That is rough where the share is small, as for a cation's empty outer shells.

Nothing bound by more than 34 eV is shown.

Orderings of polymorph F2: F2-5, P1, 48 atoms, standing for orderings with 44% of the polymorph's weight at 300 K; F2-16, P1, 48 atoms, standing for orderings with 30% of the polymorph's weight at 300 K.

For reference, Cs3NbO4, Cs2NaAsO4, Cs3VO4, Cs2NaPO4 and Cs2NaVO4 are relaxed in the same way and put through the same calculation. They made up the lowest mixture of competing phases at 0 K in the learned potential of the structure search. DFT may favour another mixture, so a sample that split could hold other phases, with other spectra.

The cross-sections are calculated for free atoms in their ground configurations, in the Hartree–Fock–Slater model, without relativity. For each electron of a shell l they are σ = (4π²αω/3)[l R(l − 1)² + (l + 1) R(l + 1)²]/(2l + 1), with R the radial dipole integral to the continuum. Each orbital is given the cross-section of the element's outermost shell of that kind. Where the filled s or p shell beneath is in the valence too, states within 6 eV of that deep band's peak are given the deep shell's cross-section instead. A d or f part with no such shell in the valence is mostly the neighbours' tails, and gets no weight.

| Shell | Level in the free atom (eV) | Barns per electron at 1.5 keV | Barns per electron at 6 keV | Radius set for the sphere (Å) | Share inside it |
| --- | --- | --- | --- | --- | --- |
| O 2s | -29.2 | 934 | 18.3 | 0.85 | 0.85 |
| O 2p | -14.2 | 63.5 | 0.31 | 0.85 | 0.778 |
| Na 3s | -5.1 | 85.5 | 2.13 | 1.45 | 0.228 |
| Na 3p | -3.0 | 5.25 | 0.0344 | 1.45 | 0.0663 |
| Na 2p | -36.3 | 423 | 2.74 | 1.45 | 0.999 |
| P 3s | -17.1 | 743 | 24.1 | 1.1 | 0.687 |
| P 3p | -8.4 | 162 | 1.45 | 1.1 | 0.496 |
| V 4s | -6.6 | 262 | 11.9 | 1.45 | 0.361 |
| V 4p | -3.5 | 66.4 | 1 | 1.45 | 0.122 |
| V 3d | -9.8 | 137 | 0.454 | 1.45 | 0.957 |
| As 4s | -17.4 | 904 | 52.7 | 1.19 | 0.734 |
| As 4p | -7.9 | 534 | 13.2 | 1.19 | 0.496 |
| Nb 5s | -5.5 | 205 | 13.2 | 1.45 | 0.221 |
| Nb 5p | -3.0 | 75.9 | 2.58 | 1.45 | 0.0541 |
| Nb 4p | -38.5 | 2550 | 87.4 | 1.45 | 0.991 |
| Nb 4d | -6.1 | 677 | 5.91 | 1.45 | 0.828 |
| Cs 6s | -3.6 | 82.7 | 5.76 | 1.45 | 0.0378 |
| Cs 5s | -28.9 | 1290 | 89.7 | 1.45 | 0.938 |
| Cs 6p | -2.4 | 39.5 | 1.93 | 1.45 | 0.0165 |
| Cs 5p | -17.1 | 1140 | 55.5 | 1.45 | 0.856 |
| Cs 5d | -2.4 | 231 | 3.8 | 1.45 | 0.261 |

### Cs15Na3Nb2V2AsPO24, polymorph F2, ordering F2-5

In r²SCAN, on a 4×3×2 mesh, the highest filled level is at 2.0848 eV. The settings and the last cycles are below, and then, as a sample of VASP's projections, those of the highest filled band at the first k-point. The atoms are 24 O, 3 Na, 1 P, 2 V, 1 As, 2 Nb, 15 Cs, in that order.

```
ENCUT = 500
ISMEAR = 0
SIGMA = 0.03
METAGGA = R2SCAN
LORBIT = 1
RWIGS = 0.85 1.45 1.1 1.45 1.19 1.45 1.45

       N       E                     dE             d eps       ncg     rms          rms(c)
DAV:   9    -0.773727165944E+03    0.38419E-03   -0.10368E-03 10336   0.212E-01    0.105E-01
DAV:  10    -0.773727122279E+03    0.43664E-04   -0.16344E-04  6760   0.874E-02
   1 F= -.77372712E+03 E0= -.77372712E+03  d E =-.328462E-43

band   186 # energy    2.08478358 # occ.  2.00000000
ion      s     py     pz     px    dxy    dyz    dz2    dxz  x2-y2  fy3x2   fxyz   fyz2    fz3   fxz2   fzx2    fx3    tot
    1  0.000  0.112  0.002  0.001  0.000  0.000  0.000  0.000  0.000  0.000  0.000  0.000  0.000  0.000  0.000  0.000  0.115
    2  0.000  0.000  0.000  0.000  0.000  0.000  0.000  0.000  0.000  0.000  0.000  0.000  0.000  0.000  0.000  0.000  0.000
    3  0.000  0.000  0.000  0.000  0.000  0.000  0.000  0.000  0.000  0.000  0.000  0.000  0.000  0.000  0.000  0.000  0.000
    4  0.000  0.065  0.064  0.119  0.000  0.000  0.000  0.000  0.000  0.000  0.000  0.000  0.000  0.000  0.000  0.000  0.249
    5  0.000  0.000  0.000  0.000  0.000  0.000  0.000  0.000  0.000  0.000  0.000  0.000  0.000  0.000  0.000  0.000  0.001
    6  0.000  0.000  0.000  0.000  0.000  0.000  0.000  0.000  0.000  0.000  0.000  0.000  0.000  0.000  0.000  0.000  0.000
    7  0.000  0.000  0.000  0.000  0.000  0.000  0.000  0.000  0.000  0.000  0.000  0.000  0.000  0.000  0.000  0.000  0.000
    8  0.000  0.000  0.000  0.000  0.000  0.000  0.000  0.000  0.000  0.000  0.000  0.000  0.000  0.000  0.000  0.000  0.000
    9  0.000  0.104  0.043  0.102  0.000  0.000  0.000  0.000  0.000  0.000  0.000  0.000  0.000  0.000  0.000  0.000  0.249
   10  0.000  0.001  0.000  0.000  0.000  0.000  0.000  0.000  0.000  0.000  0.000  0.000  0.000  0.000  0.000  0.000  0.001
   11  0.000  0.000  0.000  0.000  0.000  0.000  0.000  0.000  0.000  0.000  0.000  0.000  0.000  0.000  0.000  0.000  0.000
   12  0.000  0.055  0.000  0.001  0.000  0.000  0.000  0.000  0.000  0.000  0.000  0.000  0.000  0.000  0.000  0.000  0.056
   13  0.000  0.000  0.000  0.000  0.000  0.000  0.000  0.000  0.000  0.000  0.000  0.000  0.000  0.000  0.000  0.000  0.000
   14  0.000  0.000  0.000  0.000  0.000  0.000  0.000  0.000  0.000  0.000  0.000  0.000  0.000  0.000  0.000  0.000  0.001
   15  0.000  0.000  0.000  0.000  0.000  0.000  0.000  0.000  0.000  0.000  0.000  0.000  0.000  0.000  0.000  0.000  0.000
   16  0.000  0.000  0.000  0.000  0.000  0.000  0.000  0.000  0.000  0.000  0.000  0.000  0.000  0.000  0.000  0.000  0.000
   17  0.000  0.002  0.001  0.000  0.000  0.000  0.000  0.000  0.000  0.000  0.000  0.000  0.000  0.000  0.000  0.000  0.003
   18  0.000  0.000  0.000  0.000  0.000  0.000  0.000  0.000  0.000  0.000  0.000  0.000  0.000  0.000  0.000  0.000  0.000
   19  0.000  0.000  0.000  0.000  0.000  0.000  0.000  0.000  0.000  0.000  0.000  0.000  0.000  0.000  0.000  0.000  0.000
   20  0.000  0.000  0.000  0.000  0.000  0.000  0.000  0.000  0.000  0.000  0.000  0.000  0.000  0.000  0.000  0.000  0.000
   21  0.000  0.000  0.001  0.001  0.000  0.000  0.000  0.000  0.000  0.000  0.000  0.000  0.000  0.000  0.000  0.000  0.002
   22  0.000  0.000  0.000  0.000  0.000  0.000  0.000  0.000  0.000  0.000  0.000  0.000  0.000  0.000  0.000  0.000  0.000
   23  0.000  0.000  0.000  0.000  0.000  0.000  0.000  0.000  0.000  0.000  0.000  0.000  0.000  0.000  0.000  0.000  0.000
   24  0.000  0.000  0.000  0.000  0.000  0.000  0.000  0.000  0.000  0.000  0.000  0.000  0.000  0.000  0.000  0.000  0.000
   25  0.000  0.000  0.000  0.000  0.000  0.000  0.000  0.000  0.000  0.000  0.000  0.000  0.000  0.000  0.000  0.000  0.001
   26  0.000  0.000  0.000  0.000  0.000  0.000  0.000  0.000  0.000  0.000  0.000  0.000  0.000  0.000  0.000  0.000  0.000
   27  0.000  0.000  0.000  0.000  0.000  0.000  0.000  0.000  0.000  0.000  0.000  0.000  0.000  0.000  0.000  0.000  0.000
   28  0.000  0.000  0.000  0.000  0.000  0.000  0.000  0.000  0.000  0.009  0.001  0.003  0.000  0.000  0.000  0.001  0.013
   29  0.000  0.000  0.000  0.000  0.000  0.000  0.000  0.000  0.000  0.000  0.000  0.000  0.000  0.000  0.000  0.000  0.000
   30  0.000  0.000  0.000  0.000  0.000  0.000  0.000  0.000  0.000  0.000  0.000  0.000  0.000  0.000  0.000  0.000  0.000
   31  0.000  0.000  0.000  0.000  0.000  0.000  0.000  0.000  0.000  0.000  0.000  0.000  0.000  0.000  0.000  0.000  0.000
   32  0.000  0.000  0.000  0.000  0.000  0.000  0.000  0.000  0.000  0.000  0.000  0.000  0.000  0.000  0.000  0.000  0.000
   33  0.000  0.000  0.000  0.000  0.000  0.000  0.000  0.000  0.000  0.000  0.000  0.000  0.000  0.000  0.000  0.000  0.000
   34  0.000  0.000  0.001  0.000  0.000  0.000  0.000  0.000  0.000  0.000  0.000  0.000  0.000  0.000  0.000  0.000  0.002
   35  0.000  0.000  0.000  0.000  0.000  0.000  0.000  0.000  0.000  0.000  0.000  0.000  0.000  0.000  0.000  0.000  0.000
   36  0.000  0.000  0.000  0.000  0.000  0.000  0.000  0.000  0.000  0.000  0.000  0.000  0.000  0.000  0.000  0.000  0.001
   37  0.000  0.000  0.002  0.000  0.000  0.000  0.000  0.000  0.000  0.000  0.000  0.000  0.000  0.000  0.000  0.000  0.003
   38  0.000  0.000  0.000  0.000  0.000  0.000  0.000  0.000  0.000  0.000  0.000  0.000  0.000  0.000  0.000  0.000  0.000
   39  0.000  0.001  0.000  0.001  0.000  0.000  0.000  0.000  0.000  0.000  0.000  0.000  0.000  0.000  0.000  0.000  0.002
   40  0.000  0.000  0.000  0.000  0.000  0.000  0.000  0.000  0.000  0.000  0.000  0.000  0.000  0.000  0.000  0.000  0.000
   41  0.000  0.000  0.000  0.000  0.000  0.000  0.000  0.000  0.000  0.000  0.000  0.000  0.000  0.000  0.000  0.000  0.000
   42  0.000  0.001  0.000  0.001  0.000  0.000  0.000  0.000  0.000  0.000  0.000  0.000  0.000  0.000  0.000  0.000  0.002
   43  0.000  0.000  0.000  0.000  0.000  0.000  0.000  0.000  0.000  0.000  0.000  0.000  0.000  0.000  0.000  0.000  0.002
   44  0.000  0.000  0.000  0.000  0.000  0.000  0.000  0.000  0.000  0.000  0.000  0.000  0.000  0.000  0.000  0.000  0.001
   45  0.000  0.001  0.000  0.000  0.000  0.000  0.000  0.000  0.000  0.000  0.000  0.000  0.000  0.000  0.000  0.000  0.001
   46  0.000  0.008  0.000  0.000  0.000  0.000  0.000  0.000  0.000  0.000  0.000  0.000  0.000  0.000  0.000  0.000  0.009
   47  0.000  0.000  0.000  0.000  0.000  0.000  0.000  0.000  0.000  0.000  0.000  0.000  0.000  0.000  0.000  0.000  0.000
   48  0.000  0.000  0.000  0.000  0.000  0.000  0.000  0.000  0.000  0.000  0.000  0.000  0.000  0.000  0.000  0.000  0.000
tot    0.001  0.355  0.116  0.227  0.001  0.001  0.001  0.001  0.001  0.010  0.001  0.003  0.000  0.000  0.000  0.001  0.718
```

In LAK, on a 4×3×2 mesh, the highest filled level is at 2.1767 eV. The settings and the last cycles are below, and then, as a sample of VASP's projections, those of the highest filled band at the first k-point. The atoms are 24 O, 3 Na, 1 P, 2 V, 1 As, 2 Nb, 15 Cs, in that order.

```
ENCUT = 500
ISMEAR = 0
SIGMA = 0.03
METAGGA = LAK
LORBIT = 1
RWIGS = 0.85 1.45 1.1 1.45 1.19 1.45 1.45

       N       E                     dE             d eps       ncg     rms          rms(c)
DAV:  10     0.328121278906E+03    0.56221E-04   -0.15954E-04  7000   0.846E-02    0.350E-02
DAV:  11     0.328121274186E+03   -0.47196E-05   -0.12080E-04  6392   0.598E-02
   1 F= 0.32812127E+03 E0= 0.32812127E+03  d E =-.129210E-18

band   186 # energy    2.17665391 # occ.  2.00000000
ion      s     py     pz     px    dxy    dyz    dz2    dxz  x2-y2  fy3x2   fxyz   fyz2    fz3   fxz2   fzx2    fx3    tot
    1  0.000  0.115  0.002  0.001  0.000  0.000  0.000  0.000  0.000  0.000  0.000  0.000  0.000  0.000  0.000  0.000  0.118
    2  0.000  0.000  0.000  0.000  0.000  0.000  0.000  0.000  0.000  0.000  0.000  0.000  0.000  0.000  0.000  0.000  0.000
    3  0.000  0.000  0.000  0.000  0.000  0.000  0.000  0.000  0.000  0.000  0.000  0.000  0.000  0.000  0.000  0.000  0.000
    4  0.000  0.064  0.062  0.120  0.000  0.000  0.000  0.000  0.000  0.000  0.000  0.000  0.000  0.000  0.000  0.000  0.246
    5  0.000  0.000  0.000  0.000  0.000  0.000  0.000  0.000  0.000  0.000  0.000  0.000  0.000  0.000  0.000  0.000  0.001
    6  0.000  0.000  0.000  0.000  0.000  0.000  0.000  0.000  0.000  0.000  0.000  0.000  0.000  0.000  0.000  0.000  0.000
    7  0.000  0.000  0.000  0.000  0.000  0.000  0.000  0.000  0.000  0.000  0.000  0.000  0.000  0.000  0.000  0.000  0.000
    8  0.000  0.000  0.000  0.000  0.000  0.000  0.000  0.000  0.000  0.000  0.000  0.000  0.000  0.000  0.000  0.000  0.000
    9  0.000  0.104  0.042  0.104  0.000  0.000  0.000  0.000  0.000  0.000  0.000  0.000  0.000  0.000  0.000  0.000  0.249
   10  0.000  0.001  0.000  0.000  0.000  0.000  0.000  0.000  0.000  0.000  0.000  0.000  0.000  0.000  0.000  0.000  0.001
   11  0.000  0.000  0.000  0.000  0.000  0.000  0.000  0.000  0.000  0.000  0.000  0.000  0.000  0.000  0.000  0.000  0.000
   12  0.000  0.053  0.000  0.001  0.000  0.000  0.000  0.000  0.000  0.000  0.000  0.000  0.000  0.000  0.000  0.000  0.054
   13  0.000  0.000  0.000  0.000  0.000  0.000  0.000  0.000  0.000  0.000  0.000  0.000  0.000  0.000  0.000  0.000  0.000
   14  0.000  0.000  0.000  0.000  0.000  0.000  0.000  0.000  0.000  0.000  0.000  0.000  0.000  0.000  0.000  0.000  0.001
   15  0.000  0.000  0.000  0.000  0.000  0.000  0.000  0.000  0.000  0.000  0.000  0.000  0.000  0.000  0.000  0.000  0.000
   16  0.000  0.000  0.000  0.000  0.000  0.000  0.000  0.000  0.000  0.000  0.000  0.000  0.000  0.000  0.000  0.000  0.000
   17  0.000  0.002  0.001  0.000  0.000  0.000  0.000  0.000  0.000  0.000  0.000  0.000  0.000  0.000  0.000  0.000  0.003
   18  0.000  0.000  0.000  0.000  0.000  0.000  0.000  0.000  0.000  0.000  0.000  0.000  0.000  0.000  0.000  0.000  0.000
   19  0.000  0.000  0.000  0.000  0.000  0.000  0.000  0.000  0.000  0.000  0.000  0.000  0.000  0.000  0.000  0.000  0.000
   20  0.000  0.000  0.000  0.000  0.000  0.000  0.000  0.000  0.000  0.000  0.000  0.000  0.000  0.000  0.000  0.000  0.000
   21  0.000  0.000  0.001  0.001  0.000  0.000  0.000  0.000  0.000  0.000  0.000  0.000  0.000  0.000  0.000  0.000  0.002
   22  0.000  0.000  0.000  0.000  0.000  0.000  0.000  0.000  0.000  0.000  0.000  0.000  0.000  0.000  0.000  0.000  0.000
   23  0.000  0.000  0.000  0.000  0.000  0.000  0.000  0.000  0.000  0.000  0.000  0.000  0.000  0.000  0.000  0.000  0.000
   24  0.000  0.000  0.000  0.000  0.000  0.000  0.000  0.000  0.000  0.000  0.000  0.000  0.000  0.000  0.000  0.000  0.001
   25  0.000  0.000  0.000  0.000  0.000  0.000  0.000  0.000  0.000  0.000  0.000  0.000  0.000  0.000  0.000  0.000  0.001
   26  0.000  0.000  0.000  0.000  0.000  0.000  0.000  0.000  0.000  0.000  0.000  0.000  0.000  0.000  0.000  0.000  0.000
   27  0.000  0.000  0.000  0.000  0.000  0.000  0.000  0.000  0.000  0.000  0.000  0.000  0.000  0.000  0.000  0.000  0.000
   28  0.000  0.000  0.000  0.000  0.000  0.000  0.000  0.000  0.000  0.009  0.001  0.003  0.000  0.000  0.000  0.001  0.014
   29  0.000  0.000  0.000  0.000  0.000  0.000  0.000  0.000  0.000  0.000  0.000  0.000  0.000  0.000  0.000  0.000  0.000
   30  0.000  0.000  0.000  0.000  0.000  0.000  0.000  0.000  0.000  0.000  0.000  0.000  0.000  0.000  0.000  0.000  0.000
   31  0.000  0.000  0.000  0.000  0.000  0.000  0.000  0.000  0.000  0.000  0.000  0.000  0.000  0.000  0.000  0.000  0.000
   32  0.000  0.000  0.000  0.000  0.000  0.000  0.000  0.000  0.000  0.000  0.000  0.000  0.000  0.000  0.000  0.000  0.000
   33  0.000  0.000  0.000  0.000  0.000  0.000  0.000  0.000  0.000  0.000  0.000  0.000  0.000  0.000  0.000  0.000  0.000
   34  0.000  0.000  0.001  0.000  0.000  0.000  0.000  0.000  0.000  0.000  0.000  0.000  0.000  0.000  0.000  0.000  0.002
   35  0.000  0.000  0.000  0.000  0.000  0.000  0.000  0.000  0.000  0.000  0.000  0.000  0.000  0.000  0.000  0.000  0.000
   36  0.000  0.000  0.000  0.000  0.000  0.000  0.000  0.000  0.000  0.000  0.000  0.000  0.000  0.000  0.000  0.000  0.001
   37  0.000  0.000  0.002  0.000  0.000  0.000  0.000  0.000  0.000  0.000  0.000  0.000  0.000  0.000  0.000  0.000  0.003
   38  0.000  0.000  0.000  0.000  0.000  0.000  0.000  0.000  0.000  0.000  0.000  0.000  0.000  0.000  0.000  0.000  0.000
   39  0.000  0.001  0.000  0.001  0.000  0.000  0.000  0.000  0.000  0.000  0.000  0.000  0.000  0.000  0.000  0.000  0.002
   40  0.000  0.000  0.000  0.000  0.000  0.000  0.000  0.000  0.000  0.000  0.000  0.000  0.000  0.000  0.000  0.000  0.000
   41  0.000  0.000  0.000  0.000  0.000  0.000  0.000  0.000  0.000  0.000  0.000  0.000  0.000  0.000  0.000  0.000  0.000
   42  0.000  0.001  0.000  0.001  0.000  0.000  0.000  0.000  0.000  0.000  0.000  0.000  0.000  0.000  0.000  0.000  0.002
   43  0.000  0.000  0.000  0.000  0.000  0.000  0.000  0.000  0.000  0.000  0.000  0.000  0.000  0.000  0.000  0.000  0.002
   44  0.000  0.000  0.000  0.000  0.000  0.000  0.000  0.000  0.000  0.000  0.000  0.000  0.000  0.000  0.000  0.000  0.001
   45  0.000  0.001  0.000  0.000  0.000  0.000  0.000  0.000  0.000  0.000  0.000  0.000  0.000  0.000  0.000  0.000  0.001
   46  0.000  0.008  0.000  0.000  0.000  0.000  0.000  0.000  0.000  0.000  0.000  0.000  0.000  0.000  0.000  0.000  0.009
   47  0.000  0.000  0.000  0.000  0.000  0.000  0.000  0.000  0.000  0.000  0.000  0.000  0.000  0.000  0.000  0.000  0.000
   48  0.000  0.000  0.000  0.000  0.000  0.000  0.000  0.000  0.000  0.000  0.000  0.000  0.000  0.000  0.000  0.000  0.000
tot    0.001  0.354  0.112  0.230  0.001  0.001  0.001  0.001  0.001  0.010  0.001  0.003  0.000  0.000  0.000  0.001  0.717
```

The filled states of r²SCAN, per eV and atom, summed from VASP's projections with a Gaussian of standard deviation 0.15 eV, and the two spectra in barns per eV and atom, are below. Rows with next to no filled states are left out.

| Binding energy (eV) | O s | O p | Na s | Na p | P s | P p | P d | V s | V p | V d | V f | As s | As p | As d | Nb s | Nb p | Nb d | Nb f | Cs s | Cs p | Cs d | At 1.5 keV | At 6 keV |
| --- | --- | --- | --- | --- | --- | --- | --- | --- | --- | --- | --- | --- | --- | --- | --- | --- | --- | --- | --- | --- | --- | --- | --- |
| -0.4 | 0.000 | 0.002 | 0.000 | 0.000 | 0.000 | 0.000 | 0.000 | 0.000 | 0.000 | 0.000 | 0.000 | 0.000 | 0.000 | 0.000 | 0.000 | 0.000 | 0.000 | 0.000 | 0.000 | 0.000 | 0.000 | 3.19 | 0.0713 |
| -0.2 | 0.000 | 0.038 | 0.000 | 0.000 | 0.000 | 0.000 | 0.000 | 0.000 | 0.000 | 0.000 | 0.000 | 0.000 | 0.000 | 0.000 | 0.000 | 0.000 | 0.000 | 0.000 | 0.000 | 0.001 | 0.000 | 11.5 | 0.256 |
| 0.0 | 0.000 | 0.184 | 0.000 | 0.000 | 0.000 | 0.000 | 0.000 | 0.000 | 0.000 | 0.000 | 0.001 | 0.000 | 0.000 | 0.000 | 0.000 | 0.000 | 0.000 | 0.000 | 0.000 | 0.004 | 0.001 | 28.2 | 0.628 |
| 0.2 | 0.000 | 0.310 | 0.000 | 0.001 | 0.000 | 0.000 | 0.000 | 0.000 | 0.000 | 0.000 | 0.006 | 0.000 | 0.000 | 0.000 | 0.000 | 0.000 | 0.000 | 0.001 | 0.000 | 0.007 | 0.002 | 54.8 | 1.25 |
| 0.4 | 0.000 | 0.635 | 0.000 | 0.001 | 0.000 | 0.000 | 0.000 | 0.000 | 0.001 | 0.000 | 0.020 | 0.000 | 0.000 | 0.000 | 0.000 | 0.002 | 0.001 | 0.005 | 0.000 | 0.015 | 0.003 | 90 | 2.14 |
| 0.6 | 0.000 | 0.811 | 0.000 | 0.002 | 0.000 | 0.000 | 0.000 | 0.000 | 0.001 | 0.001 | 0.017 | 0.000 | 0.000 | 0.000 | 0.000 | 0.006 | 0.002 | 0.013 | 0.000 | 0.021 | 0.005 | 122 | 3.1 |
| 0.8 | 0.001 | 0.656 | 0.000 | 0.002 | 0.000 | 0.000 | 0.000 | 0.000 | 0.002 | 0.001 | 0.005 | 0.000 | 0.000 | 0.001 | 0.000 | 0.021 | 0.004 | 0.012 | 0.001 | 0.021 | 0.006 | 142 | 3.89 |
| 1.0 | 0.001 | 0.527 | 0.001 | 0.002 | 0.000 | 0.000 | 0.001 | 0.000 | 0.007 | 0.001 | 0.001 | 0.000 | 0.000 | 0.006 | 0.000 | 0.029 | 0.005 | 0.003 | 0.001 | 0.022 | 0.005 | 153 | 4.44 |
| 1.2 | 0.001 | 0.545 | 0.001 | 0.003 | 0.000 | 0.000 | 0.005 | 0.001 | 0.029 | 0.003 | 0.000 | 0.000 | 0.001 | 0.012 | 0.001 | 0.012 | 0.003 | 0.001 | 0.002 | 0.027 | 0.004 | 160 | 4.76 |
| 1.4 | 0.002 | 0.662 | 0.002 | 0.004 | 0.000 | 0.001 | 0.016 | 0.001 | 0.048 | 0.004 | 0.000 | 0.000 | 0.001 | 0.010 | 0.006 | 0.003 | 0.002 | 0.001 | 0.002 | 0.033 | 0.005 | 155 | 4.7 |
| 1.6 | 0.002 | 0.520 | 0.002 | 0.004 | 0.000 | 0.001 | 0.016 | 0.003 | 0.026 | 0.003 | 0.001 | 0.000 | 0.000 | 0.006 | 0.019 | 0.001 | 0.002 | 0.005 | 0.002 | 0.022 | 0.004 | 129 | 4 |
| 1.8 | 0.003 | 0.320 | 0.002 | 0.003 | 0.000 | 0.000 | 0.009 | 0.013 | 0.006 | 0.003 | 0.002 | 0.000 | 0.000 | 0.003 | 0.019 | 0.000 | 0.002 | 0.005 | 0.001 | 0.013 | 0.002 | 100 | 3.13 |
| 2.0 | 0.003 | 0.260 | 0.003 | 0.003 | 0.000 | 0.000 | 0.009 | 0.034 | 0.001 | 0.005 | 0.006 | 0.000 | 0.000 | 0.001 | 0.005 | 0.000 | 0.005 | 0.001 | 0.001 | 0.010 | 0.001 | 95.6 | 2.68 |
| 2.2 | 0.002 | 0.234 | 0.002 | 0.002 | 0.000 | 0.000 | 0.004 | 0.021 | 0.001 | 0.029 | 0.004 | 0.000 | 0.000 | 0.000 | 0.001 | 0.000 | 0.035 | 0.001 | 0.000 | 0.015 | 0.001 | 133 | 2.93 |
| 2.4 | 0.003 | 0.454 | 0.001 | 0.002 | 0.000 | 0.000 | 0.001 | 0.004 | 0.002 | 0.116 | 0.002 | 0.000 | 0.000 | 0.000 | 0.000 | 0.001 | 0.125 | 0.002 | 0.001 | 0.037 | 0.003 | 200 | 3.69 |
| 2.6 | 0.006 | 0.675 | 0.002 | 0.004 | 0.000 | 0.000 | 0.000 | 0.001 | 0.004 | 0.212 | 0.005 | 0.000 | 0.000 | 0.000 | 0.000 | 0.002 | 0.177 | 0.005 | 0.003 | 0.042 | 0.003 | 234 | 3.98 |
| 2.8 | 0.005 | 0.516 | 0.005 | 0.004 | 0.000 | 0.000 | 0.000 | 0.001 | 0.004 | 0.202 | 0.007 | 0.000 | 0.000 | 0.000 | 0.000 | 0.001 | 0.112 | 0.004 | 0.002 | 0.024 | 0.002 | 188 | 3.06 |
| 3.0 | 0.002 | 0.168 | 0.004 | 0.001 | 0.000 | 0.000 | 0.000 | 0.001 | 0.002 | 0.075 | 0.003 | 0.000 | 0.000 | 0.000 | 0.000 | 0.000 | 0.030 | 0.001 | 0.001 | 0.007 | 0.001 | 98.9 | 1.58 |
| 3.2 | 0.000 | 0.017 | 0.000 | 0.000 | 0.000 | 0.000 | 0.000 | 0.000 | 0.000 | 0.008 | 0.000 | 0.000 | 0.000 | 0.000 | 0.000 | 0.000 | 0.003 | 0.000 | 0.000 | 0.001 | 0.000 | 35.5 | 0.594 |
| 3.4 | 0.000 | 0.003 | 0.000 | 0.000 | 0.000 | 0.000 | 0.000 | 0.000 | 0.000 | 0.000 | 0.000 | 0.000 | 0.001 | 0.000 | 0.000 | 0.000 | 0.000 | 0.000 | 0.000 | 0.001 | 0.000 | 20.2 | 0.479 |
| 3.6 | 0.003 | 0.037 | 0.000 | 0.000 | 0.000 | 0.001 | 0.000 | 0.000 | 0.000 | 0.000 | 0.000 | 0.000 | 0.013 | 0.000 | 0.000 | 0.000 | 0.000 | 0.000 | 0.000 | 0.005 | 0.000 | 41.1 | 1.1 |
| 3.8 | 0.010 | 0.128 | 0.000 | 0.001 | 0.000 | 0.008 | 0.000 | 0.000 | 0.000 | 0.000 | 0.000 | 0.000 | 0.039 | 0.000 | 0.000 | 0.000 | 0.000 | 0.000 | 0.000 | 0.015 | 0.001 | 75 | 1.97 |
| 4.0 | 0.018 | 0.208 | 0.001 | 0.001 | 0.000 | 0.035 | 0.000 | 0.000 | 0.000 | 0.000 | 0.000 | 0.000 | 0.040 | 0.000 | 0.000 | 0.000 | 0.000 | 0.000 | 0.001 | 0.020 | 0.001 | 89.6 | 2.28 |
| 4.2 | 0.014 | 0.159 | 0.000 | 0.001 | 0.000 | 0.044 | 0.000 | 0.000 | 0.000 | 0.000 | 0.000 | 0.000 | 0.012 | 0.000 | 0.000 | 0.000 | 0.000 | 0.000 | 0.000 | 0.015 | 0.001 | 68.7 | 1.69 |
| 4.4 | 0.003 | 0.037 | 0.000 | 0.000 | 0.000 | 0.012 | 0.000 | 0.000 | 0.000 | 0.000 | 0.000 | 0.000 | 0.001 | 0.000 | 0.000 | 0.000 | 0.000 | 0.000 | 0.000 | 0.003 | 0.000 | 33 | 0.792 |
| 4.6 | 0.000 | 0.002 | 0.000 | 0.000 | 0.000 | 0.001 | 0.000 | 0.000 | 0.000 | 0.000 | 0.000 | 0.000 | 0.000 | 0.000 | 0.000 | 0.000 | 0.000 | 0.000 | 0.000 | 0.000 | 0.000 | 9.54 | 0.224 |
| 5.6 | 0.000 | 0.000 | 0.000 | 0.000 | 0.000 | 0.000 | 0.000 | 0.000 | 0.000 | 0.000 | 0.000 | 0.000 | 0.000 | 0.000 | 0.000 | 0.000 | 0.000 | 0.000 | 0.000 | 0.000 | 0.000 | 11.4 | 0.466 |
| 5.8 | 0.003 | 0.005 | 0.000 | 0.000 | 0.003 | 0.000 | 0.000 | 0.000 | 0.000 | 0.000 | 0.000 | 0.000 | 0.000 | 0.000 | 0.000 | 0.000 | 0.000 | 0.000 | 0.000 | 0.008 | 0.000 | 48.8 | 2.1 |
| 6.0 | 0.013 | 0.021 | 0.000 | 0.000 | 0.013 | 0.000 | 0.000 | 0.000 | 0.000 | 0.000 | 0.000 | 0.000 | 0.000 | 0.000 | 0.000 | 0.000 | 0.000 | 0.000 | 0.000 | 0.043 | 0.000 | 160 | 7.3 |
| 6.2 | 0.011 | 0.019 | 0.000 | 0.000 | 0.010 | 0.000 | 0.000 | 0.000 | 0.000 | 0.000 | 0.000 | 0.001 | 0.000 | 0.000 | 0.000 | 0.000 | 0.000 | 0.000 | 0.000 | 0.179 | 0.000 | 411 | 19.5 |
| 6.4 | 0.007 | 0.018 | 0.000 | 0.000 | 0.003 | 0.000 | 0.000 | 0.000 | 0.000 | 0.001 | 0.000 | 0.004 | 0.000 | 0.000 | 0.000 | 0.000 | 0.001 | 0.000 | 0.000 | 0.633 | 0.000 | 773 | 37.2 |
| 6.6 | 0.007 | 0.023 | 0.000 | 0.000 | 0.002 | 0.000 | 0.000 | 0.000 | 0.000 | 0.002 | 0.000 | 0.005 | 0.001 | 0.000 | 0.000 | 0.000 | 0.001 | 0.000 | 0.000 | 0.901 | 0.000 | 1050 | 50.9 |
| 6.8 | 0.006 | 0.020 | 0.000 | 0.000 | 0.002 | 0.000 | 0.000 | 0.000 | 0.000 | 0.001 | 0.000 | 0.003 | 0.001 | 0.000 | 0.000 | 0.000 | 0.001 | 0.000 | 0.000 | 0.867 | 0.000 | 1140 | 55.1 |
| 7.0 | 0.006 | 0.020 | 0.000 | 0.000 | 0.002 | 0.000 | 0.000 | 0.000 | 0.000 | 0.001 | 0.000 | 0.004 | 0.001 | 0.000 | 0.000 | 0.000 | 0.001 | 0.000 | 0.000 | 0.827 | 0.000 | 1120 | 54 |
| 7.2 | 0.006 | 0.019 | 0.000 | 0.000 | 0.001 | 0.000 | 0.000 | 0.000 | 0.000 | 0.001 | 0.000 | 0.004 | 0.000 | 0.000 | 0.000 | 0.000 | 0.001 | 0.000 | 0.000 | 0.752 | 0.000 | 1100 | 53.3 |
| 7.4 | 0.007 | 0.022 | 0.000 | 0.000 | 0.001 | 0.001 | 0.000 | 0.000 | 0.000 | 0.002 | 0.000 | 0.003 | 0.001 | 0.000 | 0.000 | 0.000 | 0.002 | 0.000 | 0.000 | 0.872 | 0.000 | 1110 | 53.7 |
| 7.6 | 0.007 | 0.024 | 0.000 | 0.000 | 0.002 | 0.001 | 0.000 | 0.000 | 0.000 | 0.002 | 0.000 | 0.003 | 0.001 | 0.000 | 0.000 | 0.000 | 0.002 | 0.000 | 0.000 | 0.870 | 0.000 | 1020 | 49.5 |
| 7.8 | 0.008 | 0.024 | 0.000 | 0.000 | 0.003 | 0.001 | 0.000 | 0.000 | 0.000 | 0.001 | 0.000 | 0.006 | 0.001 | 0.000 | 0.000 | 0.000 | 0.001 | 0.000 | 0.000 | 0.578 | 0.000 | 764 | 36.9 |
| 8.0 | 0.011 | 0.026 | 0.000 | 0.000 | 0.004 | 0.000 | 0.000 | 0.000 | 0.000 | 0.000 | 0.000 | 0.017 | 0.000 | 0.000 | 0.000 | 0.000 | 0.000 | 0.000 | 0.000 | 0.250 | 0.000 | 438 | 21.1 |
| 8.2 | 0.006 | 0.013 | 0.000 | 0.000 | 0.001 | 0.000 | 0.000 | 0.000 | 0.000 | 0.000 | 0.000 | 0.012 | 0.000 | 0.000 | 0.000 | 0.000 | 0.000 | 0.000 | 0.000 | 0.059 | 0.000 | 186 | 8.89 |
| 8.4 | 0.001 | 0.002 | 0.000 | 0.000 | 0.000 | 0.000 | 0.000 | 0.000 | 0.000 | 0.000 | 0.000 | 0.002 | 0.000 | 0.000 | 0.000 | 0.000 | 0.000 | 0.000 | 0.000 | 0.005 | 0.000 | 55.1 | 2.62 |
| 15.8 | 0.001 | 0.000 | 0.000 | 0.000 | 0.000 | 0.000 | 0.000 | 0.000 | 0.000 | 0.000 | 0.000 | 0.000 | 0.000 | 0.000 | 0.000 | 0.000 | 0.000 | 0.000 | 0.000 | 0.000 | 0.000 | 39 | 0.794 |
| 16.0 | 0.039 | 0.000 | 0.000 | 0.000 | 0.000 | 0.000 | 0.000 | 0.000 | 0.000 | 0.000 | 0.000 | 0.000 | 0.000 | 0.000 | 0.000 | 0.003 | 0.003 | 0.000 | 0.000 | 0.000 | 0.000 | 160 | 3.25 |
| 16.2 | 0.296 | 0.001 | 0.000 | 0.001 | 0.000 | 0.000 | 0.000 | 0.000 | 0.001 | 0.002 | 0.000 | 0.000 | 0.000 | 0.000 | 0.000 | 0.020 | 0.021 | 0.003 | 0.001 | 0.001 | 0.000 | 393 | 7.96 |
| 16.4 | 0.620 | 0.002 | 0.000 | 0.002 | 0.000 | 0.000 | 0.000 | 0.000 | 0.017 | 0.020 | 0.003 | 0.000 | 0.000 | 0.000 | 0.000 | 0.030 | 0.033 | 0.005 | 0.002 | 0.001 | 0.000 | 612 | 12.4 |
| 16.6 | 0.654 | 0.002 | 0.001 | 0.002 | 0.000 | 0.000 | 0.000 | 0.000 | 0.042 | 0.050 | 0.008 | 0.000 | 0.000 | 0.000 | 0.004 | 0.009 | 0.010 | 0.003 | 0.003 | 0.001 | 0.000 | 648 | 13.2 |
| 16.8 | 0.410 | 0.002 | 0.000 | 0.001 | 0.000 | 0.000 | 0.000 | 0.005 | 0.019 | 0.023 | 0.006 | 0.000 | 0.000 | 0.000 | 0.012 | 0.001 | 0.001 | 0.006 | 0.003 | 0.001 | 0.000 | 509 | 10.6 |
| 17.0 | 0.239 | 0.002 | 0.000 | 0.001 | 0.000 | 0.000 | 0.000 | 0.021 | 0.002 | 0.002 | 0.009 | 0.000 | 0.000 | 0.000 | 0.006 | 0.000 | 0.000 | 0.003 | 0.002 | 0.001 | 0.000 | 342 | 7.35 |
| 17.2 | 0.154 | 0.001 | 0.000 | 0.001 | 0.000 | 0.000 | 0.000 | 0.017 | 0.000 | 0.000 | 0.007 | 0.000 | 0.003 | 0.001 | 0.001 | 0.000 | 0.000 | 0.000 | 0.001 | 0.000 | 0.000 | 250 | 5.39 |
| 17.4 | 0.198 | 0.004 | 0.000 | 0.001 | 0.000 | 0.000 | 0.000 | 0.002 | 0.000 | 0.000 | 0.001 | 0.000 | 0.016 | 0.006 | 0.000 | 0.000 | 0.000 | 0.000 | 0.001 | 0.000 | 0.000 | 233 | 4.85 |
| 17.6 | 0.204 | 0.004 | 0.000 | 0.001 | 0.000 | 0.003 | 0.001 | 0.000 | 0.000 | 0.000 | 0.000 | 0.000 | 0.016 | 0.006 | 0.000 | 0.000 | 0.000 | 0.000 | 0.001 | 0.000 | 0.000 | 236 | 4.78 |
| 17.8 | 0.196 | 0.006 | 0.000 | 0.001 | 0.000 | 0.020 | 0.007 | 0.000 | 0.000 | 0.000 | 0.000 | 0.000 | 0.003 | 0.001 | 0.000 | 0.000 | 0.000 | 0.000 | 0.002 | 0.000 | 0.000 | 223 | 4.45 |
| 18.0 | 0.201 | 0.007 | 0.000 | 0.001 | 0.000 | 0.025 | 0.008 | 0.000 | 0.000 | 0.000 | 0.000 | 0.000 | 0.000 | 0.000 | 0.000 | 0.000 | 0.000 | 0.000 | 0.002 | 0.000 | 0.000 | 175 | 3.46 |
| 18.2 | 0.046 | 0.002 | 0.000 | 0.000 | 0.000 | 0.006 | 0.002 | 0.000 | 0.000 | 0.000 | 0.000 | 0.000 | 0.000 | 0.000 | 0.000 | 0.000 | 0.000 | 0.000 | 0.000 | 0.000 | 0.000 | 92.4 | 1.83 |
| 18.4 | 0.002 | 0.000 | 0.000 | 0.000 | 0.000 | 0.000 | 0.000 | 0.000 | 0.000 | 0.000 | 0.000 | 0.000 | 0.000 | 0.000 | 0.000 | 0.000 | 0.000 | 0.000 | 0.000 | 0.000 | 0.000 | 28.8 | 0.569 |
| 19.2 | 0.000 | 0.000 | 0.000 | 0.000 | 0.000 | 0.000 | 0.000 | 0.000 | 0.000 | 0.000 | 0.000 | 0.000 | 0.000 | 0.000 | 0.000 | 0.000 | 0.000 | 0.000 | 0.000 | 0.000 | 0.000 | 11.2 | 0.415 |
| 19.4 | 0.011 | 0.001 | 0.000 | 0.000 | 0.000 | 0.000 | 0.000 | 0.000 | 0.000 | 0.000 | 0.000 | 0.004 | 0.000 | 0.000 | 0.000 | 0.000 | 0.000 | 0.000 | 0.002 | 0.000 | 0.000 | 39.9 | 1.62 |
| 19.6 | 0.050 | 0.003 | 0.000 | 0.001 | 0.000 | 0.000 | 0.000 | 0.000 | 0.000 | 0.000 | 0.000 | 0.019 | 0.000 | 0.000 | 0.000 | 0.000 | 0.000 | 0.000 | 0.009 | 0.000 | 0.000 | 97.4 | 4.75 |
| 19.8 | 0.040 | 0.003 | 0.000 | 0.001 | 0.001 | 0.000 | 0.000 | 0.000 | 0.000 | 0.000 | 0.000 | 0.015 | 0.000 | 0.000 | 0.000 | 0.000 | 0.000 | 0.000 | 0.052 | 0.000 | 0.000 | 200 | 11.8 |
| 20.0 | 0.015 | 0.001 | 0.000 | 0.000 | 0.004 | 0.000 | 0.000 | 0.000 | 0.000 | 0.000 | 0.000 | 0.002 | 0.000 | 0.000 | 0.000 | 0.000 | 0.000 | 0.000 | 0.245 | 0.000 | 0.000 | 357 | 23.1 |
| 20.2 | 0.020 | 0.002 | 0.000 | 0.000 | 0.007 | 0.000 | 0.000 | 0.000 | 0.000 | 0.000 | 0.000 | 0.001 | 0.000 | 0.000 | 0.000 | 0.000 | 0.000 | 0.000 | 0.402 | 0.000 | 0.000 | 516 | 34.1 |
| 20.4 | 0.036 | 0.003 | 0.000 | 0.001 | 0.014 | 0.000 | 0.000 | 0.000 | 0.000 | 0.000 | 0.000 | 0.001 | 0.000 | 0.000 | 0.000 | 0.000 | 0.000 | 0.000 | 0.358 | 0.000 | 0.000 | 665 | 44.1 |
| 20.6 | 0.033 | 0.003 | 0.000 | 0.001 | 0.013 | 0.000 | 0.000 | 0.000 | 0.000 | 0.000 | 0.000 | 0.001 | 0.000 | 0.000 | 0.000 | 0.000 | 0.000 | 0.000 | 0.638 | 0.000 | 0.000 | 805 | 53.9 |
| 20.8 | 0.017 | 0.001 | 0.000 | 0.001 | 0.005 | 0.000 | 0.000 | 0.000 | 0.000 | 0.000 | 0.000 | 0.001 | 0.000 | 0.000 | 0.000 | 0.000 | 0.000 | 0.000 | 0.738 | 0.000 | 0.000 | 760 | 51.4 |
| 21.0 | 0.009 | 0.001 | 0.000 | 0.001 | 0.003 | 0.000 | 0.000 | 0.000 | 0.000 | 0.000 | 0.000 | 0.000 | 0.000 | 0.000 | 0.000 | 0.000 | 0.000 | 0.000 | 0.272 | 0.000 | 0.000 | 469 | 31.8 |
| 21.2 | 0.001 | 0.000 | 0.000 | 0.000 | 0.000 | 0.000 | 0.000 | 0.000 | 0.000 | 0.000 | 0.000 | 0.000 | 0.000 | 0.000 | 0.000 | 0.000 | 0.000 | 0.000 | 0.025 | 0.000 | 0.000 | 176 | 11.9 |
| 21.4 | 0.000 | 0.000 | 0.000 | 0.000 | 0.000 | 0.000 | 0.000 | 0.000 | 0.000 | 0.000 | 0.000 | 0.000 | 0.000 | 0.000 | 0.000 | 0.000 | 0.000 | 0.000 | 0.001 | 0.000 | 0.000 | 47.2 | 2.63 |
| 21.6 | 0.000 | 0.000 | 0.000 | 0.018 | 0.000 | 0.000 | 0.000 | 0.000 | 0.000 | 0.000 | 0.000 | 0.000 | 0.000 | 0.000 | 0.000 | 0.000 | 0.000 | 0.000 | 0.000 | 0.000 | 0.000 | 50 | 0.627 |
| 21.8 | 0.001 | 0.000 | 0.000 | 0.218 | 0.000 | 0.000 | 0.000 | 0.000 | 0.000 | 0.000 | 0.000 | 0.000 | 0.000 | 0.000 | 0.000 | 0.000 | 0.000 | 0.000 | 0.000 | 0.000 | 0.000 | 131 | 0.907 |
| 22.0 | 0.002 | 0.000 | 0.000 | 0.710 | 0.000 | 0.000 | 0.000 | 0.000 | 0.000 | 0.000 | 0.000 | 0.000 | 0.000 | 0.000 | 0.000 | 0.000 | 0.000 | 0.000 | 0.001 | 0.000 | 0.000 | 220 | 1.49 |
| 22.2 | 0.002 | 0.000 | 0.000 | 0.713 | 0.000 | 0.000 | 0.000 | 0.000 | 0.000 | 0.000 | 0.000 | 0.000 | 0.000 | 0.000 | 0.000 | 0.000 | 0.000 | 0.000 | 0.001 | 0.000 | 0.000 | 216 | 1.46 |
| 22.4 | 0.001 | 0.000 | 0.000 | 0.173 | 0.000 | 0.000 | 0.000 | 0.000 | 0.000 | 0.000 | 0.000 | 0.000 | 0.000 | 0.000 | 0.000 | 0.000 | 0.000 | 0.000 | 0.000 | 0.000 | 0.000 | 122 | 0.826 |
| 22.6 | 0.000 | 0.000 | 0.000 | 0.008 | 0.000 | 0.000 | 0.000 | 0.000 | 0.000 | 0.000 | 0.000 | 0.000 | 0.000 | 0.000 | 0.000 | 0.000 | 0.000 | 0.000 | 0.000 | 0.000 | 0.000 | 39.1 | 0.264 |
| 30.4 | 0.000 | 0.000 | 0.000 | 0.000 | 0.000 | 0.000 | 0.000 | 0.000 | 0.000 | 0.000 | 0.000 | 0.000 | 0.000 | 0.000 | 0.000 | 0.010 | 0.000 | 0.000 | 0.000 | 0.000 | 0.000 | 214 | 7.31 |
| 30.6 | 0.004 | 0.002 | 0.000 | 0.000 | 0.000 | 0.000 | 0.000 | 0.000 | 0.000 | 0.000 | 0.000 | 0.000 | 0.000 | 0.000 | 0.000 | 0.177 | 0.000 | 0.000 | 0.000 | 0.000 | 0.000 | 600 | 20.5 |
| 30.8 | 0.014 | 0.007 | 0.000 | 0.000 | 0.000 | 0.000 | 0.000 | 0.000 | 0.000 | 0.000 | 0.000 | 0.000 | 0.000 | 0.000 | 0.000 | 0.575 | 0.001 | 0.000 | 0.000 | 0.000 | 0.000 | 921 | 31.4 |
| 31.0 | 0.009 | 0.004 | 0.000 | 0.000 | 0.000 | 0.000 | 0.000 | 0.000 | 0.000 | 0.000 | 0.000 | 0.000 | 0.000 | 0.000 | 0.000 | 0.357 | 0.000 | 0.000 | 0.000 | 0.000 | 0.000 | 775 | 26.4 |
| 31.2 | 0.001 | 0.000 | 0.000 | 0.000 | 0.000 | 0.000 | 0.000 | 0.000 | 0.000 | 0.000 | 0.000 | 0.000 | 0.000 | 0.000 | 0.000 | 0.042 | 0.000 | 0.000 | 0.000 | 0.000 | 0.000 | 357 | 12.2 |
| 31.4 | 0.000 | 0.000 | 0.000 | 0.000 | 0.000 | 0.000 | 0.000 | 0.000 | 0.000 | 0.000 | 0.000 | 0.000 | 0.000 | 0.000 | 0.000 | 0.001 | 0.000 | 0.000 | 0.000 | 0.000 | 0.000 | 90.1 | 3.08 |

The peaks at 1.5 keV are below. A peak's place in LAK is the energy that has the same share of the electrons above it.

| Phase | Binding energy (eV) | In LAK (eV) | Height (b/eV per atom) | Made of |
| --- | --- | --- | --- | --- |
| F2-5 | 1.3 ± <0.1 | 1.3 | 160 | Cs p 40%, O p 29%, V p 10% |
| F2-5 | 2.6 ± <0.1 | 2.6 | 234 | Nb d 45%, Cs p 18%, O p 18%, V d 10% |
| F2-5 | 4.0 ± <0.1 | 4.0 | 89.6 | As p 34%, Cs p 23%, O s 16%, O p 14% |
| F2-5 | 6.8 ± <0.1 | 6.8 | 1140 | Cs p 98% |
| F2-5 | 16.5 ± 0.5 | 17.0 | 658 | O s 90% |
| F2-5 | 20.7 ± <0.1 | 20.7 | 818 | Cs s 96% |
| F2-5 | 22.1 ± 0.2 | 22.3 | 233 | Na p 99% |
| F2-5 | 30.8 ± 0.2 | 31.0 | 921 | Nb p 99% |

### Cs15Na3Nb2V2AsPO24, polymorph F2, ordering F2-16

In r²SCAN, on a 4×3×2 mesh, the highest filled level is at 2.0865 eV. The settings and the last cycles are below, and then, as a sample of VASP's projections, those of the highest filled band at the first k-point. The atoms are 24 O, 3 Na, 1 P, 2 V, 1 As, 2 Nb, 15 Cs, in that order.

```
ENCUT = 500
ISMEAR = 0
SIGMA = 0.03
METAGGA = R2SCAN
LORBIT = 1
RWIGS = 0.85 1.45 1.1 1.45 1.19 1.45 1.45

       N       E                     dE             d eps       ncg     rms          rms(c)
DAV:   9    -0.773680456215E+03    0.50287E-03   -0.95180E-04  9128   0.247E-01    0.984E-02
DAV:  10    -0.773680433898E+03    0.22317E-04   -0.10494E-04  5952   0.751E-02
   1 F= -.77368043E+03 E0= -.77368043E+03  d E =-.201167E-31

band   186 # energy    2.08652309 # occ.  2.00000000
ion      s     py     pz     px    dxy    dyz    dz2    dxz  x2-y2  fy3x2   fxyz   fyz2    fz3   fxz2   fzx2    fx3    tot
    1  0.000  0.113  0.001  0.001  0.000  0.000  0.000  0.000  0.000  0.000  0.000  0.000  0.000  0.000  0.000  0.000  0.115
    2  0.000  0.000  0.000  0.000  0.000  0.000  0.000  0.000  0.000  0.000  0.000  0.000  0.000  0.000  0.000  0.000  0.000
    3  0.000  0.000  0.000  0.000  0.000  0.000  0.000  0.000  0.000  0.000  0.000  0.000  0.000  0.000  0.000  0.000  0.000
    4  0.000  0.069  0.062  0.120  0.000  0.000  0.000  0.000  0.000  0.000  0.000  0.000  0.000  0.000  0.000  0.000  0.251
    5  0.000  0.000  0.000  0.000  0.000  0.000  0.000  0.000  0.000  0.000  0.000  0.000  0.000  0.000  0.000  0.000  0.001
    6  0.000  0.000  0.000  0.000  0.000  0.000  0.000  0.000  0.000  0.000  0.000  0.000  0.000  0.000  0.000  0.000  0.000
    7  0.000  0.000  0.000  0.000  0.000  0.000  0.000  0.000  0.000  0.000  0.000  0.000  0.000  0.000  0.000  0.000  0.000
    8  0.000  0.000  0.000  0.000  0.000  0.000  0.000  0.000  0.000  0.000  0.000  0.000  0.000  0.000  0.000  0.000  0.000
    9  0.000  0.101  0.048  0.099  0.000  0.000  0.000  0.000  0.000  0.000  0.000  0.000  0.000  0.000  0.000  0.000  0.249
   10  0.000  0.001  0.000  0.000  0.000  0.000  0.000  0.000  0.000  0.000  0.000  0.000  0.000  0.000  0.000  0.000  0.001
   11  0.000  0.000  0.000  0.000  0.000  0.000  0.000  0.000  0.000  0.000  0.000  0.000  0.000  0.000  0.000  0.000  0.000
   12  0.000  0.054  0.000  0.000  0.000  0.000  0.000  0.000  0.000  0.000  0.000  0.000  0.000  0.000  0.000  0.000  0.055
   13  0.000  0.000  0.000  0.000  0.000  0.000  0.000  0.000  0.000  0.000  0.000  0.000  0.000  0.000  0.000  0.000  0.000
   14  0.000  0.000  0.000  0.001  0.000  0.000  0.000  0.000  0.000  0.000  0.000  0.000  0.000  0.000  0.000  0.000  0.001
   15  0.000  0.000  0.000  0.000  0.000  0.000  0.000  0.000  0.000  0.000  0.000  0.000  0.000  0.000  0.000  0.000  0.001
   16  0.000  0.000  0.000  0.000  0.000  0.000  0.000  0.000  0.000  0.000  0.000  0.000  0.000  0.000  0.000  0.000  0.000
   17  0.000  0.002  0.000  0.000  0.000  0.000  0.000  0.000  0.000  0.000  0.000  0.000  0.000  0.000  0.000  0.000  0.002
   18  0.000  0.000  0.000  0.000  0.000  0.000  0.000  0.000  0.000  0.000  0.000  0.000  0.000  0.000  0.000  0.000  0.000
   19  0.000  0.000  0.000  0.000  0.000  0.000  0.000  0.000  0.000  0.000  0.000  0.000  0.000  0.000  0.000  0.000  0.000
   20  0.000  0.000  0.000  0.000  0.000  0.000  0.000  0.000  0.000  0.000  0.000  0.000  0.000  0.000  0.000  0.000  0.000
   21  0.000  0.000  0.001  0.001  0.000  0.000  0.000  0.000  0.000  0.000  0.000  0.000  0.000  0.000  0.000  0.000  0.002
   22  0.000  0.000  0.000  0.000  0.000  0.000  0.000  0.000  0.000  0.000  0.000  0.000  0.000  0.000  0.000  0.000  0.000
   23  0.000  0.000  0.000  0.000  0.000  0.000  0.000  0.000  0.000  0.000  0.000  0.000  0.000  0.000  0.000  0.000  0.000
   24  0.000  0.000  0.000  0.000  0.000  0.000  0.000  0.000  0.000  0.000  0.000  0.000  0.000  0.000  0.000  0.000  0.000
   25  0.000  0.000  0.000  0.000  0.000  0.000  0.000  0.000  0.000  0.000  0.000  0.000  0.000  0.000  0.000  0.000  0.002
   26  0.000  0.000  0.000  0.000  0.000  0.000  0.000  0.000  0.000  0.000  0.000  0.000  0.000  0.000  0.000  0.000  0.000
   27  0.000  0.000  0.000  0.000  0.000  0.000  0.000  0.000  0.000  0.000  0.000  0.000  0.000  0.000  0.000  0.000  0.000
   28  0.000  0.000  0.000  0.000  0.000  0.000  0.000  0.000  0.000  0.009  0.001  0.003  0.000  0.000  0.000  0.000  0.013
   29  0.000  0.000  0.000  0.000  0.000  0.000  0.000  0.000  0.000  0.000  0.000  0.000  0.000  0.000  0.000  0.000  0.001
   30  0.000  0.000  0.000  0.000  0.000  0.000  0.000  0.000  0.000  0.000  0.000  0.000  0.000  0.000  0.000  0.000  0.000
   31  0.000  0.000  0.000  0.000  0.000  0.000  0.000  0.000  0.000  0.000  0.000  0.000  0.000  0.000  0.000  0.000  0.000
   32  0.000  0.000  0.000  0.000  0.000  0.000  0.000  0.000  0.000  0.000  0.000  0.000  0.000  0.000  0.000  0.000  0.000
   33  0.000  0.000  0.000  0.000  0.000  0.000  0.000  0.000  0.000  0.000  0.000  0.000  0.000  0.000  0.000  0.000  0.000
   34  0.000  0.000  0.001  0.000  0.000  0.000  0.000  0.000  0.000  0.000  0.000  0.000  0.000  0.000  0.000  0.000  0.002
   35  0.000  0.000  0.000  0.000  0.000  0.000  0.000  0.000  0.000  0.000  0.000  0.000  0.000  0.000  0.000  0.000  0.000
   36  0.000  0.000  0.000  0.000  0.000  0.000  0.000  0.000  0.000  0.000  0.000  0.000  0.000  0.000  0.000  0.000  0.001
   37  0.000  0.000  0.001  0.000  0.000  0.000  0.000  0.000  0.000  0.000  0.000  0.000  0.000  0.000  0.000  0.000  0.003
   38  0.000  0.000  0.000  0.000  0.000  0.000  0.000  0.000  0.000  0.000  0.000  0.000  0.000  0.000  0.000  0.000  0.000
   39  0.000  0.001  0.000  0.000  0.000  0.000  0.000  0.000  0.000  0.000  0.000  0.000  0.000  0.000  0.000  0.000  0.002
   40  0.000  0.000  0.000  0.000  0.000  0.000  0.000  0.000  0.000  0.000  0.000  0.000  0.000  0.000  0.000  0.000  0.000
   41  0.000  0.000  0.000  0.000  0.000  0.000  0.000  0.000  0.000  0.000  0.000  0.000  0.000  0.000  0.000  0.000  0.000
   42  0.000  0.001  0.000  0.001  0.000  0.000  0.000  0.000  0.000  0.000  0.000  0.000  0.000  0.000  0.000  0.000  0.002
   43  0.000  0.000  0.001  0.000  0.000  0.000  0.000  0.000  0.000  0.000  0.000  0.000  0.000  0.000  0.000  0.000  0.002
   44  0.000  0.000  0.000  0.000  0.000  0.000  0.000  0.000  0.000  0.000  0.000  0.000  0.000  0.000  0.000  0.000  0.001
   45  0.000  0.001  0.000  0.000  0.000  0.000  0.000  0.000  0.000  0.000  0.000  0.000  0.000  0.000  0.000  0.000  0.001
   46  0.000  0.008  0.000  0.000  0.000  0.000  0.000  0.000  0.000  0.000  0.000  0.000  0.000  0.000  0.000  0.000  0.009
   47  0.000  0.000  0.000  0.000  0.000  0.000  0.000  0.000  0.000  0.000  0.000  0.000  0.000  0.000  0.000  0.000  0.000
   48  0.000  0.000  0.000  0.000  0.000  0.000  0.000  0.000  0.000  0.000  0.000  0.000  0.000  0.000  0.000  0.000  0.000
tot    0.001  0.355  0.117  0.225  0.001  0.001  0.001  0.001  0.001  0.010  0.001  0.003  0.000  0.000  0.000  0.001  0.718
```

In LAK, on a 4×3×2 mesh, the highest filled level is at 2.1796 eV. The settings and the last cycles are below, and then, as a sample of VASP's projections, those of the highest filled band at the first k-point. The atoms are 24 O, 3 Na, 1 P, 2 V, 1 As, 2 Nb, 15 Cs, in that order.

```
ENCUT = 500
ISMEAR = 0
SIGMA = 0.03
METAGGA = LAK
LORBIT = 1
RWIGS = 0.85 1.45 1.1 1.45 1.19 1.45 1.45

       N       E                     dE             d eps       ncg     rms          rms(c)
DAV:   8     0.328169444648E+03    0.51220E-04   -0.75631E-04  9624   0.130E-01    0.107E-01
DAV:   9     0.328169492041E+03    0.47394E-04   -0.13605E-04  6376   0.109E-01
   1 F= 0.32816949E+03 E0= 0.32816949E+03  d E =-.115743E-14

band   186 # energy    2.17955315 # occ.  2.00000000
ion      s     py     pz     px    dxy    dyz    dz2    dxz  x2-y2  fy3x2   fxyz   fyz2    fz3   fxz2   fzx2    fx3    tot
    1  0.000  0.116  0.001  0.001  0.000  0.000  0.000  0.000  0.000  0.000  0.000  0.000  0.000  0.000  0.000  0.000  0.118
    2  0.000  0.000  0.000  0.000  0.000  0.000  0.000  0.000  0.000  0.000  0.000  0.000  0.000  0.000  0.000  0.000  0.000
    3  0.000  0.000  0.000  0.000  0.000  0.000  0.000  0.000  0.000  0.000  0.000  0.000  0.000  0.000  0.000  0.000  0.000
    4  0.000  0.068  0.060  0.120  0.000  0.000  0.000  0.000  0.000  0.000  0.000  0.000  0.000  0.000  0.000  0.000  0.248
    5  0.000  0.000  0.000  0.000  0.000  0.000  0.000  0.000  0.000  0.000  0.000  0.000  0.000  0.000  0.000  0.000  0.001
    6  0.000  0.000  0.000  0.000  0.000  0.000  0.000  0.000  0.000  0.000  0.000  0.000  0.000  0.000  0.000  0.000  0.000
    7  0.000  0.000  0.000  0.000  0.000  0.000  0.000  0.000  0.000  0.000  0.000  0.000  0.000  0.000  0.000  0.000  0.000
    8  0.000  0.000  0.000  0.000  0.000  0.000  0.000  0.000  0.000  0.000  0.000  0.000  0.000  0.000  0.000  0.000  0.000
    9  0.000  0.101  0.047  0.101  0.000  0.000  0.000  0.000  0.000  0.000  0.000  0.000  0.000  0.000  0.000  0.000  0.249
   10  0.000  0.001  0.000  0.000  0.000  0.000  0.000  0.000  0.000  0.000  0.000  0.000  0.000  0.000  0.000  0.000  0.001
   11  0.000  0.000  0.000  0.000  0.000  0.000  0.000  0.000  0.000  0.000  0.000  0.000  0.000  0.000  0.000  0.000  0.000
   12  0.000  0.052  0.000  0.000  0.000  0.000  0.000  0.000  0.000  0.000  0.000  0.000  0.000  0.000  0.000  0.000  0.053
   13  0.000  0.000  0.000  0.000  0.000  0.000  0.000  0.000  0.000  0.000  0.000  0.000  0.000  0.000  0.000  0.000  0.000
   14  0.000  0.000  0.000  0.001  0.000  0.000  0.000  0.000  0.000  0.000  0.000  0.000  0.000  0.000  0.000  0.000  0.001
   15  0.000  0.001  0.000  0.000  0.000  0.000  0.000  0.000  0.000  0.000  0.000  0.000  0.000  0.000  0.000  0.000  0.001
   16  0.000  0.000  0.000  0.000  0.000  0.000  0.000  0.000  0.000  0.000  0.000  0.000  0.000  0.000  0.000  0.000  0.000
   17  0.000  0.002  0.000  0.000  0.000  0.000  0.000  0.000  0.000  0.000  0.000  0.000  0.000  0.000  0.000  0.000  0.002
   18  0.000  0.000  0.000  0.000  0.000  0.000  0.000  0.000  0.000  0.000  0.000  0.000  0.000  0.000  0.000  0.000  0.000
   19  0.000  0.000  0.000  0.000  0.000  0.000  0.000  0.000  0.000  0.000  0.000  0.000  0.000  0.000  0.000  0.000  0.000
   20  0.000  0.000  0.000  0.000  0.000  0.000  0.000  0.000  0.000  0.000  0.000  0.000  0.000  0.000  0.000  0.000  0.000
   21  0.000  0.000  0.001  0.001  0.000  0.000  0.000  0.000  0.000  0.000  0.000  0.000  0.000  0.000  0.000  0.000  0.002
   22  0.000  0.000  0.000  0.000  0.000  0.000  0.000  0.000  0.000  0.000  0.000  0.000  0.000  0.000  0.000  0.000  0.000
   23  0.000  0.000  0.000  0.000  0.000  0.000  0.000  0.000  0.000  0.000  0.000  0.000  0.000  0.000  0.000  0.000  0.000
   24  0.000  0.000  0.000  0.000  0.000  0.000  0.000  0.000  0.000  0.000  0.000  0.000  0.000  0.000  0.000  0.000  0.001
   25  0.000  0.000  0.000  0.000  0.000  0.000  0.000  0.000  0.000  0.000  0.000  0.000  0.000  0.000  0.000  0.000  0.002
   26  0.000  0.000  0.000  0.000  0.000  0.000  0.000  0.000  0.000  0.000  0.000  0.000  0.000  0.000  0.000  0.000  0.000
   27  0.000  0.000  0.000  0.000  0.000  0.000  0.000  0.000  0.000  0.000  0.000  0.000  0.000  0.000  0.000  0.000  0.000
   28  0.000  0.000  0.000  0.000  0.000  0.000  0.000  0.000  0.000  0.009  0.001  0.003  0.000  0.000  0.000  0.000  0.013
   29  0.000  0.000  0.000  0.000  0.000  0.000  0.000  0.000  0.000  0.000  0.000  0.000  0.000  0.000  0.000  0.000  0.001
   30  0.000  0.000  0.000  0.000  0.000  0.000  0.000  0.000  0.000  0.000  0.000  0.000  0.000  0.000  0.000  0.000  0.000
   31  0.000  0.000  0.000  0.000  0.000  0.000  0.000  0.000  0.000  0.000  0.000  0.000  0.000  0.000  0.000  0.000  0.000
   32  0.000  0.000  0.000  0.000  0.000  0.000  0.000  0.000  0.000  0.000  0.000  0.000  0.000  0.000  0.000  0.000  0.000
   33  0.000  0.000  0.000  0.000  0.000  0.000  0.000  0.000  0.000  0.000  0.000  0.000  0.000  0.000  0.000  0.000  0.000
   34  0.000  0.000  0.001  0.000  0.000  0.000  0.000  0.000  0.000  0.000  0.000  0.000  0.000  0.000  0.000  0.000  0.002
   35  0.000  0.000  0.000  0.000  0.000  0.000  0.000  0.000  0.000  0.000  0.000  0.000  0.000  0.000  0.000  0.000  0.000
   36  0.000  0.000  0.000  0.000  0.000  0.000  0.000  0.000  0.000  0.000  0.000  0.000  0.000  0.000  0.000  0.000  0.001
   37  0.000  0.000  0.001  0.000  0.000  0.000  0.000  0.000  0.000  0.000  0.000  0.000  0.000  0.000  0.000  0.000  0.003
   38  0.000  0.000  0.000  0.000  0.000  0.000  0.000  0.000  0.000  0.000  0.000  0.000  0.000  0.000  0.000  0.000  0.000
   39  0.000  0.001  0.000  0.000  0.000  0.000  0.000  0.000  0.000  0.000  0.000  0.000  0.000  0.000  0.000  0.000  0.002
   40  0.000  0.000  0.000  0.000  0.000  0.000  0.000  0.000  0.000  0.000  0.000  0.000  0.000  0.000  0.000  0.000  0.000
   41  0.000  0.000  0.000  0.000  0.000  0.000  0.000  0.000  0.000  0.000  0.000  0.000  0.000  0.000  0.000  0.000  0.000
   42  0.000  0.001  0.000  0.001  0.000  0.000  0.000  0.000  0.000  0.000  0.000  0.000  0.000  0.000  0.000  0.000  0.003
   43  0.000  0.000  0.001  0.000  0.000  0.000  0.000  0.000  0.000  0.000  0.000  0.000  0.000  0.000  0.000  0.000  0.002
   44  0.000  0.000  0.000  0.000  0.000  0.000  0.000  0.000  0.000  0.000  0.000  0.000  0.000  0.000  0.000  0.000  0.001
   45  0.000  0.001  0.000  0.000  0.000  0.000  0.000  0.000  0.000  0.000  0.000  0.000  0.000  0.000  0.000  0.000  0.001
   46  0.000  0.008  0.000  0.000  0.000  0.000  0.000  0.000  0.000  0.000  0.000  0.000  0.000  0.000  0.000  0.000  0.009
   47  0.000  0.000  0.000  0.000  0.000  0.000  0.000  0.000  0.000  0.000  0.000  0.000  0.000  0.000  0.000  0.000  0.000
   48  0.000  0.000  0.000  0.000  0.000  0.000  0.000  0.000  0.000  0.000  0.000  0.000  0.000  0.000  0.000  0.000  0.000
tot    0.001  0.355  0.114  0.227  0.001  0.001  0.001  0.001  0.001  0.010  0.001  0.003  0.000  0.000  0.000  0.001  0.717
```

The filled states of r²SCAN, per eV and atom, summed from VASP's projections with a Gaussian of standard deviation 0.15 eV, and the two spectra in barns per eV and atom, are below. Rows with next to no filled states are left out.

| Binding energy (eV) | O s | O p | Na s | Na p | P s | P p | P d | V s | V p | V d | V f | As s | As p | As d | Nb s | Nb p | Nb d | Nb f | Cs s | Cs p | Cs d | At 1.5 keV | At 6 keV |
| --- | --- | --- | --- | --- | --- | --- | --- | --- | --- | --- | --- | --- | --- | --- | --- | --- | --- | --- | --- | --- | --- | --- | --- |
| -0.4 | 0.000 | 0.002 | 0.000 | 0.000 | 0.000 | 0.000 | 0.000 | 0.000 | 0.000 | 0.000 | 0.000 | 0.000 | 0.000 | 0.000 | 0.000 | 0.000 | 0.000 | 0.000 | 0.000 | 0.000 | 0.000 | 3.18 | 0.0711 |
| -0.2 | 0.000 | 0.037 | 0.000 | 0.000 | 0.000 | 0.000 | 0.000 | 0.000 | 0.000 | 0.000 | 0.000 | 0.000 | 0.000 | 0.000 | 0.000 | 0.000 | 0.000 | 0.000 | 0.000 | 0.001 | 0.000 | 11.5 | 0.256 |
| 0.0 | 0.000 | 0.183 | 0.000 | 0.000 | 0.000 | 0.000 | 0.000 | 0.000 | 0.000 | 0.000 | 0.000 | 0.000 | 0.000 | 0.000 | 0.000 | 0.000 | 0.000 | 0.000 | 0.000 | 0.004 | 0.001 | 28.3 | 0.629 |
| 0.2 | 0.000 | 0.315 | 0.000 | 0.001 | 0.000 | 0.000 | 0.000 | 0.000 | 0.000 | 0.000 | 0.006 | 0.000 | 0.000 | 0.000 | 0.000 | 0.000 | 0.000 | 0.001 | 0.000 | 0.007 | 0.002 | 54.9 | 1.24 |
| 0.4 | 0.000 | 0.639 | 0.000 | 0.001 | 0.000 | 0.000 | 0.000 | 0.000 | 0.000 | 0.000 | 0.020 | 0.000 | 0.000 | 0.000 | 0.000 | 0.002 | 0.001 | 0.005 | 0.000 | 0.015 | 0.003 | 89 | 2.09 |
| 0.6 | 0.000 | 0.803 | 0.001 | 0.002 | 0.000 | 0.000 | 0.000 | 0.000 | 0.001 | 0.001 | 0.017 | 0.000 | 0.000 | 0.000 | 0.000 | 0.006 | 0.002 | 0.013 | 0.000 | 0.020 | 0.005 | 117 | 2.83 |
| 0.8 | 0.001 | 0.657 | 0.001 | 0.002 | 0.000 | 0.000 | 0.000 | 0.000 | 0.002 | 0.001 | 0.005 | 0.000 | 0.000 | 0.001 | 0.000 | 0.021 | 0.004 | 0.012 | 0.001 | 0.021 | 0.006 | 128 | 3.22 |
| 1.0 | 0.001 | 0.540 | 0.001 | 0.002 | 0.000 | 0.000 | 0.001 | 0.000 | 0.007 | 0.001 | 0.001 | 0.000 | 0.000 | 0.006 | 0.001 | 0.029 | 0.005 | 0.003 | 0.001 | 0.023 | 0.005 | 131 | 3.36 |
| 1.2 | 0.001 | 0.545 | 0.001 | 0.003 | 0.000 | 0.000 | 0.005 | 0.001 | 0.029 | 0.003 | 0.000 | 0.000 | 0.001 | 0.012 | 0.001 | 0.012 | 0.003 | 0.001 | 0.002 | 0.028 | 0.004 | 134 | 3.48 |
| 1.4 | 0.002 | 0.653 | 0.002 | 0.004 | 0.000 | 0.001 | 0.016 | 0.001 | 0.048 | 0.005 | 0.000 | 0.000 | 0.000 | 0.009 | 0.005 | 0.003 | 0.002 | 0.001 | 0.002 | 0.033 | 0.005 | 133 | 3.6 |
| 1.6 | 0.003 | 0.537 | 0.002 | 0.003 | 0.000 | 0.001 | 0.015 | 0.003 | 0.027 | 0.004 | 0.001 | 0.000 | 0.000 | 0.006 | 0.019 | 0.001 | 0.002 | 0.005 | 0.002 | 0.024 | 0.004 | 120 | 3.5 |
| 1.8 | 0.003 | 0.328 | 0.001 | 0.002 | 0.000 | 0.000 | 0.009 | 0.018 | 0.006 | 0.003 | 0.003 | 0.000 | 0.000 | 0.002 | 0.019 | 0.000 | 0.002 | 0.005 | 0.001 | 0.013 | 0.002 | 99.9 | 3.1 |
| 2.0 | 0.003 | 0.260 | 0.002 | 0.002 | 0.000 | 0.000 | 0.009 | 0.035 | 0.001 | 0.005 | 0.007 | 0.000 | 0.000 | 0.000 | 0.005 | 0.000 | 0.005 | 0.001 | 0.001 | 0.011 | 0.002 | 95.3 | 2.69 |
| 2.2 | 0.002 | 0.207 | 0.001 | 0.001 | 0.000 | 0.000 | 0.004 | 0.015 | 0.001 | 0.027 | 0.003 | 0.000 | 0.000 | 0.000 | 0.001 | 0.000 | 0.035 | 0.001 | 0.000 | 0.014 | 0.001 | 130 | 2.84 |
| 2.4 | 0.003 | 0.450 | 0.001 | 0.002 | 0.000 | 0.000 | 0.001 | 0.002 | 0.002 | 0.116 | 0.002 | 0.000 | 0.000 | 0.000 | 0.000 | 0.001 | 0.127 | 0.002 | 0.001 | 0.036 | 0.002 | 198 | 3.62 |
| 2.6 | 0.006 | 0.686 | 0.002 | 0.004 | 0.000 | 0.000 | 0.000 | 0.001 | 0.004 | 0.224 | 0.005 | 0.000 | 0.000 | 0.000 | 0.000 | 0.002 | 0.176 | 0.005 | 0.003 | 0.043 | 0.004 | 234 | 3.96 |
| 2.8 | 0.005 | 0.504 | 0.005 | 0.004 | 0.000 | 0.000 | 0.000 | 0.001 | 0.003 | 0.193 | 0.006 | 0.000 | 0.000 | 0.000 | 0.000 | 0.001 | 0.112 | 0.004 | 0.003 | 0.024 | 0.002 | 187 | 3.04 |
| 3.0 | 0.001 | 0.164 | 0.003 | 0.001 | 0.000 | 0.000 | 0.000 | 0.000 | 0.001 | 0.071 | 0.003 | 0.000 | 0.000 | 0.000 | 0.000 | 0.000 | 0.030 | 0.001 | 0.001 | 0.006 | 0.001 | 97.4 | 1.55 |
| 3.2 | 0.000 | 0.018 | 0.001 | 0.000 | 0.000 | 0.000 | 0.000 | 0.000 | 0.000 | 0.009 | 0.000 | 0.000 | 0.000 | 0.000 | 0.000 | 0.000 | 0.003 | 0.000 | 0.000 | 0.001 | 0.000 | 33.8 | 0.546 |
| 3.4 | 0.000 | 0.002 | 0.000 | 0.000 | 0.000 | 0.000 | 0.000 | 0.000 | 0.000 | 0.000 | 0.000 | 0.000 | 0.000 | 0.000 | 0.000 | 0.000 | 0.000 | 0.000 | 0.000 | 0.000 | 0.000 | 14.9 | 0.318 |
| 3.6 | 0.001 | 0.019 | 0.000 | 0.000 | 0.000 | 0.000 | 0.000 | 0.000 | 0.000 | 0.000 | 0.000 | 0.000 | 0.007 | 0.000 | 0.000 | 0.000 | 0.000 | 0.000 | 0.000 | 0.002 | 0.000 | 30.9 | 0.779 |
| 3.8 | 0.008 | 0.107 | 0.001 | 0.001 | 0.000 | 0.008 | 0.000 | 0.000 | 0.000 | 0.000 | 0.000 | 0.000 | 0.031 | 0.000 | 0.000 | 0.000 | 0.000 | 0.000 | 0.000 | 0.010 | 0.000 | 67.4 | 1.69 |
| 4.0 | 0.019 | 0.234 | 0.002 | 0.002 | 0.000 | 0.038 | 0.000 | 0.000 | 0.000 | 0.000 | 0.000 | 0.000 | 0.047 | 0.001 | 0.000 | 0.000 | 0.000 | 0.000 | 0.000 | 0.021 | 0.001 | 92.1 | 2.28 |
| 4.2 | 0.016 | 0.179 | 0.001 | 0.001 | 0.000 | 0.043 | 0.000 | 0.000 | 0.000 | 0.000 | 0.000 | 0.000 | 0.021 | 0.000 | 0.000 | 0.000 | 0.000 | 0.000 | 0.000 | 0.016 | 0.001 | 76.1 | 1.85 |
| 4.4 | 0.003 | 0.039 | 0.000 | 0.000 | 0.000 | 0.011 | 0.000 | 0.000 | 0.000 | 0.000 | 0.000 | 0.000 | 0.002 | 0.000 | 0.000 | 0.000 | 0.000 | 0.000 | 0.000 | 0.003 | 0.000 | 37.4 | 0.898 |
| 4.6 | 0.000 | 0.002 | 0.000 | 0.000 | 0.000 | 0.001 | 0.000 | 0.000 | 0.000 | 0.000 | 0.000 | 0.000 | 0.000 | 0.000 | 0.000 | 0.000 | 0.000 | 0.000 | 0.000 | 0.000 | 0.000 | 10.8 | 0.255 |
| 5.6 | 0.000 | 0.000 | 0.000 | 0.000 | 0.000 | 0.000 | 0.000 | 0.000 | 0.000 | 0.000 | 0.000 | 0.000 | 0.000 | 0.000 | 0.000 | 0.000 | 0.000 | 0.000 | 0.000 | 0.000 | 0.000 | 11 | 0.447 |
| 5.8 | 0.003 | 0.005 | 0.000 | 0.000 | 0.003 | 0.000 | 0.000 | 0.000 | 0.000 | 0.000 | 0.000 | 0.000 | 0.000 | 0.000 | 0.000 | 0.000 | 0.000 | 0.000 | 0.000 | 0.008 | 0.000 | 46.7 | 2 |
| 6.0 | 0.013 | 0.021 | 0.000 | 0.000 | 0.013 | 0.000 | 0.000 | 0.000 | 0.000 | 0.000 | 0.000 | 0.000 | 0.000 | 0.000 | 0.000 | 0.000 | 0.000 | 0.000 | 0.000 | 0.041 | 0.000 | 152 | 6.92 |
| 6.2 | 0.010 | 0.018 | 0.000 | 0.000 | 0.010 | 0.000 | 0.000 | 0.000 | 0.000 | 0.000 | 0.000 | 0.000 | 0.000 | 0.000 | 0.000 | 0.000 | 0.000 | 0.000 | 0.000 | 0.167 | 0.000 | 394 | 18.7 |
| 6.4 | 0.005 | 0.014 | 0.000 | 0.000 | 0.003 | 0.000 | 0.000 | 0.000 | 0.000 | 0.001 | 0.000 | 0.001 | 0.000 | 0.000 | 0.000 | 0.000 | 0.001 | 0.000 | 0.000 | 0.605 | 0.000 | 756 | 36.5 |
| 6.6 | 0.005 | 0.020 | 0.000 | 0.000 | 0.002 | 0.000 | 0.000 | 0.000 | 0.000 | 0.002 | 0.000 | 0.001 | 0.000 | 0.000 | 0.000 | 0.000 | 0.001 | 0.000 | 0.000 | 0.917 | 0.000 | 1050 | 51 |
| 6.8 | 0.005 | 0.020 | 0.000 | 0.000 | 0.002 | 0.000 | 0.000 | 0.000 | 0.000 | 0.002 | 0.000 | 0.002 | 0.000 | 0.000 | 0.000 | 0.000 | 0.001 | 0.000 | 0.000 | 0.894 | 0.000 | 1160 | 56.1 |
| 7.0 | 0.007 | 0.021 | 0.000 | 0.000 | 0.002 | 0.000 | 0.000 | 0.000 | 0.000 | 0.001 | 0.000 | 0.005 | 0.000 | 0.000 | 0.000 | 0.000 | 0.001 | 0.000 | 0.000 | 0.838 | 0.000 | 1140 | 55.2 |
| 7.2 | 0.010 | 0.023 | 0.000 | 0.000 | 0.001 | 0.000 | 0.000 | 0.000 | 0.000 | 0.001 | 0.000 | 0.008 | 0.000 | 0.000 | 0.000 | 0.000 | 0.001 | 0.000 | 0.000 | 0.774 | 0.000 | 1120 | 54.2 |
| 7.4 | 0.009 | 0.025 | 0.000 | 0.001 | 0.001 | 0.001 | 0.000 | 0.000 | 0.000 | 0.002 | 0.000 | 0.007 | 0.000 | 0.000 | 0.000 | 0.000 | 0.002 | 0.000 | 0.000 | 0.864 | 0.000 | 1110 | 53.9 |
| 7.6 | 0.008 | 0.025 | 0.000 | 0.000 | 0.002 | 0.001 | 0.000 | 0.000 | 0.000 | 0.002 | 0.000 | 0.005 | 0.001 | 0.000 | 0.000 | 0.000 | 0.002 | 0.000 | 0.000 | 0.850 | 0.000 | 1020 | 49.3 |
| 7.8 | 0.011 | 0.029 | 0.000 | 0.000 | 0.003 | 0.001 | 0.000 | 0.000 | 0.000 | 0.001 | 0.000 | 0.013 | 0.000 | 0.000 | 0.000 | 0.000 | 0.001 | 0.000 | 0.000 | 0.583 | 0.000 | 766 | 36.9 |
| 8.0 | 0.010 | 0.025 | 0.000 | 0.000 | 0.004 | 0.000 | 0.000 | 0.000 | 0.000 | 0.000 | 0.000 | 0.016 | 0.000 | 0.000 | 0.000 | 0.000 | 0.000 | 0.000 | 0.000 | 0.254 | 0.000 | 436 | 21 |
| 8.2 | 0.003 | 0.007 | 0.000 | 0.000 | 0.001 | 0.000 | 0.000 | 0.000 | 0.000 | 0.000 | 0.000 | 0.004 | 0.000 | 0.000 | 0.000 | 0.000 | 0.000 | 0.000 | 0.000 | 0.049 | 0.000 | 176 | 8.45 |
| 8.4 | 0.000 | 0.000 | 0.000 | 0.000 | 0.000 | 0.000 | 0.000 | 0.000 | 0.000 | 0.000 | 0.000 | 0.000 | 0.000 | 0.000 | 0.000 | 0.000 | 0.000 | 0.000 | 0.000 | 0.003 | 0.000 | 47 | 2.25 |
| 15.8 | 0.001 | 0.000 | 0.000 | 0.000 | 0.000 | 0.000 | 0.000 | 0.000 | 0.000 | 0.000 | 0.000 | 0.000 | 0.000 | 0.000 | 0.000 | 0.000 | 0.000 | 0.000 | 0.000 | 0.000 | 0.000 | 39.6 | 0.807 |
| 16.0 | 0.040 | 0.000 | 0.000 | 0.000 | 0.000 | 0.000 | 0.000 | 0.000 | 0.000 | 0.000 | 0.000 | 0.000 | 0.000 | 0.000 | 0.000 | 0.003 | 0.003 | 0.000 | 0.000 | 0.000 | 0.000 | 161 | 3.28 |
| 16.2 | 0.299 | 0.001 | 0.000 | 0.001 | 0.000 | 0.000 | 0.000 | 0.000 | 0.001 | 0.002 | 0.000 | 0.000 | 0.000 | 0.000 | 0.000 | 0.020 | 0.022 | 0.003 | 0.001 | 0.001 | 0.000 | 393 | 7.97 |
| 16.4 | 0.616 | 0.002 | 0.000 | 0.002 | 0.000 | 0.000 | 0.000 | 0.000 | 0.017 | 0.020 | 0.003 | 0.000 | 0.000 | 0.000 | 0.000 | 0.030 | 0.033 | 0.005 | 0.002 | 0.001 | 0.000 | 610 | 12.3 |
| 16.6 | 0.652 | 0.002 | 0.000 | 0.002 | 0.000 | 0.000 | 0.000 | 0.000 | 0.042 | 0.050 | 0.008 | 0.000 | 0.000 | 0.000 | 0.004 | 0.009 | 0.010 | 0.003 | 0.003 | 0.001 | 0.000 | 646 | 13.1 |
| 16.8 | 0.411 | 0.002 | 0.000 | 0.001 | 0.000 | 0.000 | 0.000 | 0.005 | 0.020 | 0.024 | 0.006 | 0.000 | 0.000 | 0.000 | 0.012 | 0.001 | 0.001 | 0.006 | 0.003 | 0.001 | 0.000 | 508 | 10.6 |
| 17.0 | 0.238 | 0.002 | 0.000 | 0.001 | 0.000 | 0.000 | 0.000 | 0.021 | 0.002 | 0.002 | 0.009 | 0.000 | 0.000 | 0.000 | 0.006 | 0.000 | 0.000 | 0.003 | 0.002 | 0.001 | 0.000 | 344 | 7.38 |
| 17.2 | 0.159 | 0.002 | 0.000 | 0.001 | 0.000 | 0.000 | 0.000 | 0.017 | 0.000 | 0.000 | 0.007 | 0.000 | 0.004 | 0.001 | 0.001 | 0.000 | 0.000 | 0.000 | 0.001 | 0.000 | 0.000 | 255 | 5.48 |
| 17.4 | 0.208 | 0.004 | 0.000 | 0.001 | 0.000 | 0.000 | 0.000 | 0.002 | 0.000 | 0.000 | 0.001 | 0.000 | 0.017 | 0.006 | 0.000 | 0.000 | 0.000 | 0.000 | 0.001 | 0.000 | 0.000 | 237 | 4.93 |
| 17.6 | 0.198 | 0.004 | 0.000 | 0.001 | 0.000 | 0.003 | 0.001 | 0.000 | 0.000 | 0.000 | 0.000 | 0.000 | 0.016 | 0.006 | 0.000 | 0.000 | 0.000 | 0.000 | 0.001 | 0.000 | 0.000 | 234 | 4.74 |
| 17.8 | 0.190 | 0.006 | 0.000 | 0.001 | 0.000 | 0.020 | 0.007 | 0.000 | 0.000 | 0.000 | 0.000 | 0.000 | 0.003 | 0.001 | 0.000 | 0.000 | 0.000 | 0.000 | 0.002 | 0.000 | 0.000 | 219 | 4.37 |
| 18.0 | 0.201 | 0.007 | 0.000 | 0.000 | 0.000 | 0.025 | 0.008 | 0.000 | 0.000 | 0.000 | 0.000 | 0.000 | 0.000 | 0.000 | 0.000 | 0.000 | 0.000 | 0.000 | 0.002 | 0.000 | 0.000 | 172 | 3.41 |
| 18.2 | 0.045 | 0.002 | 0.000 | 0.000 | 0.000 | 0.006 | 0.002 | 0.000 | 0.000 | 0.000 | 0.000 | 0.000 | 0.000 | 0.000 | 0.000 | 0.000 | 0.000 | 0.000 | 0.000 | 0.000 | 0.000 | 91.7 | 1.81 |
| 18.4 | 0.002 | 0.000 | 0.000 | 0.000 | 0.000 | 0.000 | 0.000 | 0.000 | 0.000 | 0.000 | 0.000 | 0.000 | 0.000 | 0.000 | 0.000 | 0.000 | 0.000 | 0.000 | 0.000 | 0.000 | 0.000 | 28.6 | 0.565 |
| 19.2 | 0.001 | 0.000 | 0.000 | 0.000 | 0.000 | 0.000 | 0.000 | 0.000 | 0.000 | 0.000 | 0.000 | 0.000 | 0.000 | 0.000 | 0.000 | 0.000 | 0.000 | 0.000 | 0.000 | 0.000 | 0.000 | 13.2 | 0.503 |
| 19.4 | 0.014 | 0.001 | 0.000 | 0.000 | 0.000 | 0.000 | 0.000 | 0.000 | 0.000 | 0.000 | 0.000 | 0.005 | 0.000 | 0.000 | 0.000 | 0.000 | 0.000 | 0.000 | 0.003 | 0.000 | 0.000 | 42.9 | 1.76 |
| 19.6 | 0.051 | 0.003 | 0.000 | 0.000 | 0.000 | 0.000 | 0.000 | 0.000 | 0.000 | 0.000 | 0.000 | 0.020 | 0.000 | 0.000 | 0.000 | 0.000 | 0.000 | 0.000 | 0.012 | 0.000 | 0.000 | 95.3 | 4.62 |
| 19.8 | 0.034 | 0.002 | 0.000 | 0.000 | 0.001 | 0.000 | 0.000 | 0.000 | 0.000 | 0.000 | 0.000 | 0.012 | 0.000 | 0.000 | 0.000 | 0.000 | 0.000 | 0.000 | 0.046 | 0.000 | 0.000 | 188 | 11.1 |
| 20.0 | 0.015 | 0.001 | 0.000 | 0.000 | 0.004 | 0.000 | 0.000 | 0.000 | 0.000 | 0.000 | 0.000 | 0.002 | 0.000 | 0.000 | 0.000 | 0.000 | 0.000 | 0.000 | 0.218 | 0.000 | 0.000 | 344 | 22.3 |
| 20.2 | 0.022 | 0.002 | 0.000 | 0.000 | 0.007 | 0.000 | 0.000 | 0.000 | 0.000 | 0.000 | 0.000 | 0.002 | 0.000 | 0.000 | 0.000 | 0.000 | 0.000 | 0.000 | 0.407 | 0.000 | 0.000 | 522 | 34.5 |
| 20.4 | 0.036 | 0.003 | 0.000 | 0.001 | 0.014 | 0.000 | 0.000 | 0.000 | 0.000 | 0.000 | 0.000 | 0.001 | 0.000 | 0.000 | 0.000 | 0.000 | 0.000 | 0.000 | 0.395 | 0.000 | 0.000 | 686 | 45.5 |
| 20.6 | 0.032 | 0.003 | 0.000 | 0.001 | 0.013 | 0.000 | 0.000 | 0.000 | 0.000 | 0.000 | 0.000 | 0.000 | 0.000 | 0.000 | 0.000 | 0.000 | 0.000 | 0.000 | 0.648 | 0.000 | 0.000 | 815 | 54.6 |
| 20.8 | 0.017 | 0.001 | 0.000 | 0.001 | 0.005 | 0.000 | 0.000 | 0.000 | 0.000 | 0.000 | 0.000 | 0.000 | 0.000 | 0.000 | 0.000 | 0.000 | 0.000 | 0.000 | 0.717 | 0.000 | 0.000 | 754 | 51 |
| 21.0 | 0.009 | 0.001 | 0.000 | 0.001 | 0.003 | 0.000 | 0.000 | 0.000 | 0.000 | 0.000 | 0.000 | 0.000 | 0.000 | 0.000 | 0.000 | 0.000 | 0.000 | 0.000 | 0.269 | 0.000 | 0.000 | 462 | 31.4 |
| 21.2 | 0.001 | 0.000 | 0.000 | 0.000 | 0.000 | 0.000 | 0.000 | 0.000 | 0.000 | 0.000 | 0.000 | 0.000 | 0.000 | 0.000 | 0.000 | 0.000 | 0.000 | 0.000 | 0.026 | 0.000 | 0.000 | 173 | 11.7 |
| 21.4 | 0.000 | 0.000 | 0.000 | 0.000 | 0.000 | 0.000 | 0.000 | 0.000 | 0.000 | 0.000 | 0.000 | 0.000 | 0.000 | 0.000 | 0.000 | 0.000 | 0.000 | 0.000 | 0.001 | 0.000 | 0.000 | 44.1 | 2.61 |
| 21.6 | 0.000 | 0.000 | 0.000 | 0.005 | 0.000 | 0.000 | 0.000 | 0.000 | 0.000 | 0.000 | 0.000 | 0.000 | 0.000 | 0.000 | 0.000 | 0.000 | 0.000 | 0.000 | 0.000 | 0.000 | 0.000 | 42 | 0.574 |
| 21.8 | 0.000 | 0.000 | 0.000 | 0.145 | 0.000 | 0.000 | 0.000 | 0.000 | 0.000 | 0.000 | 0.000 | 0.000 | 0.000 | 0.000 | 0.000 | 0.000 | 0.000 | 0.000 | 0.000 | 0.000 | 0.000 | 124 | 0.86 |
| 22.0 | 0.002 | 0.000 | 0.000 | 0.770 | 0.000 | 0.000 | 0.000 | 0.000 | 0.000 | 0.000 | 0.000 | 0.000 | 0.000 | 0.000 | 0.000 | 0.000 | 0.000 | 0.000 | 0.001 | 0.000 | 0.000 | 227 | 1.53 |
| 22.2 | 0.002 | 0.000 | 0.000 | 0.771 | 0.000 | 0.000 | 0.000 | 0.000 | 0.000 | 0.000 | 0.000 | 0.000 | 0.000 | 0.000 | 0.000 | 0.000 | 0.000 | 0.000 | 0.001 | 0.000 | 0.000 | 227 | 1.53 |
| 22.4 | 0.000 | 0.000 | 0.000 | 0.145 | 0.000 | 0.000 | 0.000 | 0.000 | 0.000 | 0.000 | 0.000 | 0.000 | 0.000 | 0.000 | 0.000 | 0.000 | 0.000 | 0.000 | 0.000 | 0.000 | 0.000 | 124 | 0.84 |
| 22.6 | 0.000 | 0.000 | 0.000 | 0.005 | 0.000 | 0.000 | 0.000 | 0.000 | 0.000 | 0.000 | 0.000 | 0.000 | 0.000 | 0.000 | 0.000 | 0.000 | 0.000 | 0.000 | 0.000 | 0.000 | 0.000 | 37.2 | 0.252 |
| 30.4 | 0.000 | 0.000 | 0.000 | 0.000 | 0.000 | 0.000 | 0.000 | 0.000 | 0.000 | 0.000 | 0.000 | 0.000 | 0.000 | 0.000 | 0.000 | 0.011 | 0.000 | 0.000 | 0.000 | 0.000 | 0.000 | 219 | 7.46 |
| 30.6 | 0.004 | 0.002 | 0.000 | 0.000 | 0.000 | 0.000 | 0.000 | 0.000 | 0.000 | 0.000 | 0.000 | 0.000 | 0.000 | 0.000 | 0.000 | 0.182 | 0.000 | 0.000 | 0.000 | 0.000 | 0.000 | 606 | 20.7 |
| 30.8 | 0.014 | 0.007 | 0.000 | 0.000 | 0.000 | 0.000 | 0.000 | 0.000 | 0.000 | 0.000 | 0.000 | 0.000 | 0.000 | 0.000 | 0.000 | 0.575 | 0.001 | 0.000 | 0.000 | 0.000 | 0.000 | 921 | 31.4 |
| 31.0 | 0.008 | 0.004 | 0.000 | 0.000 | 0.000 | 0.000 | 0.000 | 0.000 | 0.000 | 0.000 | 0.000 | 0.000 | 0.000 | 0.000 | 0.000 | 0.351 | 0.000 | 0.000 | 0.000 | 0.000 | 0.000 | 770 | 26.3 |
| 31.2 | 0.001 | 0.000 | 0.000 | 0.000 | 0.000 | 0.000 | 0.000 | 0.000 | 0.000 | 0.000 | 0.000 | 0.000 | 0.000 | 0.000 | 0.000 | 0.041 | 0.000 | 0.000 | 0.000 | 0.000 | 0.000 | 353 | 12 |
| 31.4 | 0.000 | 0.000 | 0.000 | 0.000 | 0.000 | 0.000 | 0.000 | 0.000 | 0.000 | 0.000 | 0.000 | 0.000 | 0.000 | 0.000 | 0.000 | 0.001 | 0.000 | 0.000 | 0.000 | 0.000 | 0.000 | 88.8 | 3.03 |

The peaks at 1.5 keV are below. A peak's place in LAK is the energy that has the same share of the electrons above it.

| Phase | Binding energy (eV) | In LAK (eV) | Height (b/eV per atom) | Made of |
| --- | --- | --- | --- | --- |
| F2-16 | 1.3 ± <0.1 | 1.3 | 134 | O p 35%, Cs p 28%, V p 13% |
| F2-16 | 2.6 ± <0.1 | 2.6 | 234 | Nb d 45%, Cs p 18%, O p 18%, V d 10% |
| F2-16 | 4.0 ± <0.1 | 4.0 | 92.1 | As p 37%, Cs p 21%, O s 16%, O p 14% |
| F2-16 | 6.8 ± <0.1 | 6.8 | 1160 | Cs p 99% |
| F2-16 | 16.5 ± 0.5 | 17.0 | 656 | O s 90% |
| F2-16 | 20.7 ± <0.1 | 20.7 | 818 | Cs s 96% |
| F2-16 | 22.1 ± 0.2 | 22.3 | 244 | Na p 99% |
| F2-16 | 30.8 ± 0.2 | 31.0 | 921 | Nb p 99% |

### Cs3NbO4, a competing phase

In r²SCAN, on a 3×3×3 mesh, the highest filled level is at 1.6903 eV. The settings and the last cycles are below, and then, as a sample of VASP's projections, those of the highest filled band at the first k-point. The atoms are 16 O, 4 Nb, 12 Cs, in that order.

```
ENCUT = 500
ISMEAR = 0
SIGMA = 0.03
METAGGA = R2SCAN
LORBIT = 1
RWIGS = 0.85 1.45 1.45

       N       E                     dE             d eps       ncg     rms          rms(c)
DAV:   7    -0.597387445952E+03    0.36333E-04   -0.34852E-04  3208   0.106E-01    0.851E-02
DAV:   8    -0.597387444127E+03    0.18243E-05   -0.40311E-05  1984   0.418E-02
   1 F= -.59738744E+03 E0= -.59738744E+03  d E =-.814893E-47

band   128 # energy    1.69026541 # occ.  2.00000000
ion      s     py     pz     px    dxy    dyz    dz2    dxz  x2-y2  fy3x2   fxyz   fyz2    fz3   fxz2   fzx2    fx3    tot
    1  0.000  0.012  0.020  0.032  0.000  0.000  0.000  0.000  0.000  0.000  0.000  0.000  0.000  0.000  0.000  0.000  0.064
    2  0.000  0.012  0.020  0.032  0.000  0.000  0.000  0.000  0.000  0.000  0.000  0.000  0.000  0.000  0.000  0.000  0.064
    3  0.000  0.012  0.020  0.032  0.000  0.000  0.000  0.000  0.000  0.000  0.000  0.000  0.000  0.000  0.000  0.000  0.064
    4  0.000  0.012  0.020  0.032  0.000  0.000  0.000  0.000  0.000  0.000  0.000  0.000  0.000  0.000  0.000  0.000  0.064
    5  0.000  0.012  0.020  0.032  0.000  0.000  0.000  0.000  0.000  0.000  0.000  0.000  0.000  0.000  0.000  0.000  0.064
    6  0.000  0.012  0.020  0.032  0.000  0.000  0.000  0.000  0.000  0.000  0.000  0.000  0.000  0.000  0.000  0.000  0.064
    7  0.000  0.012  0.020  0.032  0.000  0.000  0.000  0.000  0.000  0.000  0.000  0.000  0.000  0.000  0.000  0.000  0.064
    8  0.000  0.012  0.020  0.032  0.000  0.000  0.000  0.000  0.000  0.000  0.000  0.000  0.000  0.000  0.000  0.000  0.064
    9  0.000  0.019  0.000  0.000  0.000  0.000  0.000  0.000  0.000  0.000  0.000  0.000  0.000  0.000  0.000  0.000  0.019
   10  0.000  0.019  0.000  0.000  0.000  0.000  0.000  0.000  0.000  0.000  0.000  0.000  0.000  0.000  0.000  0.000  0.019
   11  0.000  0.019  0.000  0.000  0.000  0.000  0.000  0.000  0.000  0.000  0.000  0.000  0.000  0.000  0.000  0.000  0.019
   12  0.000  0.019  0.000  0.000  0.000  0.000  0.000  0.000  0.000  0.000  0.000  0.000  0.000  0.000  0.000  0.000  0.019
   13  0.000  0.014  0.000  0.000  0.000  0.000  0.000  0.000  0.000  0.000  0.000  0.000  0.000  0.000  0.000  0.000  0.014
   14  0.000  0.014  0.000  0.000  0.000  0.000  0.000  0.000  0.000  0.000  0.000  0.000  0.000  0.000  0.000  0.000  0.014
   15  0.000  0.014  0.000  0.000  0.000  0.000  0.000  0.000  0.000  0.000  0.000  0.000  0.000  0.000  0.000  0.000  0.014
   16  0.000  0.014  0.000  0.000  0.000  0.000  0.000  0.000  0.000  0.000  0.000  0.000  0.000  0.000  0.000  0.000  0.014
   17  0.000  0.000  0.000  0.000  0.000  0.000  0.000  0.000  0.000  0.004  0.000  0.002  0.000  0.000  0.000  0.000  0.008
   18  0.000  0.000  0.000  0.000  0.000  0.000  0.000  0.000  0.000  0.004  0.000  0.002  0.000  0.000  0.000  0.000  0.008
   19  0.000  0.000  0.000  0.000  0.000  0.000  0.000  0.000  0.000  0.004  0.000  0.002  0.000  0.000  0.000  0.000  0.008
   20  0.000  0.000  0.000  0.000  0.000  0.000  0.000  0.000  0.000  0.004  0.000  0.002  0.000  0.000  0.000  0.000  0.008
   21  0.000  0.003  0.000  0.000  0.000  0.000  0.000  0.000  0.000  0.000  0.000  0.000  0.000  0.000  0.000  0.000  0.003
   22  0.000  0.003  0.000  0.000  0.000  0.000  0.000  0.000  0.000  0.000  0.000  0.000  0.000  0.000  0.000  0.000  0.003
   23  0.000  0.003  0.000  0.000  0.000  0.000  0.000  0.000  0.000  0.000  0.000  0.000  0.000  0.000  0.000  0.000  0.003
   24  0.000  0.003  0.000  0.000  0.000  0.000  0.000  0.000  0.000  0.000  0.000  0.000  0.000  0.000  0.000  0.000  0.003
   25  0.000  0.002  0.001  0.000  0.000  0.000  0.000  0.000  0.000  0.000  0.000  0.000  0.000  0.000  0.000  0.000  0.003
   26  0.000  0.002  0.001  0.000  0.000  0.000  0.000  0.000  0.000  0.000  0.000  0.000  0.000  0.000  0.000  0.000  0.003
   27  0.000  0.002  0.001  0.000  0.000  0.000  0.000  0.000  0.000  0.000  0.000  0.000  0.000  0.000  0.000  0.000  0.003
   28  0.000  0.002  0.001  0.000  0.000  0.000  0.000  0.000  0.000  0.000  0.000  0.000  0.000  0.000  0.000  0.000  0.003
   29  0.000  0.002  0.001  0.000  0.000  0.000  0.000  0.000  0.000  0.000  0.000  0.000  0.000  0.000  0.000  0.000  0.003
   30  0.000  0.002  0.001  0.000  0.000  0.000  0.000  0.000  0.000  0.000  0.000  0.000  0.000  0.000  0.000  0.000  0.003
   31  0.000  0.002  0.001  0.000  0.000  0.000  0.000  0.000  0.000  0.000  0.000  0.000  0.000  0.000  0.000  0.000  0.003
   32  0.000  0.002  0.001  0.000  0.000  0.000  0.000  0.000  0.000  0.000  0.000  0.000  0.000  0.000  0.000  0.000  0.003
tot    0.000  0.252  0.168  0.260  0.001  0.000  0.001  0.000  0.000  0.018  0.002  0.010  0.000  0.000  0.000  0.000  0.713
```

In LAK, on a 3×3×3 mesh, the highest filled level is at 1.7913 eV. The settings and the last cycles are below, and then, as a sample of VASP's projections, those of the highest filled band at the first k-point. The atoms are 16 O, 4 Nb, 12 Cs, in that order.

```
ENCUT = 500
ISMEAR = 0
SIGMA = 0.03
METAGGA = LAK
LORBIT = 1
RWIGS = 0.85 1.45 1.45

       N       E                     dE             d eps       ncg     rms          rms(c)
DAV:   8     0.322267699399E+03   -0.57106E-04   -0.14756E-03  3272   0.127E-01    0.837E-02
DAV:   9     0.322267671981E+03   -0.27419E-04   -0.10685E-04  2424   0.606E-02
   1 F= 0.32226767E+03 E0= 0.32226767E+03  d E =-.445465E-41

band   128 # energy    1.79132637 # occ.  2.00000000
ion      s     py     pz     px    dxy    dyz    dz2    dxz  x2-y2  fy3x2   fxyz   fyz2    fz3   fxz2   fzx2    fx3    tot
    1  0.000  0.012  0.021  0.031  0.000  0.000  0.000  0.000  0.000  0.000  0.000  0.000  0.000  0.000  0.000  0.000  0.064
    2  0.000  0.012  0.021  0.031  0.000  0.000  0.000  0.000  0.000  0.000  0.000  0.000  0.000  0.000  0.000  0.000  0.064
    3  0.000  0.012  0.021  0.031  0.000  0.000  0.000  0.000  0.000  0.000  0.000  0.000  0.000  0.000  0.000  0.000  0.064
    4  0.000  0.012  0.021  0.031  0.000  0.000  0.000  0.000  0.000  0.000  0.000  0.000  0.000  0.000  0.000  0.000  0.064
    5  0.000  0.012  0.021  0.031  0.000  0.000  0.000  0.000  0.000  0.000  0.000  0.000  0.000  0.000  0.000  0.000  0.064
    6  0.000  0.012  0.021  0.031  0.000  0.000  0.000  0.000  0.000  0.000  0.000  0.000  0.000  0.000  0.000  0.000  0.064
    7  0.000  0.012  0.021  0.031  0.000  0.000  0.000  0.000  0.000  0.000  0.000  0.000  0.000  0.000  0.000  0.000  0.064
    8  0.000  0.012  0.021  0.031  0.000  0.000  0.000  0.000  0.000  0.000  0.000  0.000  0.000  0.000  0.000  0.000  0.064
    9  0.000  0.020  0.000  0.000  0.000  0.000  0.000  0.000  0.000  0.000  0.000  0.000  0.000  0.000  0.000  0.000  0.020
   10  0.000  0.020  0.000  0.000  0.000  0.000  0.000  0.000  0.000  0.000  0.000  0.000  0.000  0.000  0.000  0.000  0.020
   11  0.000  0.020  0.000  0.000  0.000  0.000  0.000  0.000  0.000  0.000  0.000  0.000  0.000  0.000  0.000  0.000  0.020
   12  0.000  0.020  0.000  0.000  0.000  0.000  0.000  0.000  0.000  0.000  0.000  0.000  0.000  0.000  0.000  0.000  0.020
   13  0.000  0.013  0.000  0.000  0.000  0.000  0.000  0.000  0.000  0.000  0.000  0.000  0.000  0.000  0.000  0.000  0.013
   14  0.000  0.013  0.000  0.000  0.000  0.000  0.000  0.000  0.000  0.000  0.000  0.000  0.000  0.000  0.000  0.000  0.013
   15  0.000  0.013  0.000  0.000  0.000  0.000  0.000  0.000  0.000  0.000  0.000  0.000  0.000  0.000  0.000  0.000  0.013
   16  0.000  0.013  0.000  0.000  0.000  0.000  0.000  0.000  0.000  0.000  0.000  0.000  0.000  0.000  0.000  0.000  0.013
   17  0.000  0.000  0.000  0.000  0.000  0.000  0.000  0.000  0.000  0.004  0.000  0.002  0.000  0.000  0.000  0.000  0.008
   18  0.000  0.000  0.000  0.000  0.000  0.000  0.000  0.000  0.000  0.004  0.000  0.002  0.000  0.000  0.000  0.000  0.008
   19  0.000  0.000  0.000  0.000  0.000  0.000  0.000  0.000  0.000  0.004  0.000  0.002  0.000  0.000  0.000  0.000  0.008
   20  0.000  0.000  0.000  0.000  0.000  0.000  0.000  0.000  0.000  0.004  0.000  0.002  0.000  0.000  0.000  0.000  0.008
   21  0.000  0.003  0.000  0.000  0.000  0.000  0.000  0.000  0.000  0.000  0.000  0.000  0.000  0.000  0.000  0.000  0.003
   22  0.000  0.003  0.000  0.000  0.000  0.000  0.000  0.000  0.000  0.000  0.000  0.000  0.000  0.000  0.000  0.000  0.003
   23  0.000  0.003  0.000  0.000  0.000  0.000  0.000  0.000  0.000  0.000  0.000  0.000  0.000  0.000  0.000  0.000  0.003
   24  0.000  0.003  0.000  0.000  0.000  0.000  0.000  0.000  0.000  0.000  0.000  0.000  0.000  0.000  0.000  0.000  0.003
   25  0.000  0.002  0.001  0.000  0.000  0.000  0.000  0.000  0.000  0.000  0.000  0.000  0.000  0.000  0.000  0.000  0.003
   26  0.000  0.002  0.001  0.000  0.000  0.000  0.000  0.000  0.000  0.000  0.000  0.000  0.000  0.000  0.000  0.000  0.003
   27  0.000  0.002  0.001  0.000  0.000  0.000  0.000  0.000  0.000  0.000  0.000  0.000  0.000  0.000  0.000  0.000  0.003
   28  0.000  0.002  0.001  0.000  0.000  0.000  0.000  0.000  0.000  0.000  0.000  0.000  0.000  0.000  0.000  0.000  0.003
   29  0.000  0.002  0.001  0.000  0.000  0.000  0.000  0.000  0.000  0.000  0.000  0.000  0.000  0.000  0.000  0.000  0.003
   30  0.000  0.002  0.001  0.000  0.000  0.000  0.000  0.000  0.000  0.000  0.000  0.000  0.000  0.000  0.000  0.000  0.003
   31  0.000  0.002  0.001  0.000  0.000  0.000  0.000  0.000  0.000  0.000  0.000  0.000  0.000  0.000  0.000  0.000  0.003
   32  0.000  0.002  0.001  0.000  0.000  0.000  0.000  0.000  0.000  0.000  0.000  0.000  0.000  0.000  0.000  0.000  0.003
tot    0.000  0.257  0.171  0.251  0.001  0.000  0.001  0.000  0.000  0.017  0.002  0.010  0.000  0.000  0.000  0.000  0.711
```

The filled states of r²SCAN, per eV and atom, summed from VASP's projections with a Gaussian of standard deviation 0.15 eV, and the two spectra in barns per eV and atom, are below. Rows with next to no filled states are left out.

| Binding energy (eV) | O s | O p | O d | Nb s | Nb p | Nb d | Nb f | Cs s | Cs p | Cs d | At 1.5 keV | At 6 keV |
| --- | --- | --- | --- | --- | --- | --- | --- | --- | --- | --- | --- | --- |
| -0.4 | 0.000 | 0.002 | 0.000 | 0.000 | 0.000 | 0.000 | 0.000 | 0.000 | 0.000 | 0.000 | 10.9 | 0.298 |
| -0.2 | 0.000 | 0.069 | 0.000 | 0.000 | 0.001 | 0.000 | 0.003 | 0.000 | 0.003 | 0.000 | 47.8 | 1.31 |
| 0.0 | 0.000 | 0.543 | 0.000 | 0.000 | 0.006 | 0.002 | 0.021 | 0.000 | 0.018 | 0.003 | 132 | 3.65 |
| 0.2 | 0.001 | 1.293 | 0.000 | 0.001 | 0.032 | 0.008 | 0.042 | 0.001 | 0.042 | 0.009 | 240 | 6.72 |
| 0.4 | 0.002 | 1.411 | 0.000 | 0.001 | 0.078 | 0.019 | 0.027 | 0.003 | 0.051 | 0.014 | 291 | 8.24 |
| 0.6 | 0.002 | 0.915 | 0.000 | 0.001 | 0.074 | 0.018 | 0.008 | 0.003 | 0.032 | 0.011 | 238 | 6.78 |
| 0.8 | 0.001 | 0.300 | 0.000 | 0.003 | 0.026 | 0.006 | 0.002 | 0.001 | 0.009 | 0.004 | 146 | 4.44 |
| 1.0 | 0.003 | 0.193 | 0.000 | 0.034 | 0.003 | 0.002 | 0.008 | 0.001 | 0.007 | 0.002 | 101 | 3.79 |
| 1.2 | 0.007 | 0.371 | 0.000 | 0.076 | 0.001 | 0.002 | 0.018 | 0.001 | 0.013 | 0.003 | 94.4 | 3.94 |
| 1.4 | 0.003 | 0.172 | 0.000 | 0.035 | 0.000 | 0.002 | 0.008 | 0.001 | 0.006 | 0.001 | 92.2 | 3.28 |
| 1.6 | 0.001 | 0.083 | 0.000 | 0.003 | 0.000 | 0.032 | 0.001 | 0.000 | 0.008 | 0.001 | 146 | 3.19 |
| 1.8 | 0.002 | 0.425 | 0.002 | 0.000 | 0.001 | 0.206 | 0.002 | 0.001 | 0.043 | 0.003 | 305 | 5.18 |
| 2.0 | 0.009 | 0.972 | 0.004 | 0.001 | 0.004 | 0.487 | 0.010 | 0.003 | 0.075 | 0.007 | 469 | 7.48 |
| 2.2 | 0.012 | 1.019 | 0.004 | 0.001 | 0.005 | 0.524 | 0.015 | 0.006 | 0.060 | 0.007 | 465 | 7.17 |
| 2.4 | 0.005 | 0.385 | 0.001 | 0.000 | 0.002 | 0.200 | 0.006 | 0.003 | 0.018 | 0.002 | 287 | 4.33 |
| 2.6 | 0.000 | 0.039 | 0.000 | 0.000 | 0.000 | 0.020 | 0.001 | 0.000 | 0.002 | 0.000 | 107 | 1.59 |
| 2.8 | 0.000 | 0.001 | 0.000 | 0.000 | 0.000 | 0.000 | 0.000 | 0.000 | 0.000 | 0.000 | 23.4 | 0.345 |
| 5.8 | 0.000 | 0.000 | 0.000 | 0.000 | 0.000 | 0.000 | 0.000 | 0.000 | 0.008 | 0.000 | 140 | 6.8 |
| 6.0 | 0.000 | 0.001 | 0.000 | 0.000 | 0.000 | 0.000 | 0.000 | 0.000 | 0.166 | 0.000 | 516 | 25.1 |
| 6.2 | 0.001 | 0.009 | 0.000 | 0.000 | 0.000 | 0.002 | 0.000 | 0.000 | 0.890 | 0.000 | 1170 | 57.1 |
| 6.4 | 0.003 | 0.018 | 0.000 | 0.000 | 0.001 | 0.005 | 0.000 | 0.000 | 1.639 | 0.000 | 1740 | 84.4 |
| 6.6 | 0.004 | 0.021 | 0.000 | 0.000 | 0.001 | 0.006 | 0.001 | 0.000 | 1.552 | 0.000 | 1800 | 87.3 |
| 6.8 | 0.004 | 0.018 | 0.000 | 0.000 | 0.001 | 0.006 | 0.000 | 0.001 | 1.028 | 0.000 | 1460 | 70.8 |
| 7.0 | 0.003 | 0.012 | 0.000 | 0.000 | 0.001 | 0.004 | 0.000 | 0.000 | 0.627 | 0.000 | 1180 | 57.2 |
| 7.2 | 0.005 | 0.016 | 0.000 | 0.001 | 0.001 | 0.005 | 0.001 | 0.001 | 0.937 | 0.000 | 1130 | 54.9 |
| 7.4 | 0.005 | 0.016 | 0.000 | 0.001 | 0.001 | 0.005 | 0.001 | 0.000 | 0.971 | 0.000 | 1010 | 48.7 |
| 7.6 | 0.002 | 0.007 | 0.000 | 0.000 | 0.000 | 0.002 | 0.000 | 0.000 | 0.408 | 0.000 | 624 | 30.2 |
| 7.8 | 0.000 | 0.001 | 0.000 | 0.000 | 0.000 | 0.000 | 0.000 | 0.000 | 0.050 | 0.000 | 243 | 11.8 |
| 8.0 | 0.000 | 0.000 | 0.000 | 0.000 | 0.000 | 0.000 | 0.000 | 0.000 | 0.001 | 0.000 | 56.9 | 2.75 |
| 15.4 | 0.021 | 0.000 | 0.000 | 0.000 | 0.002 | 0.002 | 0.000 | 0.000 | 0.000 | 0.000 | 193 | 3.96 |
| 15.6 | 0.311 | 0.001 | 0.000 | 0.000 | 0.023 | 0.024 | 0.003 | 0.001 | 0.001 | 0.000 | 568 | 11.6 |
| 15.8 | 1.062 | 0.003 | 0.000 | 0.001 | 0.076 | 0.081 | 0.011 | 0.004 | 0.002 | 0.000 | 978 | 20.1 |
| 16.0 | 1.034 | 0.003 | 0.000 | 0.003 | 0.070 | 0.077 | 0.012 | 0.004 | 0.003 | 0.000 | 1040 | 21.7 |
| 16.2 | 0.503 | 0.002 | 0.000 | 0.020 | 0.017 | 0.019 | 0.012 | 0.004 | 0.002 | 0.000 | 787 | 16.8 |
| 16.4 | 0.473 | 0.003 | 0.000 | 0.036 | 0.002 | 0.001 | 0.018 | 0.004 | 0.002 | 0.000 | 497 | 11 |
| 16.6 | 0.146 | 0.001 | 0.000 | 0.012 | 0.000 | 0.000 | 0.006 | 0.001 | 0.001 | 0.000 | 251 | 5.69 |
| 16.8 | 0.008 | 0.000 | 0.000 | 0.001 | 0.000 | 0.000 | 0.000 | 0.000 | 0.000 | 0.000 | 83.1 | 1.9 |
| 19.6 | 0.000 | 0.000 | 0.000 | 0.000 | 0.000 | 0.000 | 0.000 | 0.004 | 0.000 | 0.000 | 135 | 9.36 |
| 19.8 | 0.000 | 0.000 | 0.000 | 0.000 | 0.000 | 0.000 | 0.000 | 0.152 | 0.000 | 0.000 | 475 | 32.9 |
| 20.0 | 0.002 | 0.000 | 0.000 | 0.000 | 0.000 | 0.000 | 0.000 | 0.910 | 0.000 | 0.000 | 941 | 65.2 |
| 20.2 | 0.002 | 0.000 | 0.000 | 0.000 | 0.000 | 0.000 | 0.000 | 1.038 | 0.000 | 0.000 | 1130 | 78 |
| 20.4 | 0.002 | 0.000 | 0.000 | 0.000 | 0.000 | 0.000 | 0.000 | 0.646 | 0.000 | 0.000 | 928 | 64.3 |
| 20.6 | 0.002 | 0.000 | 0.000 | 0.000 | 0.000 | 0.000 | 0.000 | 0.465 | 0.000 | 0.000 | 582 | 40.4 |
| 20.8 | 0.000 | 0.000 | 0.000 | 0.000 | 0.000 | 0.000 | 0.000 | 0.078 | 0.000 | 0.000 | 258 | 17.9 |
| 21.0 | 0.000 | 0.000 | 0.000 | 0.000 | 0.000 | 0.000 | 0.000 | 0.002 | 0.000 | 0.000 | 70.4 | 4.88 |
| 29.8 | 0.000 | 0.000 | 0.000 | 0.000 | 0.001 | 0.000 | 0.000 | 0.000 | 0.000 | 0.000 | 214 | 7.3 |
| 30.0 | 0.002 | 0.001 | 0.000 | 0.000 | 0.076 | 0.000 | 0.000 | 0.000 | 0.000 | 0.000 | 936 | 31.9 |
| 30.2 | 0.021 | 0.010 | 0.001 | 0.000 | 0.907 | 0.001 | 0.000 | 0.000 | 0.000 | 0.000 | 2210 | 75.5 |
| 30.4 | 0.043 | 0.021 | 0.003 | 0.000 | 1.836 | 0.002 | 0.000 | 0.000 | 0.000 | 0.000 | 2830 | 96.4 |
| 30.6 | 0.015 | 0.007 | 0.001 | 0.000 | 0.629 | 0.001 | 0.000 | 0.000 | 0.000 | 0.000 | 1950 | 66.5 |
| 30.8 | 0.001 | 0.000 | 0.000 | 0.000 | 0.037 | 0.000 | 0.000 | 0.000 | 0.000 | 0.000 | 726 | 24.8 |

The peaks at 1.5 keV are below. A peak's place in LAK is the energy that has the same share of the electrons above it.

| Phase | Binding energy (eV) | In LAK (eV) | Height (b/eV per atom) | Made of |
| --- | --- | --- | --- | --- |
| Cs3NbO4 | 0.4 ± <0.1 | 0.4 | 291 | O p 32%, Cs p 30%, Nb p 28% |
| Cs3NbO4 | 2.1 ± <0.1 | 2.1 | 495 | Nb d 67%, Cs p 15%, O p 13% |
| Cs3NbO4 | 6.5 ± <0.1 | 6.5 | 1840 | Cs p 99% |
| Cs3NbO4 | 15.9 ± 0.5 | 16.4 | 1070 | O s 87% |
| Cs3NbO4 | 20.2 ± <0.1 | 20.2 | 1130 | Cs s 100% |
| Cs3NbO4 | 30.4 ± 0.3 | 30.7 | 2830 | Nb p 99% |

### Cs2NaAsO4, a competing phase

In r²SCAN, on a 5×5×4 mesh, the highest filled level is at 1.3754 eV. The settings and the last cycles are below, and then, as a sample of VASP's projections, those of the highest filled band at the first k-point. The atoms are 8 O, 2 Na, 2 As, 4 Cs, in that order.

```
ENCUT = 500
ISMEAR = 0
SIGMA = 0.03
METAGGA = R2SCAN
LORBIT = 1
RWIGS = 0.85 1.45 1.19 1.45

       N       E                     dE             d eps       ncg     rms          rms(c)
DAV:   7    -0.221627255558E+03    0.33741E-04   -0.52941E-04  7980   0.167E-01    0.184E-02
DAV:   8    -0.221627258295E+03   -0.27369E-05   -0.38289E-05  4164   0.356E-02
   1 F= -.22162726E+03 E0= -.22162726E+03  d E =-.141965E-11

band    64 # energy    1.36547491 # occ.  2.00000000
ion      s     py     pz     px    dxy    dyz    dz2    dxz  x2-y2  fy3x2   fxyz   fyz2    fz3   fxz2   fzx2    fx3    tot
    1  0.000  0.038  0.068  0.011  0.000  0.000  0.000  0.000  0.000  0.000  0.000  0.000  0.000  0.000  0.000  0.000  0.117
    2  0.000  0.038  0.068  0.011  0.000  0.000  0.000  0.000  0.000  0.000  0.000  0.000  0.000  0.000  0.000  0.000  0.117
    3  0.000  0.038  0.068  0.011  0.000  0.000  0.000  0.000  0.000  0.000  0.000  0.000  0.000  0.000  0.000  0.000  0.117
    4  0.000  0.038  0.068  0.011  0.000  0.000  0.000  0.000  0.000  0.000  0.000  0.000  0.000  0.000  0.000  0.000  0.117
    5  0.000  0.000  0.000  0.000  0.000  0.000  0.000  0.000  0.000  0.000  0.000  0.000  0.000  0.000  0.000  0.000  0.000
    6  0.000  0.109  0.000  0.000  0.000  0.000  0.000  0.000  0.000  0.000  0.000  0.000  0.000  0.000  0.000  0.000  0.109
    7  0.000  0.000  0.000  0.000  0.000  0.000  0.000  0.000  0.000  0.000  0.000  0.000  0.000  0.000  0.000  0.000  0.000
    8  0.000  0.109  0.000  0.000  0.000  0.000  0.000  0.000  0.000  0.000  0.000  0.000  0.000  0.000  0.000  0.000  0.109
    9  0.000  0.000  0.000  0.000  0.001  0.001  0.000  0.000  0.000  0.001  0.001  0.000  0.000  0.000  0.000  0.000  0.004
   10  0.000  0.000  0.000  0.000  0.001  0.001  0.000  0.000  0.000  0.001  0.001  0.000  0.000  0.000  0.000  0.000  0.004
   11  0.000  0.000  0.000  0.000  0.000  0.000  0.000  0.000  0.000  0.001  0.001  0.004  0.000  0.000  0.000  0.000  0.006
   12  0.000  0.000  0.000  0.000  0.000  0.000  0.000  0.000  0.000  0.001  0.001  0.004  0.000  0.000  0.000  0.000  0.006
   13  0.000  0.001  0.000  0.000  0.000  0.000  0.000  0.000  0.000  0.000  0.000  0.000  0.000  0.000  0.000  0.000  0.001
   14  0.000  0.001  0.000  0.000  0.000  0.000  0.000  0.000  0.000  0.000  0.000  0.000  0.000  0.000  0.000  0.000  0.001
   15  0.000  0.001  0.000  0.000  0.000  0.000  0.000  0.000  0.000  0.000  0.000  0.000  0.000  0.000  0.000  0.000  0.002
   16  0.000  0.001  0.000  0.000  0.000  0.000  0.000  0.000  0.000  0.000  0.000  0.000  0.000  0.000  0.000  0.000  0.002
tot    0.000  0.376  0.271  0.044  0.003  0.003  0.000  0.000  0.000  0.003  0.004  0.010  0.000  0.000  0.000  0.000  0.713
```

In LAK, on a 5×5×4 mesh, the highest filled level is at 1.4549 eV. The settings and the last cycles are below, and then, as a sample of VASP's projections, those of the highest filled band at the first k-point. The atoms are 8 O, 2 Na, 2 As, 4 Cs, in that order.

```
ENCUT = 500
ISMEAR = 0
SIGMA = 0.03
METAGGA = LAK
LORBIT = 1
RWIGS = 0.85 1.45 1.19 1.45

       N       E                     dE             d eps       ncg     rms          rms(c)
DAV:   9     0.957049934723E+02    0.83202E-04   -0.42195E-05  4428   0.489E-02    0.402E-02
DAV:  10     0.957049997616E+02    0.62893E-05   -0.98843E-06  3300   0.271E-02
   1 F= 0.95705000E+02 E0= 0.95705000E+02  d E =-.391906E-20

band    64 # energy    1.44540929 # occ.  2.00000000
ion      s     py     pz     px    dxy    dyz    dz2    dxz  x2-y2  fy3x2   fxyz   fyz2    fz3   fxz2   fzx2    fx3    tot
    1  0.000  0.037  0.068  0.010  0.000  0.000  0.000  0.000  0.000  0.000  0.000  0.000  0.000  0.000  0.000  0.000  0.115
    2  0.000  0.037  0.068  0.010  0.000  0.000  0.000  0.000  0.000  0.000  0.000  0.000  0.000  0.000  0.000  0.000  0.115
    3  0.000  0.037  0.068  0.010  0.000  0.000  0.000  0.000  0.000  0.000  0.000  0.000  0.000  0.000  0.000  0.000  0.115
    4  0.000  0.037  0.068  0.010  0.000  0.000  0.000  0.000  0.000  0.000  0.000  0.000  0.000  0.000  0.000  0.000  0.115
    5  0.000  0.001  0.000  0.000  0.000  0.000  0.000  0.000  0.000  0.000  0.000  0.000  0.000  0.000  0.000  0.000  0.001
    6  0.000  0.112  0.000  0.000  0.000  0.000  0.000  0.000  0.000  0.000  0.000  0.000  0.000  0.000  0.000  0.000  0.112
    7  0.000  0.001  0.000  0.000  0.000  0.000  0.000  0.000  0.000  0.000  0.000  0.000  0.000  0.000  0.000  0.000  0.001
    8  0.000  0.112  0.000  0.000  0.000  0.000  0.000  0.000  0.000  0.000  0.000  0.000  0.000  0.000  0.000  0.000  0.112
    9  0.000  0.000  0.000  0.000  0.001  0.001  0.000  0.000  0.000  0.001  0.001  0.000  0.000  0.000  0.000  0.000  0.004
   10  0.000  0.000  0.000  0.000  0.001  0.001  0.000  0.000  0.000  0.001  0.001  0.000  0.000  0.000  0.000  0.000  0.004
   11  0.000  0.000  0.000  0.000  0.000  0.000  0.000  0.000  0.000  0.001  0.001  0.005  0.000  0.000  0.000  0.000  0.007
   12  0.000  0.000  0.000  0.000  0.000  0.000  0.000  0.000  0.000  0.001  0.001  0.005  0.000  0.000  0.000  0.000  0.007
   13  0.000  0.002  0.000  0.000  0.000  0.000  0.000  0.000  0.000  0.000  0.000  0.000  0.000  0.000  0.000  0.000  0.002
   14  0.000  0.002  0.000  0.000  0.000  0.000  0.000  0.000  0.000  0.000  0.000  0.000  0.000  0.000  0.000  0.000  0.002
   15  0.000  0.001  0.000  0.000  0.000  0.000  0.000  0.000  0.000  0.000  0.000  0.000  0.000  0.000  0.000  0.000  0.002
   16  0.000  0.001  0.000  0.000  0.000  0.000  0.000  0.000  0.000  0.000  0.000  0.000  0.000  0.000  0.000  0.000  0.002
tot    0.000  0.377  0.271  0.041  0.003  0.003  0.000  0.000  0.000  0.003  0.004  0.010  0.000  0.000  0.000  0.000  0.712
```

The filled states of r²SCAN, per eV and atom, summed from VASP's projections with a Gaussian of standard deviation 0.15 eV, and the two spectra in barns per eV and atom, are below. Rows with next to no filled states are left out.

| Binding energy (eV) | O s | O p | O d | Na s | Na p | Na d | As s | As p | As d | As f | Cs s | Cs p | Cs d | At 1.5 keV | At 6 keV |
| --- | --- | --- | --- | --- | --- | --- | --- | --- | --- | --- | --- | --- | --- | --- | --- |
| -0.4 | 0.000 | 0.003 | 0.000 | 0.000 | 0.000 | 0.000 | 0.000 | 0.000 | 0.000 | 0.000 | 0.000 | 0.000 | 0.000 | 8.34 | 0.178 |
| -0.2 | 0.000 | 0.086 | 0.000 | 0.000 | 0.000 | 0.000 | 0.000 | 0.000 | 0.000 | 0.002 | 0.000 | 0.002 | 0.000 | 32.1 | 0.677 |
| 0.0 | 0.000 | 0.576 | 0.000 | 0.000 | 0.002 | 0.003 | 0.000 | 0.000 | 0.001 | 0.011 | 0.000 | 0.012 | 0.002 | 71.5 | 1.46 |
| 0.2 | 0.000 | 1.054 | 0.000 | 0.001 | 0.005 | 0.007 | 0.000 | 0.001 | 0.002 | 0.019 | 0.000 | 0.020 | 0.006 | 96.9 | 1.89 |
| 0.4 | 0.000 | 0.683 | 0.000 | 0.001 | 0.004 | 0.005 | 0.000 | 0.001 | 0.005 | 0.012 | 0.000 | 0.013 | 0.005 | 95.3 | 1.88 |
| 0.6 | 0.000 | 0.493 | 0.000 | 0.001 | 0.004 | 0.003 | 0.000 | 0.002 | 0.025 | 0.006 | 0.000 | 0.022 | 0.003 | 98.9 | 2.22 |
| 0.8 | 0.001 | 0.824 | 0.001 | 0.002 | 0.008 | 0.005 | 0.000 | 0.003 | 0.053 | 0.008 | 0.001 | 0.041 | 0.005 | 118 | 2.9 |
| 1.0 | 0.001 | 0.881 | 0.001 | 0.003 | 0.009 | 0.005 | 0.000 | 0.003 | 0.056 | 0.007 | 0.003 | 0.039 | 0.006 | 127 | 3.19 |
| 1.2 | 0.001 | 0.763 | 0.001 | 0.006 | 0.009 | 0.004 | 0.000 | 0.002 | 0.045 | 0.003 | 0.004 | 0.030 | 0.005 | 112 | 2.8 |
| 1.4 | 0.001 | 0.546 | 0.000 | 0.011 | 0.007 | 0.003 | 0.000 | 0.001 | 0.031 | 0.002 | 0.003 | 0.018 | 0.003 | 80.6 | 1.97 |
| 1.6 | 0.000 | 0.244 | 0.000 | 0.007 | 0.003 | 0.001 | 0.000 | 0.001 | 0.014 | 0.001 | 0.001 | 0.007 | 0.001 | 44.3 | 1.06 |
| 1.8 | 0.000 | 0.036 | 0.000 | 0.001 | 0.001 | 0.000 | 0.000 | 0.000 | 0.002 | 0.000 | 0.000 | 0.001 | 0.000 | 16.9 | 0.396 |
| 2.0 | 0.000 | 0.001 | 0.000 | 0.000 | 0.000 | 0.000 | 0.000 | 0.000 | 0.000 | 0.000 | 0.000 | 0.000 | 0.000 | 4.08 | 0.0943 |
| 3.0 | 0.001 | 0.007 | 0.000 | 0.000 | 0.000 | 0.000 | 0.000 | 0.002 | 0.000 | 0.000 | 0.000 | 0.001 | 0.000 | 33.3 | 0.913 |
| 3.2 | 0.006 | 0.080 | 0.001 | 0.000 | 0.000 | 0.001 | 0.000 | 0.030 | 0.000 | 0.000 | 0.000 | 0.011 | 0.000 | 109 | 2.93 |
| 3.4 | 0.025 | 0.329 | 0.002 | 0.001 | 0.003 | 0.003 | 0.000 | 0.124 | 0.001 | 0.000 | 0.000 | 0.036 | 0.001 | 230 | 6.01 |
| 3.6 | 0.045 | 0.615 | 0.004 | 0.004 | 0.010 | 0.006 | 0.000 | 0.231 | 0.002 | 0.000 | 0.001 | 0.048 | 0.002 | 313 | 8.02 |
| 3.8 | 0.036 | 0.521 | 0.003 | 0.008 | 0.010 | 0.005 | 0.000 | 0.195 | 0.002 | 0.000 | 0.001 | 0.032 | 0.002 | 275 | 6.93 |
| 4.0 | 0.011 | 0.166 | 0.001 | 0.005 | 0.002 | 0.001 | 0.000 | 0.062 | 0.001 | 0.000 | 0.000 | 0.009 | 0.001 | 153 | 3.81 |
| 4.2 | 0.001 | 0.015 | 0.000 | 0.001 | 0.000 | 0.000 | 0.000 | 0.006 | 0.000 | 0.000 | 0.000 | 0.001 | 0.000 | 52.5 | 1.3 |
| 5.6 | 0.000 | 0.000 | 0.000 | 0.000 | 0.000 | 0.000 | 0.000 | 0.000 | 0.000 | 0.000 | 0.000 | 0.005 | 0.000 | 95.7 | 4.64 |
| 5.8 | 0.001 | 0.002 | 0.000 | 0.000 | 0.000 | 0.000 | 0.000 | 0.000 | 0.000 | 0.000 | 0.000 | 0.118 | 0.000 | 338 | 16.4 |
| 6.0 | 0.005 | 0.011 | 0.000 | 0.000 | 0.000 | 0.000 | 0.003 | 0.001 | 0.000 | 0.000 | 0.000 | 0.598 | 0.000 | 727 | 35.2 |
| 6.2 | 0.010 | 0.021 | 0.000 | 0.000 | 0.001 | 0.000 | 0.008 | 0.002 | 0.001 | 0.000 | 0.000 | 0.920 | 0.000 | 1030 | 49.9 |
| 6.4 | 0.017 | 0.028 | 0.000 | 0.000 | 0.001 | 0.000 | 0.017 | 0.002 | 0.001 | 0.000 | 0.000 | 0.823 | 0.000 | 1100 | 53.2 |
| 6.6 | 0.030 | 0.040 | 0.000 | 0.001 | 0.001 | 0.001 | 0.031 | 0.002 | 0.001 | 0.000 | 0.000 | 0.715 | 0.000 | 1040 | 50 |
| 6.8 | 0.029 | 0.043 | 0.000 | 0.001 | 0.001 | 0.001 | 0.032 | 0.003 | 0.001 | 0.000 | 0.000 | 0.636 | 0.000 | 974 | 46.8 |
| 7.0 | 0.019 | 0.039 | 0.000 | 0.001 | 0.001 | 0.001 | 0.023 | 0.004 | 0.001 | 0.000 | 0.000 | 0.727 | 0.000 | 888 | 42.7 |
| 7.2 | 0.013 | 0.032 | 0.000 | 0.001 | 0.001 | 0.001 | 0.019 | 0.003 | 0.001 | 0.000 | 0.000 | 0.505 | 0.000 | 710 | 34 |
| 7.4 | 0.043 | 0.073 | 0.001 | 0.001 | 0.002 | 0.001 | 0.075 | 0.001 | 0.000 | 0.000 | 0.000 | 0.192 | 0.000 | 510 | 24.1 |
| 7.6 | 0.068 | 0.112 | 0.002 | 0.002 | 0.002 | 0.001 | 0.122 | 0.001 | 0.000 | 0.000 | 0.001 | 0.147 | 0.000 | 352 | 16.4 |
| 7.8 | 0.024 | 0.041 | 0.001 | 0.001 | 0.001 | 0.000 | 0.044 | 0.000 | 0.000 | 0.000 | 0.000 | 0.054 | 0.000 | 197 | 9.08 |
| 8.0 | 0.002 | 0.003 | 0.000 | 0.000 | 0.000 | 0.000 | 0.003 | 0.000 | 0.000 | 0.000 | 0.000 | 0.004 | 0.000 | 70.8 | 3.26 |
| 16.6 | 0.001 | 0.000 | 0.000 | 0.000 | 0.000 | 0.000 | 0.000 | 0.000 | 0.000 | 0.000 | 0.000 | 0.000 | 0.000 | 75.8 | 1.53 |
| 16.8 | 0.066 | 0.001 | 0.000 | 0.000 | 0.001 | 0.000 | 0.000 | 0.006 | 0.002 | 0.000 | 0.000 | 0.000 | 0.000 | 322 | 6.52 |
| 17.0 | 0.660 | 0.013 | 0.000 | 0.001 | 0.005 | 0.002 | 0.000 | 0.059 | 0.022 | 0.003 | 0.003 | 0.001 | 0.000 | 754 | 15.3 |
| 17.2 | 1.317 | 0.026 | 0.001 | 0.002 | 0.010 | 0.002 | 0.000 | 0.120 | 0.043 | 0.006 | 0.007 | 0.001 | 0.000 | 975 | 19.7 |
| 17.4 | 0.532 | 0.010 | 0.000 | 0.001 | 0.004 | 0.001 | 0.000 | 0.049 | 0.017 | 0.002 | 0.003 | 0.001 | 0.000 | 696 | 14.1 |
| 17.6 | 0.043 | 0.001 | 0.000 | 0.000 | 0.000 | 0.000 | 0.000 | 0.004 | 0.001 | 0.000 | 0.000 | 0.000 | 0.000 | 275 | 5.56 |
| 17.8 | 0.001 | 0.000 | 0.000 | 0.000 | 0.000 | 0.000 | 0.000 | 0.000 | 0.000 | 0.000 | 0.000 | 0.000 | 0.000 | 59.8 | 1.21 |
| 18.8 | 0.001 | 0.000 | 0.000 | 0.000 | 0.000 | 0.000 | 0.000 | 0.000 | 0.000 | 0.000 | 0.000 | 0.000 | 0.000 | 33.7 | 1.25 |
| 19.0 | 0.022 | 0.002 | 0.000 | 0.000 | 0.000 | 0.000 | 0.009 | 0.000 | 0.000 | 0.000 | 0.006 | 0.000 | 0.000 | 131 | 4.84 |
| 19.2 | 0.177 | 0.012 | 0.001 | 0.000 | 0.004 | 0.000 | 0.069 | 0.000 | 0.000 | 0.004 | 0.035 | 0.000 | 0.000 | 293 | 10.9 |
| 19.4 | 0.302 | 0.020 | 0.001 | 0.000 | 0.007 | 0.000 | 0.117 | 0.000 | 0.000 | 0.006 | 0.048 | 0.000 | 0.000 | 409 | 16.9 |
| 19.6 | 0.107 | 0.007 | 0.000 | 0.000 | 0.002 | 0.000 | 0.041 | 0.000 | 0.000 | 0.002 | 0.095 | 0.000 | 0.000 | 473 | 24.8 |
| 19.8 | 0.019 | 0.001 | 0.000 | 0.000 | 0.001 | 0.000 | 0.007 | 0.000 | 0.000 | 0.000 | 0.421 | 0.000 | 0.000 | 609 | 38.7 |
| 20.0 | 0.018 | 0.001 | 0.000 | 0.000 | 0.001 | 0.000 | 0.006 | 0.000 | 0.000 | 0.000 | 0.613 | 0.000 | 0.000 | 748 | 50.4 |
| 20.2 | 0.016 | 0.001 | 0.000 | 0.000 | 0.002 | 0.000 | 0.005 | 0.000 | 0.000 | 0.000 | 0.625 | 0.000 | 0.000 | 703 | 47.8 |
| 20.4 | 0.011 | 0.000 | 0.000 | 0.000 | 0.001 | 0.000 | 0.004 | 0.000 | 0.000 | 0.000 | 0.311 | 0.000 | 0.000 | 456 | 31 |
| 20.6 | 0.002 | 0.000 | 0.000 | 0.000 | 0.000 | 0.000 | 0.001 | 0.000 | 0.000 | 0.000 | 0.038 | 0.000 | 0.000 | 187 | 12.7 |
| 20.8 | 0.000 | 0.000 | 0.000 | 0.000 | 0.000 | 0.000 | 0.000 | 0.000 | 0.000 | 0.000 | 0.001 | 0.000 | 0.000 | 47.7 | 3.08 |
| 21.2 | 0.000 | 0.000 | 0.000 | 0.000 | 0.032 | 0.000 | 0.000 | 0.000 | 0.000 | 0.000 | 0.000 | 0.000 | 0.000 | 115 | 0.807 |
| 21.4 | 0.002 | 0.000 | 0.000 | 0.000 | 0.570 | 0.000 | 0.000 | 0.000 | 0.000 | 0.000 | 0.000 | 0.000 | 0.000 | 319 | 2.17 |
| 21.6 | 0.008 | 0.000 | 0.000 | 0.000 | 1.857 | 0.000 | 0.001 | 0.000 | 0.000 | 0.000 | 0.001 | 0.000 | 0.000 | 486 | 3.32 |
| 21.8 | 0.005 | 0.000 | 0.000 | 0.000 | 1.097 | 0.000 | 0.001 | 0.000 | 0.000 | 0.000 | 0.001 | 0.000 | 0.000 | 404 | 2.76 |
| 22.0 | 0.001 | 0.000 | 0.000 | 0.000 | 0.117 | 0.000 | 0.000 | 0.000 | 0.000 | 0.000 | 0.000 | 0.000 | 0.000 | 182 | 1.25 |
| 22.2 | 0.000 | 0.000 | 0.000 | 0.000 | 0.002 | 0.000 | 0.000 | 0.000 | 0.000 | 0.000 | 0.000 | 0.000 | 0.000 | 44.9 | 0.308 |

The peaks at 1.5 keV are below. A peak's place in LAK is the energy that has the same share of the electrons above it.

| Phase | Binding energy (eV) | In LAK (eV) | Height (b/eV per atom) | Made of |
| --- | --- | --- | --- | --- |
| Cs2NaAsO4 | 1.0 ± <0.1 | 1.0 | 127 | O p 51%, Cs p 36% |
| Cs2NaAsO4 | 3.6 ± <0.1 | 3.6 | 313 | As p 59%, Cs p 15%, O p 12%, O s 12% |
| Cs2NaAsO4 | 6.4 ± <0.1 | 6.4 | 1100 | Cs p 96% |
| Cs2NaAsO4 | 17.2 ± 0.5 | 17.7 | 975 | O s 91% |
| Cs2NaAsO4 | 20.1 ± <0.1 | 20.1 | 755 | Cs s 96% |
| Cs2NaAsO4 | 21.6 ± 0.2 | 21.8 | 486 | Na p 98% |

### Cs3VO4, a competing phase

In r²SCAN, on a 4×3×3 mesh, the highest filled level is at 1.9204 eV. The settings and the last cycles are below, and then, as a sample of VASP's projections, those of the highest filled band at the first k-point. The atoms are 16 O, 4 V, 12 Cs, in that order.

```
ENCUT = 500
ISMEAR = 0
SIGMA = 0.03
METAGGA = R2SCAN
LORBIT = 1
RWIGS = 0.85 1.45 1.45

       N       E                     dE             d eps       ncg     rms          rms(c)
DAV:   8    -0.556562535068E+03    0.57796E-04   -0.49489E-04  4592   0.165E-01    0.780E-02
DAV:   9    -0.556562543759E+03   -0.86905E-05   -0.16168E-04  4096   0.958E-02
   1 F= -.55656254E+03 E0= -.55656254E+03  d E =-.122307E-40

band   128 # energy    1.92042672 # occ.  2.00000000
ion      s     py     pz     px    dxy    dyz    dz2    dxz  x2-y2  fy3x2   fxyz   fyz2    fz3   fxz2   fzx2    fx3    tot
    1  0.000  0.015  0.021  0.024  0.000  0.000  0.000  0.000  0.000  0.000  0.000  0.000  0.000  0.000  0.000  0.000  0.060
    2  0.000  0.015  0.021  0.024  0.000  0.000  0.000  0.000  0.000  0.000  0.000  0.000  0.000  0.000  0.000  0.000  0.060
    3  0.000  0.015  0.021  0.024  0.000  0.000  0.000  0.000  0.000  0.000  0.000  0.000  0.000  0.000  0.000  0.000  0.060
    4  0.000  0.015  0.021  0.024  0.000  0.000  0.000  0.000  0.000  0.000  0.000  0.000  0.000  0.000  0.000  0.000  0.060
    5  0.000  0.015  0.021  0.024  0.000  0.000  0.000  0.000  0.000  0.000  0.000  0.000  0.000  0.000  0.000  0.000  0.060
    6  0.000  0.015  0.021  0.024  0.000  0.000  0.000  0.000  0.000  0.000  0.000  0.000  0.000  0.000  0.000  0.000  0.060
    7  0.000  0.015  0.021  0.024  0.000  0.000  0.000  0.000  0.000  0.000  0.000  0.000  0.000  0.000  0.000  0.000  0.060
    8  0.000  0.015  0.021  0.024  0.000  0.000  0.000  0.000  0.000  0.000  0.000  0.000  0.000  0.000  0.000  0.000  0.060
    9  0.000  0.030  0.000  0.000  0.000  0.000  0.000  0.000  0.000  0.000  0.000  0.000  0.000  0.000  0.000  0.000  0.030
   10  0.000  0.030  0.000  0.000  0.000  0.000  0.000  0.000  0.000  0.000  0.000  0.000  0.000  0.000  0.000  0.000  0.030
   11  0.000  0.030  0.000  0.000  0.000  0.000  0.000  0.000  0.000  0.000  0.000  0.000  0.000  0.000  0.000  0.000  0.030
   12  0.000  0.030  0.000  0.000  0.000  0.000  0.000  0.000  0.000  0.000  0.000  0.000  0.000  0.000  0.000  0.000  0.030
   13  0.000  0.016  0.000  0.000  0.000  0.000  0.000  0.000  0.000  0.000  0.000  0.000  0.000  0.000  0.000  0.000  0.016
   14  0.000  0.016  0.000  0.000  0.000  0.000  0.000  0.000  0.000  0.000  0.000  0.000  0.000  0.000  0.000  0.000  0.016
   15  0.000  0.016  0.000  0.000  0.000  0.000  0.000  0.000  0.000  0.000  0.000  0.000  0.000  0.000  0.000  0.000  0.016
   16  0.000  0.016  0.000  0.000  0.000  0.000  0.000  0.000  0.000  0.000  0.000  0.000  0.000  0.000  0.000  0.000  0.016
   17  0.000  0.000  0.000  0.000  0.000  0.000  0.000  0.000  0.000  0.006  0.001  0.004  0.000  0.000  0.000  0.000  0.011
   18  0.000  0.000  0.000  0.000  0.000  0.000  0.000  0.000  0.000  0.006  0.001  0.004  0.000  0.000  0.000  0.000  0.011
   19  0.000  0.000  0.000  0.000  0.000  0.000  0.000  0.000  0.000  0.006  0.001  0.004  0.000  0.000  0.000  0.000  0.011
   20  0.000  0.000  0.000  0.000  0.000  0.000  0.000  0.000  0.000  0.006  0.001  0.004  0.000  0.000  0.000  0.000  0.011
   21  0.000  0.003  0.000  0.000  0.000  0.000  0.000  0.000  0.000  0.000  0.000  0.000  0.000  0.000  0.000  0.000  0.003
   22  0.000  0.003  0.000  0.000  0.000  0.000  0.000  0.000  0.000  0.000  0.000  0.000  0.000  0.000  0.000  0.000  0.003
   23  0.000  0.003  0.000  0.000  0.000  0.000  0.000  0.000  0.000  0.000  0.000  0.000  0.000  0.000  0.000  0.000  0.003
   24  0.000  0.003  0.000  0.000  0.000  0.000  0.000  0.000  0.000  0.000  0.000  0.000  0.000  0.000  0.000  0.000  0.003
   25  0.000  0.002  0.000  0.000  0.000  0.000  0.000  0.000  0.000  0.000  0.000  0.000  0.000  0.000  0.000  0.000  0.003
   26  0.000  0.002  0.000  0.000  0.000  0.000  0.000  0.000  0.000  0.000  0.000  0.000  0.000  0.000  0.000  0.000  0.003
   27  0.000  0.002  0.000  0.000  0.000  0.000  0.000  0.000  0.000  0.000  0.000  0.000  0.000  0.000  0.000  0.000  0.003
   28  0.000  0.002  0.000  0.000  0.000  0.000  0.000  0.000  0.000  0.000  0.000  0.000  0.000  0.000  0.000  0.000  0.003
   29  0.000  0.002  0.000  0.000  0.000  0.000  0.000  0.000  0.000  0.000  0.000  0.000  0.000  0.000  0.000  0.000  0.003
   30  0.000  0.002  0.000  0.000  0.000  0.000  0.000  0.000  0.000  0.000  0.000  0.000  0.000  0.000  0.000  0.000  0.003
   31  0.000  0.002  0.000  0.000  0.000  0.000  0.000  0.000  0.000  0.000  0.000  0.000  0.000  0.000  0.000  0.000  0.003
   32  0.000  0.002  0.000  0.000  0.000  0.000  0.000  0.000  0.000  0.000  0.000  0.000  0.000  0.000  0.000  0.000  0.003
tot    0.000  0.336  0.172  0.190  0.001  0.000  0.001  0.000  0.000  0.023  0.003  0.016  0.000  0.000  0.000  0.000  0.744
```

In LAK, on a 4×3×3 mesh, the highest filled level is at 2.0292 eV. The settings and the last cycles are below, and then, as a sample of VASP's projections, those of the highest filled band at the first k-point. The atoms are 16 O, 4 V, 12 Cs, in that order.

```
ENCUT = 500
ISMEAR = 0
SIGMA = 0.03
METAGGA = LAK
LORBIT = 1
RWIGS = 0.85 1.45 1.45

       N       E                     dE             d eps       ncg     rms          rms(c)
DAV:   9     0.255538817962E+03    0.36262E-04   -0.71505E-05  3280   0.939E-02    0.121E-01
DAV:  10     0.255538798537E+03   -0.19425E-04   -0.25889E-04  4616   0.119E-01
   1 F= 0.25553880E+03 E0= 0.25553880E+03  d E =-.469039E-15

band   128 # energy    2.02921456 # occ.  2.00000000
ion      s     py     pz     px    dxy    dyz    dz2    dxz  x2-y2  fy3x2   fxyz   fyz2    fz3   fxz2   fzx2    fx3    tot
    1  0.000  0.015  0.021  0.023  0.000  0.000  0.000  0.000  0.000  0.000  0.000  0.000  0.000  0.000  0.000  0.000  0.060
    2  0.000  0.015  0.021  0.023  0.000  0.000  0.000  0.000  0.000  0.000  0.000  0.000  0.000  0.000  0.000  0.000  0.060
    3  0.000  0.015  0.021  0.023  0.000  0.000  0.000  0.000  0.000  0.000  0.000  0.000  0.000  0.000  0.000  0.000  0.060
    4  0.000  0.015  0.021  0.023  0.000  0.000  0.000  0.000  0.000  0.000  0.000  0.000  0.000  0.000  0.000  0.000  0.060
    5  0.000  0.015  0.021  0.023  0.000  0.000  0.000  0.000  0.000  0.000  0.000  0.000  0.000  0.000  0.000  0.000  0.060
    6  0.000  0.015  0.021  0.023  0.000  0.000  0.000  0.000  0.000  0.000  0.000  0.000  0.000  0.000  0.000  0.000  0.060
    7  0.000  0.015  0.021  0.023  0.000  0.000  0.000  0.000  0.000  0.000  0.000  0.000  0.000  0.000  0.000  0.000  0.060
    8  0.000  0.015  0.021  0.023  0.000  0.000  0.000  0.000  0.000  0.000  0.000  0.000  0.000  0.000  0.000  0.000  0.060
    9  0.000  0.031  0.000  0.000  0.000  0.000  0.000  0.000  0.000  0.000  0.000  0.000  0.000  0.000  0.000  0.000  0.031
   10  0.000  0.031  0.000  0.000  0.000  0.000  0.000  0.000  0.000  0.000  0.000  0.000  0.000  0.000  0.000  0.000  0.031
   11  0.000  0.031  0.000  0.000  0.000  0.000  0.000  0.000  0.000  0.000  0.000  0.000  0.000  0.000  0.000  0.000  0.031
   12  0.000  0.031  0.000  0.000  0.000  0.000  0.000  0.000  0.000  0.000  0.000  0.000  0.000  0.000  0.000  0.000  0.031
   13  0.000  0.016  0.000  0.000  0.000  0.000  0.000  0.000  0.000  0.000  0.000  0.000  0.000  0.000  0.000  0.000  0.016
   14  0.000  0.016  0.000  0.000  0.000  0.000  0.000  0.000  0.000  0.000  0.000  0.000  0.000  0.000  0.000  0.000  0.016
   15  0.000  0.016  0.000  0.000  0.000  0.000  0.000  0.000  0.000  0.000  0.000  0.000  0.000  0.000  0.000  0.000  0.016
   16  0.000  0.016  0.000  0.000  0.000  0.000  0.000  0.000  0.000  0.000  0.000  0.000  0.000  0.000  0.000  0.000  0.016
   17  0.000  0.000  0.000  0.000  0.000  0.000  0.000  0.000  0.000  0.006  0.001  0.004  0.000  0.000  0.000  0.000  0.011
   18  0.000  0.000  0.000  0.000  0.000  0.000  0.000  0.000  0.000  0.006  0.001  0.004  0.000  0.000  0.000  0.000  0.011
   19  0.000  0.000  0.000  0.000  0.000  0.000  0.000  0.000  0.000  0.006  0.001  0.004  0.000  0.000  0.000  0.000  0.011
   20  0.000  0.000  0.000  0.000  0.000  0.000  0.000  0.000  0.000  0.006  0.001  0.004  0.000  0.000  0.000  0.000  0.011
   21  0.000  0.003  0.000  0.000  0.000  0.000  0.000  0.000  0.000  0.000  0.000  0.000  0.000  0.000  0.000  0.000  0.003
   22  0.000  0.003  0.000  0.000  0.000  0.000  0.000  0.000  0.000  0.000  0.000  0.000  0.000  0.000  0.000  0.000  0.003
   23  0.000  0.003  0.000  0.000  0.000  0.000  0.000  0.000  0.000  0.000  0.000  0.000  0.000  0.000  0.000  0.000  0.003
   24  0.000  0.003  0.000  0.000  0.000  0.000  0.000  0.000  0.000  0.000  0.000  0.000  0.000  0.000  0.000  0.000  0.003
   25  0.000  0.002  0.000  0.000  0.000  0.000  0.000  0.000  0.000  0.000  0.000  0.000  0.000  0.000  0.000  0.000  0.003
   26  0.000  0.002  0.000  0.000  0.000  0.000  0.000  0.000  0.000  0.000  0.000  0.000  0.000  0.000  0.000  0.000  0.003
   27  0.000  0.002  0.000  0.000  0.000  0.000  0.000  0.000  0.000  0.000  0.000  0.000  0.000  0.000  0.000  0.000  0.003
   28  0.000  0.002  0.000  0.000  0.000  0.000  0.000  0.000  0.000  0.000  0.000  0.000  0.000  0.000  0.000  0.000  0.003
   29  0.000  0.002  0.000  0.000  0.000  0.000  0.000  0.000  0.000  0.000  0.000  0.000  0.000  0.000  0.000  0.000  0.003
   30  0.000  0.002  0.000  0.000  0.000  0.000  0.000  0.000  0.000  0.000  0.000  0.000  0.000  0.000  0.000  0.000  0.003
   31  0.000  0.002  0.000  0.000  0.000  0.000  0.000  0.000  0.000  0.000  0.000  0.000  0.000  0.000  0.000  0.000  0.003
   32  0.000  0.002  0.000  0.000  0.000  0.000  0.000  0.000  0.000  0.000  0.000  0.000  0.000  0.000  0.000  0.000  0.003
tot    0.000  0.338  0.175  0.184  0.001  0.000  0.001  0.000  0.000  0.023  0.003  0.017  0.000  0.000  0.000  0.000  0.743
```

The filled states of r²SCAN, per eV and atom, summed from VASP's projections with a Gaussian of standard deviation 0.15 eV, and the two spectra in barns per eV and atom, are below. Rows with next to no filled states are left out.

| Binding energy (eV) | O s | O p | O d | V s | V p | V d | V f | Cs s | Cs p | Cs d | At 1.5 keV | At 6 keV |
| --- | --- | --- | --- | --- | --- | --- | --- | --- | --- | --- | --- | --- |
| -0.4 | 0.000 | 0.002 | 0.000 | 0.000 | 0.000 | 0.000 | 0.000 | 0.000 | 0.000 | 0.000 | 7.57 | 0.193 |
| -0.2 | 0.000 | 0.055 | 0.000 | 0.000 | 0.000 | 0.000 | 0.003 | 0.000 | 0.002 | 0.000 | 31.1 | 0.766 |
| 0.0 | 0.000 | 0.457 | 0.000 | 0.000 | 0.001 | 0.001 | 0.028 | 0.000 | 0.014 | 0.003 | 74.3 | 1.76 |
| 0.2 | 0.000 | 1.051 | 0.000 | 0.000 | 0.002 | 0.002 | 0.064 | 0.001 | 0.025 | 0.009 | 105 | 2.39 |
| 0.4 | 0.000 | 0.729 | 0.000 | 0.000 | 0.002 | 0.001 | 0.044 | 0.000 | 0.014 | 0.008 | 93.8 | 2.07 |
| 0.6 | 0.000 | 0.160 | 0.000 | 0.000 | 0.004 | 0.000 | 0.008 | 0.000 | 0.004 | 0.002 | 78.9 | 1.78 |
| 0.8 | 0.001 | 0.293 | 0.000 | 0.001 | 0.047 | 0.004 | 0.001 | 0.001 | 0.021 | 0.003 | 114 | 2.68 |
| 1.0 | 0.003 | 0.832 | 0.000 | 0.003 | 0.137 | 0.013 | 0.001 | 0.003 | 0.053 | 0.009 | 167 | 3.94 |
| 1.2 | 0.003 | 0.742 | 0.000 | 0.004 | 0.122 | 0.012 | 0.001 | 0.003 | 0.038 | 0.008 | 168 | 4.06 |
| 1.4 | 0.002 | 0.306 | 0.000 | 0.023 | 0.039 | 0.005 | 0.004 | 0.001 | 0.012 | 0.004 | 136 | 3.69 |
| 1.6 | 0.007 | 0.343 | 0.000 | 0.097 | 0.006 | 0.005 | 0.018 | 0.001 | 0.013 | 0.003 | 124 | 3.89 |
| 1.8 | 0.006 | 0.318 | 0.000 | 0.086 | 0.002 | 0.027 | 0.016 | 0.001 | 0.015 | 0.002 | 134 | 4.1 |
| 2.0 | 0.003 | 0.354 | 0.001 | 0.017 | 0.002 | 0.193 | 0.005 | 0.001 | 0.035 | 0.002 | 170 | 4.41 |
| 2.2 | 0.006 | 0.848 | 0.004 | 0.002 | 0.008 | 0.562 | 0.011 | 0.002 | 0.071 | 0.006 | 229 | 5.09 |
| 2.4 | 0.010 | 1.094 | 0.004 | 0.002 | 0.013 | 0.753 | 0.021 | 0.005 | 0.067 | 0.008 | 235 | 4.85 |
| 2.6 | 0.005 | 0.515 | 0.002 | 0.001 | 0.006 | 0.360 | 0.011 | 0.004 | 0.025 | 0.003 | 157 | 3.1 |
| 2.8 | 0.001 | 0.068 | 0.000 | 0.000 | 0.001 | 0.048 | 0.002 | 0.001 | 0.003 | 0.000 | 63.7 | 1.22 |
| 3.0 | 0.000 | 0.002 | 0.000 | 0.000 | 0.000 | 0.001 | 0.000 | 0.000 | 0.000 | 0.000 | 15.3 | 0.289 |
| 5.8 | 0.000 | 0.000 | 0.000 | 0.000 | 0.000 | 0.000 | 0.000 | 0.000 | 0.002 | 0.000 | 72.5 | 3.53 |
| 6.0 | 0.000 | 0.001 | 0.000 | 0.000 | 0.000 | 0.000 | 0.000 | 0.000 | 0.064 | 0.000 | 316 | 15.4 |
| 6.2 | 0.001 | 0.005 | 0.000 | 0.000 | 0.000 | 0.002 | 0.000 | 0.000 | 0.519 | 0.000 | 842 | 41 |
| 6.4 | 0.002 | 0.015 | 0.000 | 0.000 | 0.001 | 0.005 | 0.000 | 0.000 | 1.318 | 0.000 | 1440 | 70 |
| 6.6 | 0.004 | 0.022 | 0.000 | 0.001 | 0.001 | 0.007 | 0.001 | 0.000 | 1.509 | 0.000 | 1690 | 82.3 |
| 6.8 | 0.004 | 0.021 | 0.000 | 0.001 | 0.001 | 0.007 | 0.001 | 0.001 | 1.175 | 0.000 | 1500 | 72.7 |
| 7.0 | 0.003 | 0.017 | 0.000 | 0.000 | 0.001 | 0.006 | 0.001 | 0.001 | 0.764 | 0.000 | 1120 | 54.5 |
| 7.2 | 0.002 | 0.010 | 0.000 | 0.000 | 0.001 | 0.004 | 0.000 | 0.000 | 0.466 | 0.000 | 911 | 44.2 |
| 7.4 | 0.004 | 0.014 | 0.000 | 0.001 | 0.001 | 0.005 | 0.001 | 0.001 | 0.733 | 0.000 | 958 | 46.5 |
| 7.6 | 0.005 | 0.017 | 0.000 | 0.001 | 0.002 | 0.007 | 0.001 | 0.001 | 0.943 | 0.000 | 984 | 47.7 |
| 7.8 | 0.003 | 0.011 | 0.000 | 0.001 | 0.001 | 0.004 | 0.001 | 0.000 | 0.620 | 0.000 | 735 | 35.6 |
| 8.0 | 0.001 | 0.002 | 0.000 | 0.000 | 0.000 | 0.001 | 0.000 | 0.000 | 0.135 | 0.000 | 354 | 17.2 |
| 8.2 | 0.000 | 0.000 | 0.000 | 0.000 | 0.000 | 0.000 | 0.000 | 0.000 | 0.007 | 0.000 | 104 | 5.03 |
| 15.8 | 0.004 | 0.000 | 0.000 | 0.000 | 0.000 | 0.000 | 0.000 | 0.000 | 0.000 | 0.000 | 110 | 2.15 |
| 16.0 | 0.134 | 0.001 | 0.000 | 0.000 | 0.012 | 0.014 | 0.002 | 0.001 | 0.000 | 0.000 | 408 | 7.98 |
| 16.2 | 0.893 | 0.003 | 0.000 | 0.001 | 0.081 | 0.095 | 0.015 | 0.004 | 0.002 | 0.000 | 854 | 16.8 |
| 16.4 | 1.285 | 0.005 | 0.000 | 0.003 | 0.113 | 0.136 | 0.023 | 0.006 | 0.003 | 0.000 | 1050 | 20.8 |
| 16.6 | 0.565 | 0.003 | 0.000 | 0.026 | 0.035 | 0.042 | 0.017 | 0.005 | 0.002 | 0.000 | 851 | 17.4 |
| 16.8 | 0.484 | 0.003 | 0.000 | 0.069 | 0.003 | 0.003 | 0.029 | 0.006 | 0.002 | 0.000 | 559 | 12 |
| 17.0 | 0.230 | 0.002 | 0.000 | 0.035 | 0.000 | 0.000 | 0.014 | 0.002 | 0.001 | 0.000 | 309 | 6.88 |
| 17.2 | 0.021 | 0.000 | 0.000 | 0.003 | 0.000 | 0.000 | 0.001 | 0.000 | 0.000 | 0.000 | 118 | 2.65 |
| 19.8 | 0.000 | 0.000 | 0.000 | 0.000 | 0.000 | 0.000 | 0.000 | 0.027 | 0.000 | 0.000 | 247 | 17.1 |
| 20.0 | 0.001 | 0.000 | 0.000 | 0.000 | 0.000 | 0.000 | 0.000 | 0.408 | 0.000 | 0.000 | 659 | 45.6 |
| 20.2 | 0.004 | 0.000 | 0.000 | 0.000 | 0.000 | 0.000 | 0.000 | 1.129 | 0.000 | 0.000 | 989 | 68.5 |
| 20.4 | 0.002 | 0.000 | 0.000 | 0.000 | 0.000 | 0.000 | 0.000 | 0.624 | 0.000 | 0.000 | 932 | 64.6 |
| 20.6 | 0.002 | 0.000 | 0.000 | 0.000 | 0.000 | 0.000 | 0.000 | 0.428 | 0.000 | 0.000 | 722 | 50 |
| 20.8 | 0.002 | 0.000 | 0.000 | 0.000 | 0.000 | 0.000 | 0.000 | 0.534 | 0.000 | 0.000 | 533 | 36.9 |
| 21.0 | 0.001 | 0.000 | 0.000 | 0.000 | 0.000 | 0.000 | 0.000 | 0.134 | 0.000 | 0.000 | 292 | 20.2 |
| 21.2 | 0.000 | 0.000 | 0.000 | 0.000 | 0.000 | 0.000 | 0.000 | 0.006 | 0.000 | 0.000 | 94.8 | 6.56 |

The peaks at 1.5 keV are below. A peak's place in LAK is the energy that has the same share of the electrons above it.

| Phase | Binding energy (eV) | In LAK (eV) | Height (b/eV per atom) | Made of |
| --- | --- | --- | --- | --- |
| Cs3VO4 | 0.2 ± <0.1 | 0.2 | 105 | O p 55%, Cs p 38% |
| Cs3VO4 | 1.1 ± <0.1 | 1.1 | 175 | V p 31%, O p 30%, Cs p 27% |
| Cs3VO4 | 2.3 ± <0.1 | 2.3 | 243 | V d 31%, Cs p 31%, O p 27% |
| Cs3VO4 | 6.6 ± <0.1 | 6.6 | 1690 | Cs p 100% |
| Cs3VO4 | 7.5 ± <0.1 | 7.5 | 997 | Cs p 99% |
| Cs3VO4 | 16.4 ± 0.5 | 16.9 | 1050 | O s 93% |
| Cs3VO4 | 20.3 ± <0.1 | 20.3 | 1000 | Cs s 100% |

### Cs2NaPO4, a competing phase

In r²SCAN, on a 5×5×4 mesh, the highest filled level is at 2.4166 eV. The settings and the last cycles are below, and then, as a sample of VASP's projections, those of the highest filled band at the first k-point. The atoms are 8 O, 2 Na, 2 P, 4 Cs, in that order.

```
ENCUT = 500
ISMEAR = 0
SIGMA = 0.03
METAGGA = R2SCAN
LORBIT = 1
RWIGS = 0.85 1.45 1.1 1.45

       N       E                     dE             d eps       ncg     rms          rms(c)
DAV:   8    -0.218213716503E+03    0.23444E-04   -0.24103E-05  4012   0.327E-02    0.114E-02
DAV:   9    -0.218213711349E+03    0.51546E-05   -0.72284E-06  2772   0.180E-02
   1 F= -.21821371E+03 E0= -.21821371E+03  d E =-.738810E-24

band    54 # energy    2.41656938 # occ.  2.00000000
ion      s     py     pz     px    dxy    dyz    dz2    dxz  x2-y2  fy3x2   fxyz   fyz2    fz3   fxz2   fzx2    fx3    tot
    1  0.000  0.023  0.077  0.003  0.000  0.000  0.000  0.000  0.000  0.000  0.000  0.000  0.000  0.000  0.000  0.000  0.104
    2  0.000  0.023  0.077  0.003  0.000  0.000  0.000  0.000  0.000  0.000  0.000  0.000  0.000  0.000  0.000  0.000  0.104
    3  0.000  0.023  0.077  0.003  0.000  0.000  0.000  0.000  0.000  0.000  0.000  0.000  0.000  0.000  0.000  0.000  0.104
    4  0.000  0.023  0.077  0.003  0.000  0.000  0.000  0.000  0.000  0.000  0.000  0.000  0.000  0.000  0.000  0.000  0.104
    5  0.000  0.008  0.000  0.000  0.000  0.000  0.000  0.000  0.000  0.000  0.000  0.000  0.000  0.000  0.000  0.000  0.008
    6  0.000  0.134  0.000  0.000  0.000  0.000  0.000  0.000  0.000  0.000  0.000  0.000  0.000  0.000  0.000  0.000  0.134
    7  0.000  0.008  0.000  0.000  0.000  0.000  0.000  0.000  0.000  0.000  0.000  0.000  0.000  0.000  0.000  0.000  0.008
    8  0.000  0.134  0.000  0.000  0.000  0.000  0.000  0.000  0.000  0.000  0.000  0.000  0.000  0.000  0.000  0.000  0.134
    9  0.000  0.000  0.000  0.000  0.001  0.001  0.000  0.000  0.000  0.001  0.000  0.000  0.000  0.000  0.000  0.000  0.003
   10  0.000  0.000  0.000  0.000  0.001  0.001  0.000  0.000  0.000  0.001  0.000  0.000  0.000  0.000  0.000  0.000  0.003
   11  0.000  0.000  0.000  0.000  0.000  0.000  0.000  0.000  0.000  0.000  0.001  0.005  0.000  0.000  0.000  0.000  0.007
   12  0.000  0.000  0.000  0.000  0.000  0.000  0.000  0.000  0.000  0.000  0.001  0.005  0.000  0.000  0.000  0.000  0.007
   13  0.000  0.003  0.000  0.000  0.000  0.000  0.000  0.000  0.000  0.000  0.000  0.000  0.000  0.000  0.000  0.000  0.003
   14  0.000  0.003  0.000  0.000  0.000  0.000  0.000  0.000  0.000  0.000  0.000  0.000  0.000  0.000  0.000  0.000  0.003
   15  0.000  0.001  0.000  0.000  0.000  0.000  0.000  0.000  0.000  0.000  0.000  0.000  0.000  0.000  0.000  0.000  0.003
   16  0.000  0.001  0.000  0.000  0.000  0.000  0.000  0.000  0.000  0.000  0.000  0.000  0.000  0.000  0.000  0.000  0.003
tot    0.000  0.386  0.310  0.012  0.003  0.002  0.000  0.000  0.000  0.002  0.003  0.012  0.000  0.000  0.000  0.000  0.730
```

In LAK, on a 5×5×4 mesh, the highest filled level is at 2.4945 eV. The settings and the last cycles are below, and then, as a sample of VASP's projections, those of the highest filled band at the first k-point. The atoms are 8 O, 2 Na, 2 P, 4 Cs, in that order.

```
ENCUT = 500
ISMEAR = 0
SIGMA = 0.03
METAGGA = LAK
LORBIT = 1
RWIGS = 0.85 1.45 1.1 1.45

       N       E                     dE             d eps       ncg     rms          rms(c)
DAV:  10     0.542992109107E+02    0.27413E-04   -0.36620E-05  4268   0.366E-02    0.116E-02
DAV:  11     0.542992139668E+02    0.30562E-05   -0.40863E-06  2772   0.144E-02
   1 F= 0.54299214E+02 E0= 0.54299214E+02  d E =-.771093E-26

band    54 # energy    2.49447923 # occ.  2.00000000
ion      s     py     pz     px    dxy    dyz    dz2    dxz  x2-y2  fy3x2   fxyz   fyz2    fz3   fxz2   fzx2    fx3    tot
    1  0.000  0.022  0.077  0.002  0.000  0.000  0.000  0.000  0.000  0.000  0.000  0.000  0.000  0.000  0.000  0.000  0.102
    2  0.000  0.022  0.077  0.002  0.000  0.000  0.000  0.000  0.000  0.000  0.000  0.000  0.000  0.000  0.000  0.000  0.102
    3  0.000  0.022  0.077  0.002  0.000  0.000  0.000  0.000  0.000  0.000  0.000  0.000  0.000  0.000  0.000  0.000  0.102
    4  0.000  0.022  0.077  0.002  0.000  0.000  0.000  0.000  0.000  0.000  0.000  0.000  0.000  0.000  0.000  0.000  0.102
    5  0.000  0.009  0.000  0.000  0.000  0.000  0.000  0.000  0.000  0.000  0.000  0.000  0.000  0.000  0.000  0.000  0.009
    6  0.000  0.136  0.000  0.000  0.000  0.000  0.000  0.000  0.000  0.000  0.000  0.000  0.000  0.000  0.000  0.000  0.136
    7  0.000  0.009  0.000  0.000  0.000  0.000  0.000  0.000  0.000  0.000  0.000  0.000  0.000  0.000  0.000  0.000  0.009
    8  0.000  0.136  0.000  0.000  0.000  0.000  0.000  0.000  0.000  0.000  0.000  0.000  0.000  0.000  0.000  0.000  0.136
    9  0.000  0.000  0.000  0.000  0.001  0.001  0.000  0.000  0.000  0.001  0.000  0.000  0.000  0.000  0.000  0.000  0.003
   10  0.000  0.000  0.000  0.000  0.001  0.001  0.000  0.000  0.000  0.001  0.000  0.000  0.000  0.000  0.000  0.000  0.003
   11  0.000  0.000  0.000  0.000  0.000  0.000  0.000  0.000  0.000  0.000  0.001  0.006  0.000  0.000  0.000  0.000  0.007
   12  0.000  0.000  0.000  0.000  0.000  0.000  0.000  0.000  0.000  0.000  0.001  0.006  0.000  0.000  0.000  0.000  0.007
   13  0.000  0.003  0.000  0.000  0.000  0.000  0.000  0.000  0.000  0.000  0.000  0.000  0.000  0.000  0.000  0.000  0.003
   14  0.000  0.003  0.000  0.000  0.000  0.000  0.000  0.000  0.000  0.000  0.000  0.000  0.000  0.000  0.000  0.000  0.003
   15  0.000  0.002  0.000  0.000  0.000  0.000  0.000  0.000  0.000  0.000  0.000  0.000  0.000  0.000  0.000  0.000  0.003
   16  0.000  0.002  0.000  0.000  0.000  0.000  0.000  0.000  0.000  0.000  0.000  0.000  0.000  0.000  0.000  0.000  0.003
tot    0.000  0.388  0.309  0.009  0.003  0.002  0.000  0.000  0.000  0.002  0.003  0.012  0.000  0.000  0.000  0.000  0.729
```

The filled states of r²SCAN, per eV and atom, summed from VASP's projections with a Gaussian of standard deviation 0.15 eV, and the two spectra in barns per eV and atom, are below. Rows with next to no filled states are left out.

| Binding energy (eV) | O s | O p | O d | Na s | Na p | Na d | P s | P p | P d | P f | Cs s | Cs p | Cs d | At 1.5 keV | At 6 keV |
| --- | --- | --- | --- | --- | --- | --- | --- | --- | --- | --- | --- | --- | --- | --- | --- |
| -0.4 | 0.000 | 0.004 | 0.000 | 0.000 | 0.000 | 0.000 | 0.000 | 0.000 | 0.000 | 0.000 | 0.000 | 0.000 | 0.000 | 8.98 | 0.181 |
| -0.2 | 0.000 | 0.103 | 0.000 | 0.000 | 0.000 | 0.000 | 0.000 | 0.000 | 0.000 | 0.002 | 0.000 | 0.002 | 0.000 | 33.2 | 0.659 |
| 0.0 | 0.000 | 0.625 | 0.000 | 0.001 | 0.002 | 0.003 | 0.000 | 0.000 | 0.000 | 0.012 | 0.000 | 0.011 | 0.003 | 71.6 | 1.38 |
| 0.2 | 0.000 | 1.059 | 0.000 | 0.001 | 0.005 | 0.007 | 0.000 | 0.000 | 0.001 | 0.021 | 0.000 | 0.016 | 0.007 | 91.1 | 1.71 |
| 0.4 | 0.000 | 0.615 | 0.000 | 0.001 | 0.004 | 0.005 | 0.000 | 0.000 | 0.000 | 0.012 | 0.000 | 0.008 | 0.005 | 69.3 | 1.25 |
| 0.6 | 0.000 | 0.110 | 0.000 | 0.000 | 0.001 | 0.001 | 0.000 | 0.000 | 0.000 | 0.002 | 0.000 | 0.001 | 0.001 | 31.7 | 0.549 |
| 0.8 | 0.000 | 0.005 | 0.000 | 0.000 | 0.000 | 0.000 | 0.000 | 0.000 | 0.000 | 0.000 | 0.000 | 0.000 | 0.000 | 11.7 | 0.229 |
| 1.0 | 0.000 | 0.013 | 0.000 | 0.000 | 0.000 | 0.000 | 0.000 | 0.000 | 0.001 | 0.000 | 0.000 | 0.001 | 0.000 | 18.8 | 0.51 |
| 1.2 | 0.000 | 0.184 | 0.001 | 0.000 | 0.002 | 0.001 | 0.000 | 0.001 | 0.020 | 0.002 | 0.000 | 0.013 | 0.001 | 53.7 | 1.5 |
| 1.4 | 0.001 | 0.672 | 0.002 | 0.001 | 0.006 | 0.004 | 0.000 | 0.003 | 0.072 | 0.007 | 0.001 | 0.045 | 0.004 | 101 | 2.81 |
| 1.6 | 0.001 | 0.844 | 0.002 | 0.003 | 0.008 | 0.005 | 0.000 | 0.003 | 0.090 | 0.008 | 0.003 | 0.052 | 0.006 | 127 | 3.51 |
| 1.8 | 0.001 | 0.678 | 0.002 | 0.004 | 0.007 | 0.003 | 0.000 | 0.002 | 0.069 | 0.004 | 0.004 | 0.037 | 0.004 | 121 | 3.3 |
| 2.0 | 0.001 | 0.627 | 0.002 | 0.006 | 0.008 | 0.003 | 0.000 | 0.001 | 0.058 | 0.002 | 0.003 | 0.030 | 0.004 | 99 | 2.63 |
| 2.2 | 0.001 | 0.477 | 0.002 | 0.009 | 0.007 | 0.003 | 0.000 | 0.001 | 0.043 | 0.001 | 0.002 | 0.019 | 0.003 | 68.8 | 1.77 |
| 2.4 | 0.000 | 0.155 | 0.000 | 0.004 | 0.002 | 0.001 | 0.000 | 0.000 | 0.014 | 0.000 | 0.001 | 0.005 | 0.001 | 35.2 | 0.877 |
| 2.6 | 0.000 | 0.014 | 0.000 | 0.000 | 0.000 | 0.000 | 0.000 | 0.000 | 0.001 | 0.000 | 0.000 | 0.000 | 0.000 | 11.8 | 0.286 |
| 3.6 | 0.000 | 0.004 | 0.000 | 0.000 | 0.000 | 0.000 | 0.000 | 0.001 | 0.000 | 0.000 | 0.000 | 0.001 | 0.000 | 17.7 | 0.456 |
| 3.8 | 0.006 | 0.060 | 0.001 | 0.000 | 0.000 | 0.000 | 0.000 | 0.021 | 0.000 | 0.000 | 0.000 | 0.009 | 0.000 | 61.1 | 1.51 |
| 4.0 | 0.027 | 0.282 | 0.003 | 0.001 | 0.002 | 0.002 | 0.000 | 0.098 | 0.001 | 0.000 | 0.000 | 0.035 | 0.001 | 135 | 3.19 |
| 4.2 | 0.055 | 0.591 | 0.005 | 0.003 | 0.009 | 0.006 | 0.000 | 0.206 | 0.002 | 0.000 | 0.001 | 0.055 | 0.002 | 195 | 4.39 |
| 4.4 | 0.052 | 0.587 | 0.005 | 0.007 | 0.011 | 0.006 | 0.000 | 0.204 | 0.002 | 0.000 | 0.001 | 0.043 | 0.002 | 184 | 3.98 |
| 4.6 | 0.020 | 0.229 | 0.002 | 0.005 | 0.004 | 0.002 | 0.000 | 0.080 | 0.001 | 0.000 | 0.000 | 0.015 | 0.001 | 110 | 2.33 |
| 4.8 | 0.002 | 0.027 | 0.000 | 0.001 | 0.000 | 0.000 | 0.000 | 0.009 | 0.000 | 0.000 | 0.000 | 0.002 | 0.000 | 41.4 | 0.858 |
| 5.0 | 0.000 | 0.001 | 0.000 | 0.000 | 0.000 | 0.000 | 0.000 | 0.000 | 0.000 | 0.000 | 0.000 | 0.000 | 0.000 | 9.35 | 0.193 |
| 5.8 | 0.001 | 0.002 | 0.000 | 0.000 | 0.000 | 0.000 | 0.001 | 0.000 | 0.000 | 0.000 | 0.000 | 0.009 | 0.000 | 113 | 5.11 |
| 6.0 | 0.014 | 0.023 | 0.000 | 0.000 | 0.000 | 0.000 | 0.013 | 0.000 | 0.000 | 0.000 | 0.000 | 0.139 | 0.000 | 360 | 16.4 |
| 6.2 | 0.048 | 0.085 | 0.001 | 0.001 | 0.002 | 0.001 | 0.046 | 0.002 | 0.001 | 0.000 | 0.000 | 0.534 | 0.000 | 719 | 32.9 |
| 6.4 | 0.055 | 0.109 | 0.001 | 0.001 | 0.003 | 0.002 | 0.057 | 0.003 | 0.001 | 0.000 | 0.000 | 0.770 | 0.000 | 975 | 44.9 |
| 6.6 | 0.038 | 0.086 | 0.001 | 0.001 | 0.002 | 0.001 | 0.043 | 0.003 | 0.001 | 0.000 | 0.001 | 0.741 | 0.000 | 992 | 46.1 |
| 6.8 | 0.022 | 0.058 | 0.001 | 0.001 | 0.002 | 0.001 | 0.027 | 0.002 | 0.001 | 0.000 | 0.000 | 0.591 | 0.000 | 848 | 39.8 |
| 7.0 | 0.013 | 0.040 | 0.000 | 0.001 | 0.001 | 0.000 | 0.018 | 0.002 | 0.001 | 0.000 | 0.000 | 0.400 | 0.000 | 731 | 34.5 |
| 7.2 | 0.011 | 0.042 | 0.000 | 0.001 | 0.001 | 0.001 | 0.018 | 0.002 | 0.001 | 0.000 | 0.001 | 0.506 | 0.000 | 760 | 36.1 |
| 7.4 | 0.013 | 0.053 | 0.000 | 0.001 | 0.002 | 0.001 | 0.021 | 0.004 | 0.001 | 0.000 | 0.001 | 0.704 | 0.000 | 826 | 39.3 |
| 7.6 | 0.012 | 0.053 | 0.000 | 0.001 | 0.001 | 0.001 | 0.022 | 0.004 | 0.001 | 0.000 | 0.001 | 0.610 | 0.000 | 730 | 34.7 |
| 7.8 | 0.008 | 0.036 | 0.000 | 0.001 | 0.001 | 0.000 | 0.017 | 0.002 | 0.001 | 0.000 | 0.000 | 0.315 | 0.000 | 468 | 22.2 |
| 8.0 | 0.002 | 0.009 | 0.000 | 0.000 | 0.000 | 0.000 | 0.004 | 0.001 | 0.000 | 0.000 | 0.000 | 0.067 | 0.000 | 204 | 9.63 |
| 8.2 | 0.000 | 0.001 | 0.000 | 0.000 | 0.000 | 0.000 | 0.000 | 0.000 | 0.000 | 0.000 | 0.000 | 0.004 | 0.000 | 57 | 2.68 |
| 17.4 | 0.001 | 0.000 | 0.000 | 0.000 | 0.000 | 0.000 | 0.000 | 0.000 | 0.000 | 0.000 | 0.000 | 0.000 | 0.000 | 58 | 1.14 |
| 17.6 | 0.041 | 0.001 | 0.000 | 0.000 | 0.000 | 0.000 | 0.000 | 0.005 | 0.002 | 0.000 | 0.000 | 0.000 | 0.000 | 268 | 5.25 |
| 17.8 | 0.549 | 0.019 | 0.001 | 0.000 | 0.004 | 0.001 | 0.000 | 0.069 | 0.023 | 0.003 | 0.004 | 0.000 | 0.000 | 676 | 13.2 |
| 18.0 | 1.337 | 0.046 | 0.002 | 0.001 | 0.011 | 0.002 | 0.000 | 0.170 | 0.057 | 0.007 | 0.010 | 0.001 | 0.000 | 932 | 18.2 |
| 18.2 | 0.611 | 0.021 | 0.001 | 0.001 | 0.005 | 0.001 | 0.000 | 0.078 | 0.026 | 0.003 | 0.004 | 0.001 | 0.000 | 703 | 13.7 |
| 18.4 | 0.053 | 0.002 | 0.000 | 0.000 | 0.000 | 0.000 | 0.000 | 0.007 | 0.002 | 0.000 | 0.000 | 0.000 | 0.000 | 290 | 5.67 |
| 18.6 | 0.001 | 0.000 | 0.000 | 0.000 | 0.000 | 0.000 | 0.000 | 0.000 | 0.000 | 0.000 | 0.000 | 0.000 | 0.000 | 65.6 | 1.28 |
| 19.6 | 0.000 | 0.000 | 0.000 | 0.000 | 0.000 | 0.000 | 0.000 | 0.000 | 0.000 | 0.000 | 0.002 | 0.000 | 0.000 | 64.1 | 4.13 |
| 19.8 | 0.007 | 0.001 | 0.000 | 0.000 | 0.000 | 0.000 | 0.003 | 0.000 | 0.000 | 0.000 | 0.062 | 0.000 | 0.000 | 240 | 15.4 |
| 20.0 | 0.038 | 0.004 | 0.000 | 0.000 | 0.001 | 0.000 | 0.016 | 0.000 | 0.000 | 0.001 | 0.377 | 0.000 | 0.000 | 544 | 34.6 |
| 20.2 | 0.076 | 0.007 | 0.000 | 0.000 | 0.002 | 0.000 | 0.032 | 0.000 | 0.000 | 0.002 | 0.615 | 0.000 | 0.000 | 810 | 50 |
| 20.4 | 0.134 | 0.012 | 0.000 | 0.000 | 0.007 | 0.000 | 0.056 | 0.000 | 0.000 | 0.003 | 0.564 | 0.000 | 0.000 | 877 | 51.1 |
| 20.6 | 0.211 | 0.019 | 0.001 | 0.000 | 0.014 | 0.000 | 0.089 | 0.000 | 0.000 | 0.005 | 0.349 | 0.000 | 0.000 | 735 | 39.3 |
| 20.8 | 0.152 | 0.013 | 0.001 | 0.000 | 0.011 | 0.000 | 0.063 | 0.000 | 0.000 | 0.003 | 0.157 | 0.000 | 0.000 | 474 | 23.4 |
| 21.0 | 0.045 | 0.004 | 0.000 | 0.000 | 0.003 | 0.000 | 0.019 | 0.000 | 0.000 | 0.001 | 0.053 | 0.000 | 0.000 | 225 | 10.5 |
| 21.2 | 0.005 | 0.000 | 0.000 | 0.000 | 0.000 | 0.000 | 0.002 | 0.000 | 0.000 | 0.000 | 0.007 | 0.000 | 0.000 | 78.3 | 3.43 |
| 21.4 | 0.000 | 0.000 | 0.000 | 0.000 | 0.001 | 0.000 | 0.000 | 0.000 | 0.000 | 0.000 | 0.000 | 0.000 | 0.000 | 53.1 | 0.988 |
| 21.6 | 0.000 | 0.000 | 0.000 | 0.000 | 0.085 | 0.000 | 0.000 | 0.000 | 0.000 | 0.000 | 0.000 | 0.000 | 0.000 | 164 | 1.22 |
| 21.8 | 0.006 | 0.000 | 0.000 | 0.000 | 0.934 | 0.000 | 0.001 | 0.000 | 0.000 | 0.000 | 0.001 | 0.000 | 0.000 | 383 | 2.67 |
| 22.0 | 0.015 | 0.001 | 0.000 | 0.000 | 1.888 | 0.000 | 0.003 | 0.000 | 0.000 | 0.000 | 0.002 | 0.000 | 0.000 | 493 | 3.45 |
| 22.2 | 0.007 | 0.000 | 0.000 | 0.000 | 0.699 | 0.000 | 0.001 | 0.000 | 0.000 | 0.000 | 0.001 | 0.000 | 0.000 | 346 | 2.44 |
| 22.4 | 0.001 | 0.000 | 0.000 | 0.000 | 0.047 | 0.000 | 0.000 | 0.000 | 0.000 | 0.000 | 0.000 | 0.000 | 0.000 | 133 | 0.94 |
| 22.6 | 0.000 | 0.000 | 0.000 | 0.000 | 0.001 | 0.000 | 0.000 | 0.000 | 0.000 | 0.000 | 0.000 | 0.000 | 0.000 | 27.7 | 0.197 |

The peaks at 1.5 keV are below. A peak's place in LAK is the energy that has the same share of the electrons above it.

| Phase | Binding energy (eV) | In LAK (eV) | Height (b/eV per atom) | Made of |
| --- | --- | --- | --- | --- |
| Cs2NaPO4 | 0.2 ± <0.1 | 0.2 | 91.1 | O p 65%, Cs p 29% |
| Cs2NaPO4 | 1.7 ± <0.1 | 1.7 | 127 | O p 46%, Cs p 43% |
| Cs2NaPO4 | 4.3 ± <0.1 | 4.3 | 200 | P p 27%, Cs p 27%, O s 24%, O p 19% |
| Cs2NaPO4 | 6.5 ± <0.1 | 6.5 | 1010 | Cs p 90% |
| Cs2NaPO4 | 7.4 ± <0.1 | 7.4 | 826 | Cs p 95% |
| Cs2NaPO4 | 18.0 ± 0.5 | 18.5 | 932 | O s 95% |
| Cs2NaPO4 | 20.4 ± 0.1 | 20.5 | 877 | Cs s 76%, O s 17% |
| Cs2NaPO4 | 22.0 ± 0.2 | 22.2 | 493 | Na p 97% |

### Cs2NaVO4, a competing phase

In r²SCAN, on a 5×5×4 mesh, the highest filled level is at 1.6193 eV. The settings and the last cycles are below, and then, as a sample of VASP's projections, those of the highest filled band at the first k-point. The atoms are 8 O, 2 Na, 2 V, 4 Cs, in that order.

```
ENCUT = 500
ISMEAR = 0
SIGMA = 0.03
METAGGA = R2SCAN
LORBIT = 1
RWIGS = 0.85 1.45 1.45 1.45

       N       E                     dE             d eps       ncg     rms          rms(c)
DAV:   7    -0.232512266181E+03    0.21894E-03   -0.62387E-04  9076   0.270E-01    0.135E-01
DAV:   8    -0.232512259150E+03    0.70311E-05   -0.10329E-04  6844   0.810E-02
   1 F= -.23251226E+03 E0= -.23251226E+03  d E =-.119535E-20

band    62 # energy    1.60224759 # occ.  2.00000000
ion      s     py     pz     px    dxy    dyz    dz2    dxz  x2-y2  fy3x2   fxyz   fyz2    fz3   fxz2   fzx2    fx3    tot
    1  0.000  0.034  0.072  0.012  0.000  0.000  0.000  0.000  0.000  0.000  0.000  0.000  0.000  0.000  0.000  0.000  0.118
    2  0.000  0.034  0.072  0.012  0.000  0.000  0.000  0.000  0.000  0.000  0.000  0.000  0.000  0.000  0.000  0.000  0.118
    3  0.000  0.034  0.072  0.012  0.000  0.000  0.000  0.000  0.000  0.000  0.000  0.000  0.000  0.000  0.000  0.000  0.118
    4  0.000  0.034  0.072  0.012  0.000  0.000  0.000  0.000  0.000  0.000  0.000  0.000  0.000  0.000  0.000  0.000  0.118
    5  0.000  0.000  0.000  0.000  0.000  0.000  0.000  0.000  0.000  0.000  0.000  0.000  0.000  0.000  0.000  0.000  0.000
    6  0.000  0.106  0.000  0.000  0.000  0.000  0.000  0.000  0.000  0.000  0.000  0.000  0.000  0.000  0.000  0.000  0.106
    7  0.000  0.000  0.000  0.000  0.000  0.000  0.000  0.000  0.000  0.000  0.000  0.000  0.000  0.000  0.000  0.000  0.000
    8  0.000  0.106  0.000  0.000  0.000  0.000  0.000  0.000  0.000  0.000  0.000  0.000  0.000  0.000  0.000  0.000  0.106
    9  0.000  0.000  0.000  0.000  0.001  0.001  0.000  0.000  0.000  0.001  0.001  0.000  0.000  0.000  0.000  0.000  0.004
   10  0.000  0.000  0.000  0.000  0.001  0.001  0.000  0.000  0.000  0.001  0.001  0.000  0.000  0.000  0.000  0.000  0.004
   11  0.000  0.000  0.000  0.000  0.000  0.000  0.000  0.000  0.000  0.003  0.003  0.015  0.000  0.000  0.000  0.000  0.022
   12  0.000  0.000  0.000  0.000  0.000  0.000  0.000  0.000  0.000  0.003  0.003  0.015  0.000  0.000  0.000  0.000  0.022
   13  0.000  0.000  0.000  0.000  0.000  0.001  0.000  0.000  0.000  0.000  0.000  0.000  0.000  0.000  0.000  0.000  0.002
   14  0.000  0.000  0.000  0.000  0.000  0.001  0.000  0.000  0.000  0.000  0.000  0.000  0.000  0.000  0.000  0.000  0.002
   15  0.000  0.001  0.000  0.000  0.000  0.000  0.000  0.000  0.000  0.000  0.000  0.000  0.000  0.000  0.000  0.000  0.001
   16  0.000  0.001  0.000  0.000  0.000  0.000  0.000  0.000  0.000  0.000  0.000  0.000  0.000  0.000  0.000  0.000  0.001
tot    0.000  0.352  0.287  0.050  0.003  0.004  0.000  0.000  0.000  0.008  0.008  0.032  0.000  0.000  0.000  0.000  0.743
```

In LAK, on a 5×5×4 mesh, the highest filled level is at 1.7119 eV. The settings and the last cycles are below, and then, as a sample of VASP's projections, those of the highest filled band at the first k-point. The atoms are 8 O, 2 Na, 2 V, 4 Cs, in that order.

```
ENCUT = 500
ISMEAR = 0
SIGMA = 0.03
METAGGA = LAK
LORBIT = 1
RWIGS = 0.85 1.45 1.45 1.45

       N       E                     dE             d eps       ncg     rms          rms(c)
DAV:  12     0.555981279149E+02   -0.17683E-04   -0.10661E-05  3956   0.532E-02    0.625E-03
DAV:  13     0.555981159473E+02   -0.11968E-04   -0.85300E-06  3828   0.489E-02
   1 F= 0.55598116E+02 E0= 0.55598116E+02  d E =-.266671E-52

band    62 # energy    1.69404746 # occ.  2.00000000
ion      s     py     pz     px    dxy    dyz    dz2    dxz  x2-y2  fy3x2   fxyz   fyz2    fz3   fxz2   fzx2    fx3    tot
    1  0.000  0.034  0.072  0.012  0.000  0.000  0.000  0.000  0.000  0.000  0.000  0.000  0.000  0.000  0.000  0.000  0.118
    2  0.000  0.034  0.072  0.012  0.000  0.000  0.000  0.000  0.000  0.000  0.000  0.000  0.000  0.000  0.000  0.000  0.118
    3  0.000  0.034  0.072  0.012  0.000  0.000  0.000  0.000  0.000  0.000  0.000  0.000  0.000  0.000  0.000  0.000  0.118
    4  0.000  0.034  0.072  0.012  0.000  0.000  0.000  0.000  0.000  0.000  0.000  0.000  0.000  0.000  0.000  0.000  0.118
    5  0.000  0.000  0.000  0.000  0.000  0.000  0.000  0.000  0.000  0.000  0.000  0.000  0.000  0.000  0.000  0.000  0.000
    6  0.000  0.107  0.000  0.000  0.000  0.000  0.000  0.000  0.000  0.000  0.000  0.000  0.000  0.000  0.000  0.000  0.107
    7  0.000  0.000  0.000  0.000  0.000  0.000  0.000  0.000  0.000  0.000  0.000  0.000  0.000  0.000  0.000  0.000  0.000
    8  0.000  0.107  0.000  0.000  0.000  0.000  0.000  0.000  0.000  0.000  0.000  0.000  0.000  0.000  0.000  0.000  0.107
    9  0.000  0.000  0.000  0.000  0.001  0.001  0.000  0.000  0.000  0.001  0.001  0.000  0.000  0.000  0.000  0.000  0.004
   10  0.000  0.000  0.000  0.000  0.001  0.001  0.000  0.000  0.000  0.001  0.001  0.000  0.000  0.000  0.000  0.000  0.004
   11  0.000  0.000  0.000  0.000  0.000  0.000  0.000  0.000  0.000  0.003  0.003  0.016  0.000  0.000  0.000  0.000  0.022
   12  0.000  0.000  0.000  0.000  0.000  0.000  0.000  0.000  0.000  0.003  0.003  0.016  0.000  0.000  0.000  0.000  0.022
   13  0.000  0.000  0.000  0.000  0.000  0.001  0.000  0.000  0.000  0.000  0.000  0.000  0.000  0.000  0.000  0.000  0.002
   14  0.000  0.000  0.000  0.000  0.000  0.001  0.000  0.000  0.000  0.000  0.000  0.000  0.000  0.000  0.000  0.000  0.002
   15  0.000  0.001  0.000  0.000  0.000  0.000  0.000  0.000  0.000  0.000  0.000  0.000  0.000  0.000  0.000  0.000  0.001
   16  0.000  0.001  0.000  0.000  0.000  0.000  0.000  0.000  0.000  0.000  0.000  0.000  0.000  0.000  0.000  0.000  0.001
tot    0.000  0.352  0.288  0.048  0.003  0.004  0.000  0.000  0.000  0.008  0.008  0.032  0.000  0.000  0.000  0.000  0.742
```

The filled states of r²SCAN, per eV and atom, summed from VASP's projections with a Gaussian of standard deviation 0.15 eV, and the two spectra in barns per eV and atom, are below. Rows with next to no filled states are left out.

| Binding energy (eV) | O s | O p | O d | Na s | Na p | Na d | V s | V p | V d | V f | Cs s | Cs p | Cs d | At 1.5 keV | At 6 keV |
| --- | --- | --- | --- | --- | --- | --- | --- | --- | --- | --- | --- | --- | --- | --- | --- |
| -0.4 | 0.000 | 0.003 | 0.000 | 0.000 | 0.000 | 0.000 | 0.000 | 0.000 | 0.000 | 0.000 | 0.000 | 0.000 | 0.000 | 9.05 | 0.193 |
| -0.2 | 0.000 | 0.097 | 0.000 | 0.000 | 0.000 | 0.001 | 0.000 | 0.000 | 0.000 | 0.006 | 0.000 | 0.002 | 0.000 | 33.9 | 0.713 |
| 0.0 | 0.000 | 0.604 | 0.000 | 0.000 | 0.002 | 0.004 | 0.000 | 0.001 | 0.001 | 0.037 | 0.000 | 0.012 | 0.003 | 73.8 | 1.53 |
| 0.2 | 0.000 | 1.031 | 0.000 | 0.001 | 0.005 | 0.007 | 0.000 | 0.003 | 0.003 | 0.064 | 0.000 | 0.019 | 0.006 | 96.8 | 1.98 |
| 0.4 | 0.000 | 0.605 | 0.000 | 0.001 | 0.004 | 0.004 | 0.000 | 0.002 | 0.002 | 0.037 | 0.000 | 0.010 | 0.005 | 86.5 | 1.84 |
| 0.6 | 0.000 | 0.169 | 0.000 | 0.000 | 0.001 | 0.001 | 0.000 | 0.010 | 0.001 | 0.007 | 0.000 | 0.006 | 0.001 | 84.5 | 2.09 |
| 0.8 | 0.001 | 0.338 | 0.000 | 0.001 | 0.002 | 0.003 | 0.001 | 0.054 | 0.005 | 0.001 | 0.000 | 0.022 | 0.002 | 124 | 3.27 |
| 1.0 | 0.003 | 0.730 | 0.000 | 0.002 | 0.009 | 0.006 | 0.004 | 0.119 | 0.010 | 0.002 | 0.002 | 0.037 | 0.005 | 165 | 4.11 |
| 1.2 | 0.002 | 0.717 | 0.000 | 0.005 | 0.010 | 0.006 | 0.005 | 0.116 | 0.011 | 0.002 | 0.002 | 0.029 | 0.006 | 157 | 3.69 |
| 1.4 | 0.002 | 0.323 | 0.000 | 0.003 | 0.005 | 0.002 | 0.014 | 0.046 | 0.007 | 0.003 | 0.001 | 0.011 | 0.003 | 123 | 3.07 |
| 1.6 | 0.005 | 0.294 | 0.000 | 0.002 | 0.005 | 0.002 | 0.075 | 0.008 | 0.012 | 0.014 | 0.001 | 0.007 | 0.001 | 111 | 3.23 |
| 1.8 | 0.007 | 0.358 | 0.000 | 0.002 | 0.005 | 0.003 | 0.095 | 0.003 | 0.033 | 0.018 | 0.001 | 0.010 | 0.001 | 123 | 3.56 |
| 2.0 | 0.003 | 0.356 | 0.001 | 0.001 | 0.004 | 0.002 | 0.028 | 0.003 | 0.174 | 0.007 | 0.001 | 0.024 | 0.002 | 153 | 3.72 |
| 2.2 | 0.006 | 0.780 | 0.004 | 0.002 | 0.010 | 0.005 | 0.005 | 0.009 | 0.509 | 0.010 | 0.002 | 0.050 | 0.004 | 196 | 3.98 |
| 2.4 | 0.008 | 0.931 | 0.004 | 0.006 | 0.014 | 0.007 | 0.004 | 0.013 | 0.629 | 0.018 | 0.003 | 0.044 | 0.004 | 207 | 3.79 |
| 2.6 | 0.005 | 0.616 | 0.003 | 0.015 | 0.008 | 0.004 | 0.004 | 0.010 | 0.415 | 0.014 | 0.003 | 0.023 | 0.002 | 159 | 2.78 |
| 2.8 | 0.001 | 0.246 | 0.001 | 0.012 | 0.002 | 0.001 | 0.003 | 0.004 | 0.162 | 0.006 | 0.001 | 0.008 | 0.001 | 86 | 1.49 |
| 3.0 | 0.000 | 0.035 | 0.000 | 0.002 | 0.000 | 0.000 | 0.000 | 0.001 | 0.023 | 0.001 | 0.000 | 0.001 | 0.000 | 31.7 | 0.547 |
| 3.2 | 0.000 | 0.001 | 0.000 | 0.000 | 0.000 | 0.000 | 0.000 | 0.000 | 0.001 | 0.000 | 0.000 | 0.000 | 0.000 | 7.46 | 0.129 |
| 5.6 | 0.000 | 0.000 | 0.000 | 0.000 | 0.000 | 0.000 | 0.000 | 0.000 | 0.000 | 0.000 | 0.000 | 0.002 | 0.000 | 64.4 | 3.13 |
| 5.8 | 0.000 | 0.001 | 0.000 | 0.000 | 0.000 | 0.000 | 0.000 | 0.000 | 0.000 | 0.000 | 0.000 | 0.066 | 0.000 | 254 | 12.4 |
| 6.0 | 0.001 | 0.005 | 0.000 | 0.000 | 0.000 | 0.000 | 0.000 | 0.000 | 0.002 | 0.000 | 0.000 | 0.447 | 0.000 | 605 | 29.4 |
| 6.2 | 0.002 | 0.013 | 0.000 | 0.000 | 0.000 | 0.000 | 0.000 | 0.000 | 0.005 | 0.001 | 0.000 | 0.874 | 0.000 | 927 | 45.1 |
| 6.4 | 0.002 | 0.013 | 0.000 | 0.000 | 0.000 | 0.000 | 0.000 | 0.001 | 0.005 | 0.001 | 0.000 | 0.815 | 0.000 | 1040 | 50.3 |
| 6.6 | 0.002 | 0.012 | 0.000 | 0.000 | 0.001 | 0.000 | 0.000 | 0.001 | 0.004 | 0.001 | 0.000 | 0.707 | 0.000 | 1020 | 49.7 |
| 6.8 | 0.004 | 0.014 | 0.000 | 0.000 | 0.001 | 0.000 | 0.001 | 0.001 | 0.006 | 0.001 | 0.000 | 0.752 | 0.000 | 1040 | 50.4 |
| 7.0 | 0.005 | 0.018 | 0.000 | 0.001 | 0.001 | 0.000 | 0.001 | 0.002 | 0.008 | 0.001 | 0.000 | 0.900 | 0.000 | 1020 | 49.3 |
| 7.2 | 0.003 | 0.016 | 0.000 | 0.000 | 0.001 | 0.000 | 0.000 | 0.002 | 0.006 | 0.001 | 0.000 | 0.700 | 0.000 | 783 | 38 |
| 7.4 | 0.001 | 0.005 | 0.000 | 0.000 | 0.000 | 0.000 | 0.000 | 0.000 | 0.002 | 0.000 | 0.000 | 0.190 | 0.000 | 407 | 19.7 |
| 7.6 | 0.000 | 0.000 | 0.000 | 0.000 | 0.000 | 0.000 | 0.000 | 0.000 | 0.000 | 0.000 | 0.000 | 0.013 | 0.000 | 131 | 6.33 |
| 15.8 | 0.006 | 0.000 | 0.000 | 0.000 | 0.000 | 0.000 | 0.000 | 0.001 | 0.001 | 0.000 | 0.000 | 0.000 | 0.000 | 143 | 2.76 |
| 16.0 | 0.192 | 0.001 | 0.000 | 0.000 | 0.001 | 0.001 | 0.000 | 0.017 | 0.021 | 0.003 | 0.001 | 0.000 | 0.000 | 492 | 9.54 |
| 16.2 | 1.115 | 0.004 | 0.000 | 0.001 | 0.008 | 0.003 | 0.000 | 0.101 | 0.120 | 0.019 | 0.003 | 0.001 | 0.000 | 942 | 18.3 |
| 16.4 | 1.201 | 0.005 | 0.000 | 0.002 | 0.008 | 0.003 | 0.004 | 0.106 | 0.127 | 0.022 | 0.004 | 0.002 | 0.000 | 1050 | 20.7 |
| 16.6 | 0.476 | 0.003 | 0.000 | 0.001 | 0.004 | 0.001 | 0.038 | 0.021 | 0.025 | 0.020 | 0.003 | 0.001 | 0.000 | 792 | 16.2 |
| 16.8 | 0.465 | 0.003 | 0.000 | 0.001 | 0.004 | 0.001 | 0.070 | 0.001 | 0.001 | 0.030 | 0.004 | 0.001 | 0.000 | 498 | 10.7 |
| 17.0 | 0.153 | 0.001 | 0.000 | 0.000 | 0.001 | 0.000 | 0.024 | 0.000 | 0.000 | 0.010 | 0.001 | 0.000 | 0.000 | 257 | 5.69 |
| 17.2 | 0.009 | 0.000 | 0.000 | 0.000 | 0.000 | 0.000 | 0.001 | 0.000 | 0.000 | 0.001 | 0.000 | 0.000 | 0.000 | 87.4 | 1.96 |
| 19.4 | 0.000 | 0.000 | 0.000 | 0.000 | 0.000 | 0.000 | 0.000 | 0.000 | 0.000 | 0.000 | 0.002 | 0.000 | 0.000 | 65.5 | 4.53 |
| 19.6 | 0.000 | 0.000 | 0.000 | 0.000 | 0.000 | 0.000 | 0.000 | 0.000 | 0.000 | 0.000 | 0.073 | 0.000 | 0.000 | 240 | 16.6 |
| 19.8 | 0.001 | 0.000 | 0.000 | 0.000 | 0.000 | 0.000 | 0.000 | 0.000 | 0.000 | 0.000 | 0.426 | 0.000 | 0.000 | 528 | 36.6 |
| 20.0 | 0.002 | 0.000 | 0.000 | 0.000 | 0.000 | 0.000 | 0.000 | 0.000 | 0.000 | 0.000 | 0.652 | 0.000 | 0.000 | 749 | 51.9 |
| 20.2 | 0.002 | 0.000 | 0.000 | 0.000 | 0.001 | 0.000 | 0.000 | 0.000 | 0.000 | 0.000 | 0.672 | 0.000 | 0.000 | 726 | 50.2 |
| 20.4 | 0.001 | 0.000 | 0.000 | 0.000 | 0.001 | 0.000 | 0.000 | 0.000 | 0.000 | 0.000 | 0.332 | 0.000 | 0.000 | 470 | 32.6 |
| 20.6 | 0.000 | 0.000 | 0.000 | 0.000 | 0.000 | 0.000 | 0.000 | 0.000 | 0.000 | 0.000 | 0.034 | 0.000 | 0.000 | 189 | 13.1 |
| 20.8 | 0.000 | 0.000 | 0.000 | 0.000 | 0.000 | 0.000 | 0.000 | 0.000 | 0.000 | 0.000 | 0.001 | 0.000 | 0.000 | 45.7 | 3.05 |
| 21.2 | 0.000 | 0.000 | 0.000 | 0.000 | 0.020 | 0.000 | 0.000 | 0.000 | 0.000 | 0.000 | 0.000 | 0.000 | 0.000 | 98.6 | 0.68 |
| 21.4 | 0.001 | 0.000 | 0.000 | 0.000 | 0.452 | 0.000 | 0.000 | 0.000 | 0.000 | 0.000 | 0.000 | 0.000 | 0.000 | 294 | 1.96 |
| 21.6 | 0.004 | 0.000 | 0.000 | 0.000 | 1.791 | 0.000 | 0.000 | 0.000 | 0.000 | 0.000 | 0.001 | 0.000 | 0.000 | 478 | 3.19 |
| 21.8 | 0.003 | 0.000 | 0.000 | 0.000 | 1.262 | 0.000 | 0.000 | 0.000 | 0.000 | 0.000 | 0.001 | 0.000 | 0.000 | 423 | 2.82 |
| 22.0 | 0.000 | 0.000 | 0.000 | 0.000 | 0.158 | 0.000 | 0.000 | 0.000 | 0.000 | 0.000 | 0.000 | 0.000 | 0.000 | 203 | 1.36 |
| 22.2 | 0.000 | 0.000 | 0.000 | 0.000 | 0.004 | 0.000 | 0.000 | 0.000 | 0.000 | 0.000 | 0.000 | 0.000 | 0.000 | 53 | 0.355 |

The peaks at 1.5 keV are below. A peak's place in LAK is the energy that has the same share of the electrons above it.

| Phase | Binding energy (eV) | In LAK (eV) | Height (b/eV per atom) | Made of |
| --- | --- | --- | --- | --- |
| Cs2NaVO4 | 1.1 ± <0.1 | 1.1 | 167 | V p 31%, Cs p 30%, O p 29% |
| Cs2NaVO4 | 2.3 ± <0.1 | 2.3 | 209 | V d 33%, O p 29%, Cs p 25% |
| Cs2NaVO4 | 6.9 ± <0.1 | 6.9 | 1050 | Cs p 99% |
| Cs2NaVO4 | 16.3 ± 0.5 | 16.8 | 1060 | O s 93% |
| Cs2NaVO4 | 20.1 ± <0.1 | 20.1 | 773 | Cs s 100% |
| Cs2NaVO4 | 21.7 ± 0.2 | 21.9 | 485 | Na p 99% |

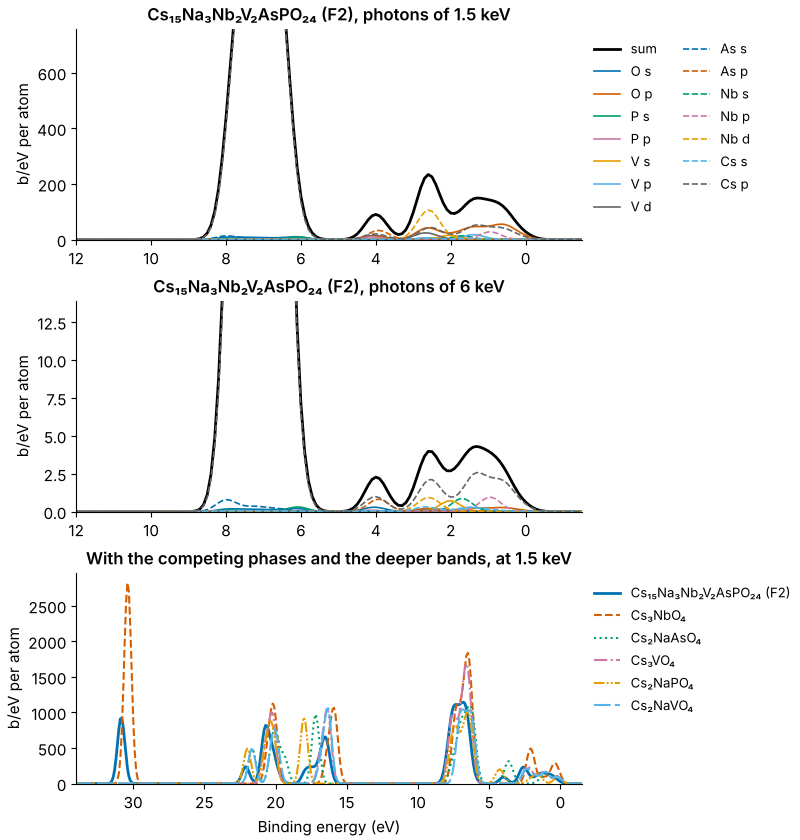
The valence photoemission of Cs15Na3Nb2V2AsPO24 (F2) in r²SCAN without spin–orbit coupling, by orbital at two photon energies, and beside its competing phases. Each crystal's energies are counted from its own valence top, or Fermi level if it has no gap, and lines are drawn 0.6 eV wide. The first two panels are scaled to the upper band, so a deeper peak may run off them.

### Wall times

Each is the whole time from the start to the converged result. Like runs can differ several times over from one machine to another.

```
VASP, r²SCAN, valence states, Cs15Na3Nb2V2AsPO24 (F2-5), 48 atoms, 500 eV, 4×3×2 k-points: 35.5 min on 16 virtual CPU cores (Intel(R) Xeon(R) Processor)
VASP, LAK, valence states, Cs15Na3Nb2V2AsPO24 (F2-5), 48 atoms, 500 eV, 4×3×2 k-points: 27.7 min on 16 virtual CPU cores (AMD EPYC)
VASP, r²SCAN, valence states, Cs15Na3Nb2V2AsPO24 (F2-16), 48 atoms, 500 eV, 4×3×2 k-points: 34.4 min on 16 virtual CPU cores (Intel(R) Xeon(R) Processor)
VASP, LAK, valence states, Cs15Na3Nb2V2AsPO24 (F2-16), 48 atoms, 500 eV, 4×3×2 k-points: 47.5 min on 16 virtual CPU cores (Intel(R) Xeon(R) Processor)
VASP, r²SCAN, valence states, Cs3NbO4, 32 atoms, 500 eV, 3×3×3 k-points: 7.0 min on 16 virtual CPU cores (Intel(R) Xeon(R) Processor)
VASP, LAK, valence states, Cs3NbO4, 32 atoms, 500 eV, 3×3×3 k-points: 9.4 min on 16 virtual CPU cores (Intel(R) Xeon(R) Processor)
VASP, r²SCAN, valence states, Cs2NaAsO4, 16 atoms, 500 eV, 5×5×4 k-points: 2.8 min on 16 virtual CPU cores (AMD EPYC)
VASP, LAK, valence states, Cs2NaAsO4, 16 atoms, 500 eV, 5×5×4 k-points: 3.6 min on 16 virtual CPU cores (AMD EPYC)
VASP, r²SCAN, valence states, Cs3VO4, 32 atoms, 500 eV, 4×3×3 k-points: 11.3 min on 16 virtual CPU cores (Intel(R) Xeon(R) Processor)
VASP, LAK, valence states, Cs3VO4, 32 atoms, 500 eV, 4×3×3 k-points: 8.0 min on 16 virtual CPU cores (AMD EPYC)
VASP, r²SCAN, valence states, Cs2NaPO4, 16 atoms, 500 eV, 5×5×4 k-points: 4.9 min on 16 virtual CPU cores (Intel(R) Xeon(R) Processor)
VASP, LAK, valence states, Cs2NaPO4, 16 atoms, 500 eV, 5×5×4 k-points: 5.3 min on 16 virtual CPU cores (AMD EPYC)
VASP, r²SCAN, valence states, Cs2NaVO4, 16 atoms, 500 eV, 5×5×4 k-points: 3.4 min on 16 virtual CPU cores (AMD EPYC)
VASP, LAK, valence states, Cs2NaVO4, 16 atoms, 500 eV, 5×5×4 k-points: 4.8 min on 16 virtual CPU cores (AMD EPYC)
```

